# Simulated properties of Cs3MgZnNiF9, polymorph F2

The nominal charges in Cs3MgZnNiF9 are Cs +1, Mg +2, Zn +2, Ni +2 and F -1. A structure search gave the polymorphs and their orderings their names. “The learned potential” is the interatomic potential of that search. Our DFT code, like VASP, is a plane-wave DFT code. r²SCAN+EpsX is a hybrid whose share of exact exchange is set by the crystal's calculated ε∞. These logs supplement a report on the compound, whose other calculations supply the inputs that aren't derived here.

F2-1, one ordering of polymorph F2, as relaxed in r²SCAN+rVV10 with no U, in fractional coordinates:
P1; a 10.361, b 10.474, c 10.475, α 120.0, β 99.7, γ 99.7
Cs 0.390 0.797 0.464
Cs 0.856 0.953 0.622
Cs 0.609 0.203 0.537
Cs 0.145 0.049 0.383
Cs 0.390 0.131 0.132
Cs 0.856 0.287 0.286
Cs 0.608 0.537 0.205
Cs 0.140 0.381 0.048
Cs 0.390 0.464 0.798
Cs 0.856 0.617 0.952
Cs 0.609 0.870 0.871
Cs 0.142 0.715 0.716
Mg 0.781 0.927 0.262
Mg 0.998 0.001 0.003
Mg 0.998 0.331 0.666
Mg 0.998 0.668 0.333
Zn 0.215 0.072 0.740
Zn 0.215 0.407 0.407
Zn 0.783 0.595 0.596
Zn 0.216 0.739 0.073
Ni 0.499 0.167 0.835
Ni 0.778 0.260 0.928
Ni 0.499 0.501 0.501
Ni 0.500 0.834 0.168
F 0.883 0.962 0.129
F 0.115 0.039 0.878
F 0.638 0.021 0.214
F 0.638 0.880 0.356
F 0.365 0.978 0.790
F 0.636 0.070 0.738
F 0.883 0.794 0.296
F 0.366 0.932 0.267
F 0.115 0.869 0.536
F 0.365 0.122 0.647
F 0.115 0.209 0.706
F 0.883 0.128 0.463
F 0.883 0.294 0.792
F 0.115 0.372 0.543
F 0.636 0.355 0.880
F 0.636 0.213 0.023
F 0.365 0.312 0.457
F 0.633 0.402 0.402
F 0.883 0.126 0.963
F 0.365 0.266 0.934
F 0.115 0.202 0.203
F 0.364 0.456 0.313
F 0.115 0.544 0.373
F 0.883 0.465 0.131
F 0.883 0.629 0.458
F 0.115 0.706 0.210
F 0.634 0.689 0.546
F 0.634 0.545 0.690
F 0.365 0.645 0.123
F 0.638 0.738 0.072
F 0.883 0.457 0.628
F 0.364 0.600 0.600
F 0.115 0.534 0.868
F 0.365 0.789 0.979
F 0.115 0.876 0.040
F 0.883 0.799 0.801
Cs has 12 F at 2.92–3.19 Å; Mg has 6 F at 2.01–2.06 Å; Zn has 6 F at 2.04–2.10 Å; Ni has 6 F at 1.99–2.05 Å.
By those neighbours, the Cs polyhedra share corners and faces with one another and form a three-dimensional network; the Mg polyhedra share corners with one another and form isolated groups; no two Zn share an anion; the Ni polyhedra share faces with one another and form isolated groups. All the bonds between cations and anions together form a three-dimensional network.

F2-55, an ordering of polymorph F2, as relaxed in r²SCAN+rVV10 with no U, in fractional coordinates:
P1; a 10.358, b 10.486, c 10.486, α 60.0, β 80.3, γ 70.3
Cs 0.389 0.203 0.333
Cs 0.855 0.046 0.332
Cs 0.609 0.797 0.665
Cs 0.142 0.950 0.668
Cs 0.390 0.870 0.999
Cs 0.860 0.713 0.000
Cs 0.609 0.463 0.333
Cs 0.140 0.619 0.330
Cs 0.389 0.536 0.666
Cs 0.856 0.382 0.664
Cs 0.609 0.129 0.999
Cs 0.143 0.287 0.999
Mg 0.779 0.073 0.666
Mg 0.219 0.926 0.332
Mg 0.780 0.407 0.999
Mg 0.220 0.260 0.665
Zn 0.000 0.003 0.997
Zn 0.000 0.666 0.667
Zn 0.000 0.329 0.334
Zn 0.780 0.740 0.332
Ni 0.498 0.833 0.332
Ni 0.501 0.499 0.999
Ni 0.499 0.166 0.666
Ni 0.223 0.592 0.000
F 0.882 0.040 0.831
F 0.116 0.961 0.166
F 0.636 0.979 0.808
F 0.636 0.120 0.524
F 0.361 0.021 0.191
F 0.632 0.932 0.332
F 0.882 0.203 0.500
F 0.362 0.070 0.666
F 0.117 0.125 0.333
F 0.361 0.878 0.474
F 0.116 0.794 0.498
F 0.882 0.872 0.666
F 0.881 0.706 0.502
F 0.118 0.627 0.832
F 0.632 0.645 0.476
F 0.632 0.788 0.188
F 0.365 0.687 0.857
F 0.637 0.596 0.999
F 0.881 0.876 0.162
F 0.361 0.737 0.332
F 0.117 0.796 0.999
F 0.364 0.545 0.142
F 0.117 0.458 0.168
F 0.881 0.535 0.333
F 0.882 0.371 0.166
F 0.117 0.293 0.500
F 0.637 0.312 0.141
F 0.637 0.454 0.857
F 0.362 0.354 0.523
F 0.636 0.262 0.666
F 0.882 0.539 0.833
F 0.365 0.402 0.000
F 0.117 0.460 0.665
F 0.362 0.212 0.807
F 0.117 0.129 0.831
F 0.882 0.208 0.998
Cs has 12 F at 2.93–3.20 Å; Mg has 6 F at 2.00–2.04 Å; Zn has 6 F at 2.03–2.10 Å; Ni has 6 F at 1.99–2.04 Å.
By those neighbours, the Cs polyhedra share corners and faces with one another and form a three-dimensional network; no two Mg share an anion; the Zn polyhedra share corners with one another and form isolated groups; the Ni polyhedra share faces with one another and form isolated groups. All the bonds between cations and anions together form a three-dimensional network.

A calculation below may use another cell or other axes, or relax the structure again.

## Magnetism of Cs3MgZnNiF9, polymorph F2

These runs look for the magnetic ground state. They fix a Hubbard U, try several fillings of the open shells, and go on to compare spin orders where there are any to compare.

Starting structure, polymorph F2 (state F2-1), as r²SCAN+rVV10 relaxed it
atoms  volume (Å³ an atom)
60     15.448

Our DFT code, linear response in r²SCAN+U, polymorph F2, in a first state, with U in = Ni 4.0 eV, cell repeated 1×1×1
Crystal: 60 atoms, lattice volume = 926.872 Å³
Ni (atom 40 and its equivalents): n₀ = 8.1931, χ₀ = -0.0420 eV⁻¹, χ = -0.0360 eV⁻¹, U = 4.014 eV
Ni (atom 41 and its equivalents): n₀ = 8.1684, χ₀ = -0.0377 eV⁻¹, χ = -0.0330 eV⁻¹, U = 3.752 eV
Ni (atom 42 and its equivalents): n₀ = 8.1924, χ₀ = -0.0417 eV⁻¹, χ = -0.0358 eV⁻¹, U = 3.986 eV
Ni (atom 43 and its equivalents): n₀ = 8.1928, χ₀ = -0.0422 eV⁻¹, χ = -0.0361 eV⁻¹, U = 4.013 eV

Our DFT code, linear response in r²SCAN+U, polymorph F2, in the lowest state of the search below, with U in = Ni 3.94 eV, cell repeated 1×1×1
Crystal: 60 atoms, lattice volume = 926.872 Å³
Ni (atom 40 and its equivalents): n₀ = 8.1940, χ₀ = -0.0423 eV⁻¹, χ = -0.0362 eV⁻¹, U = 4.018 eV
Ni (atom 41 and its equivalents): n₀ = 8.1693, χ₀ = -0.0380 eV⁻¹, χ = -0.0332 eV⁻¹, U = 3.770 eV
Ni (atom 42 and its equivalents): n₀ = 8.1933, χ₀ = -0.0420 eV⁻¹, χ = -0.0359 eV⁻¹, U = 4.001 eV
Ni (atom 43 and its equivalents): n₀ = 8.1937, χ₀ = -0.0424 eV⁻¹, χ = -0.0363 eV⁻¹, U = 4.017 eV

U by element, polymorph F2. The U used comes from the state before the last search, as the mean over that element's sites, and the last column is how far it moves when recalculated in that search's lowest state
element  U used (eV)  from             change (eV)
Ni       3.94         linear response  0.01

Occupation-matrix control in r²SCAN+U, polymorph F2, Ni with 8 electrons: 12 of 12 starts converged (the shell has 10 high-spin fillings), and the lowest 10 are listed
start                               above lowest (eV an ion)  gap (eV)  moments (μB)
↑ z2 xz yz x2-y2 xy, ↓ xz yz xy     0.0000                    5.81      Ni |m| 1.75 to 1.77
↑ z2 xz yz x2-y2 xy, ↓ xz x2-y2 xy  0.0000                    5.81      Ni |m| 1.75 to 1.77
↑ z2 xz yz x2-y2 xy, ↓ z2 xz yz     0.6823                    1.17      Ni |m| 1.75 to 1.76
↑ z2 xz yz x2-y2 xy, ↓ xz yz x2-y2  0.9456                    3.98      Ni |m| 1.77 to 1.79
↑ z2 xz yz x2-y2 xy, ↓ yz x2-y2 xy  0.9479                    3.96      Ni |m| 1.77 to 1.79
↑ z2 xz yz x2-y2 xy, ↓ z2 xz xy     0.9479                    3.97      Ni |m| 1.77 to 1.79
↑ z2 xz yz x2-y2 xy, ↓ z2 yz xy     0.9479                    3.96      Ni |m| 1.77 to 1.79
↑ z2 xz yz x2-y2 xy, ↓ z2 x2-y2 xy  2.5411                    2.45      Ni |m| 1.79 to 1.81
↑ z2 xz yz x2-y2 xy, ↓ z2 xz x2-y2  2.5425                    2.44      Ni |m| 1.79 to 1.81
↑ z2 xz yz x2-y2 xy, ↓ z2 yz x2-y2  2.5425                    2.44      Ni |m| 1.79 to 1.81

Our DFT code, U-ramping in r²SCAN+U, polymorph F2 (some columns)
ramp step   1: up U = 0.0000 eV  F+E_penalty+E_count = -141844.82817597 eV  (n_scf = 20, accepted)
ramp step   2: up U = 0.2500 eV  F+E_penalty+E_count = -141844.70469562 eV  (n_scf = 10, accepted)
ramp step   3: up U = 0.5000 eV  F+E_penalty+E_count = -141844.58315690 eV  (n_scf = 10, accepted)
ramp step   4: up U = 1.0000 eV  F+E_penalty+E_count = -141844.34582768 eV  (n_scf = 12, accepted)
ramp step   5: up U = 1.5000 eV  F+E_penalty+E_count = -141844.11603823 eV  (n_scf = 12, accepted)
ramp step   6: up U = 2.2500 eV  F+E_penalty+E_count = -141843.78516369 eV  (n_scf = 12, accepted)
ramp step   7: up U = 3.0000 eV  F+E_penalty+E_count = -141843.47039666 eV  (n_scf = 12, accepted)
ramp step   8: up U = 3.7500 eV  F+E_penalty+E_count = -141843.17118692 eV  (n_scf = 12, accepted)
ramp step   9: up U = 3.9400 eV  F+E_penalty+E_count = -141843.09778805 eV  (n_scf = 10, accepted)

The routes to the ground state at that U, polymorph F2. Each is named for its start, which the run is free to leave. The fillings tried have the nominal charge's count of electrons, or one within an electron of it. Where none of them beat the state that the search began with, an element's lowest filling is that state's
route                          E (eV)         gap (eV)  moments (μB)
lowest of all                  -141843.09779  5.814     Ni +1.75,+1.77,+1.75,+1.75
each element's lowest filling  -141843.09778  5.812     Ni +1.75,+1.77,+1.75,+1.75
Our code's search              -141843.09779  5.814     Ni +1.75,+1.77,+1.75,+1.75
U-ramping                      -141843.09779  5.814     Ni +1.75,+1.77,+1.75,+1.75

The state that goes on, after relaxation of the cell and atoms in r²SCAN+U+D4, polymorph F2
state      atoms  volume (Å³ an atom)  space group  E (eV)         gap (eV)  moments (μB)
filling 1  60     15.688               P1           -141845.90745  5.769     Ni +1.75,+1.78,+1.75,+1.75

The primitive cell to which the supercells and wavevectors below refer, and its spins, polymorph F2
a =  10.4108   0.0061  -0.0001  (Å; length 10.411)
b =   1.7725   4.9582  -9.1197  (Å; length 10.531)
c =   1.7722   4.9583   9.1197  (Å; length 10.531)
element  fractional position   moment (μB)
Ni       0.4987 0.8335 0.1656  +1.75
Ni       0.7782 0.7403 0.0725  +1.78
Ni       0.4991 0.4998 0.4989  +1.75
Ni       0.5004 0.1665 0.8321  +1.75

Collinear spin orders in r²SCAN+U, polymorph F2: the lowest 12 of 12, each against parallel spins in its own supercell (rows of the matrix on the primitive cell)
supercell    spins     above parallel (meV a primitive cell)  gap (eV)
200/010/001  uuuudddd  0.007                                  5.78
200/010/001  uuuuddud  0.017                                  5.78
100/010/001  uuud      0.025                                  5.78
200/010/001  uudddduu  0.027                                  5.78
100/010/001  uudd      0.029                                  5.77
200/010/001  uuuuuddd  2.121                                  5.77
200/010/001  uduududd  4.214                                  5.77
100/010/001  uduu      4.221                                  5.77
200/010/001  uduuduud  4.224                                  5.77
100/010/001  uddd      4.234                                  5.77
200/010/001  udddduuu  4.235                                  5.78
100/010/001  udud      4.239                                  5.78

The order that is called the lowest from here on, polymorph F2
uuuu in 100/010/001

Heisenberg fit, E = −Σ J s·s′ over pairs of unit spins within 8.5 Å, polymorph F2: 12 orders, rms energy 3.052 meV, rms miss of an order that is left out 0.001 meV
pair   distance (Å)  pairs a cell  J (meV)  error (meV)
Ni–Ni  2.74–2.74     1             2.105    0.001
Ni–Ni  6.08–6.08     9             0.002    0.000
Ni–Ni  6.66–6.67     6             0.000    0.000
Ni–Ni  7.89–7.90     3             0.001    0.000

Our DFT code, HSE06, polymorph F2, the lowest order, run in supercell 100/010/001
Crystal: 60 atoms, lattice volume = 941.303 Å³
Magnetization: 8.0000 μB (264.0000 up, 256.0000 down)
Absolute magnetization: 8.3576 μB (∫|ρ↑−ρ↓|, with the PAW one-centre terms)
E sigma→0 (E₀):  -141592.939968 eV

Our DFT code, HSE06, polymorph F2, a rival (uuud in 100/010/001), run in supercell 100/010/001
Crystal: 60 atoms, lattice volume = 941.303 Å³
Magnetization: 4.0000 μB (262.0000 up, 258.0000 down)
Absolute magnetization: 8.3533 μB (∫|ρ↑−ρ↓|, with the PAW one-centre terms)
E sigma→0 (E₀):  -141592.939954 eV

That rival above the lowest order, polymorph F2. It is the closest among the orders that fit one supercell with the lowest, kept their moments before the hybrid and differ from it in the fitted pairs' alignments. The hybrid's difference is rounded to a hundredth of a meV
functional  meV a primitive cell
r²SCAN+U    0.025
HSE06       0.010
other orders that lie below that rival in r²SCAN+U and weren't run in HSE06: 2, the nearest within 0.007 meV of the lowest

Classical Monte Carlo on the fitted couplings, without anisotropy, polymorph F2. The order parameter m is the root of the spins' share in their strongest wavevector, and the other columns are the largest cell's. χ is from the net moment's mean square with nothing subtracted, so in a cell with a net moment it grows with the cell
T (K)  m, 576 spins  m, 1536 spins  m, 4000 spins  C (k_B a spin)  χ (μB/T a spin)  net moment / saturation  wavevector
0.164  0.168         0.109          0.070          0.28            7.66             0.019                    0.3 0.6 0.6
0.217  0.169         0.108          0.071          0.23            5.58             0.020                    0.1 0.9 0.9
0.288  0.168         0.109          0.071          0.31            3.93             0.019                    0.2 0.1 0.2
0.383  0.168         0.108          0.070          0.20            3.07             0.019                    0.1 0.3 0.3
0.508  0.169         0.109          0.071          0.28            2.42             0.019                    0.2 0.4 0.2
0.674  0.168         0.109          0.070          0.25            1.66             0.019                    0.4 0.5 0.4

Peaks in that Monte Carlo, polymorph F2
spins  peak of m's variance (K)  maximum of smoothed C (K)  its height (k_B a spin)
576    0.83                      0.176                      0.30
1536   0.19                      3.95                       0.28
4000   0.33                      0.189                      0.28
peak of m's variance for 8 sets of couplings drawn from the fit's errors, each cooled through half as many temperatures, 576 spins (K): 0.19, 0.25, 0.19, 0.19, 0.19, 0.19, 0.25, 0.19
their standard deviation (K): 0.03
m at the lowest temperature (0.164 K), from the smallest cell to the largest: 0.168, 0.109, 0.070
the largest cell's strongest wavevector at the 10 temperatures below the peak: 0.3 0.6 0.6 at 1; 0.1 0.8 0.4 at 1; 0.1 0 0.3 at 1; 0.4 0.1 0.4 at 1; others at 6
its highest m there: 0.071, too low to establish an order with one wavevector

The lowest order after its own relaxation in r²SCAN+U+D4, polymorph F2
state         atoms  volume (Å³ an atom)  space group  E (eV)         gap (eV)  moments (μB)
lowest order  60     15.688               P1           -141845.90745  5.769     Ni +1.75,+1.78,+1.75,+1.75



Our DFT code, the lowest of the runs with spin–orbit coupling, polymorph F2. Fully relativistic potentials give this energy a zero of its own.
r²SCAN+U gives a shell that isn't half full too little orbital moment, in an f shell by several times, so its orbital and total moments here are unreliable
Magnetization: |M| = 7.9920 μB,  M = (+0.0000, +0.0000, +7.9920) μB
E sigma→0 (E₀):  -141672.262325 eV
--- Hubbard shell moments (per corrected site; Tr N in electrons; μ in μ_B) ---
  shell 0 (Ni): Tr N=8.1911  μ_S=(-0.0000, +0.0000, +1.7928)  μ_L=(-0.0000, +0.0000, +0.0877)  μ=(-0.0000, +0.0000, +1.8805)
  shell 1 (Ni): Tr N=8.1661  μ_S=(+0.0000, +0.0000, +1.8203)  μ_L=(-0.0000, +0.0000, +0.0905)  μ=(-0.0000, +0.0000, +1.9108)
  shell 2 (Ni): Tr N=8.1906  μ_S=(+0.0000, -0.0000, +1.7932)  μ_L=(+0.0000, -0.0000, +0.0876)  μ=(+0.0000, -0.0000, +1.8808)
  shell 3 (Ni): Tr N=8.1911  μ_S=(-0.0000, +0.0000, +1.7924)  μ_L=(+0.0000, -0.0000, +0.0877)  μ=(+0.0000, -0.0000, +1.8801)

Our DFT code, high-frequency dielectric tensor by linear response in HSE06, polymorph F2, and the hybrid's share of exact exchange
  2.376   -0.008   -0.000
 -0.008    2.356   -0.000
 -0.000   -0.000    2.354
3 / trace = 3 / 7.086 = 0.423

On the structure relaxed in r2SCAN+EpsX+D4, polymorph F2 (60 atoms, P1, 15.267 Å³ an atom). The gaps are between the points of a coarse k-mesh, and so are upper limits
method and order              E (eV)         gap (eV)  net moment (μB)  moments (μB)
r2SCAN+EpsX+D4, lowest order  -141810.28819  10.563    8.0              Ni +1.80,+1.82,+1.80,+1.80
HSE06+D4, lowest order        -141599.14447  6.087     8.0              Ni +1.74,+1.76,+1.74,+1.74

The lowest order's own cell after that relaxation, and its moments over 0.3 μB, polymorph F2
a =  10.3115   0.0091   0.0001  (Å; length 10.311)
b =   1.7570   4.9148  -9.0403  (Å; length 10.439)
c =   1.7569   4.9148   9.0403  (Å; length 10.439)
element  fractional position   moment (μB)
Ni       0.4989 0.8335 0.1655  +1.80
Ni       0.7791 0.7400 0.0722  +1.82
Ni       0.4991 0.4998 0.4989  +1.80
Ni       0.5006 0.1664 0.8320  +1.80

### Limits

An order is the lowest only among the collinear ones that were tried, and on the one state of the open shells that they started from. Any temperature is for classical spins with fitted couplings. For an open f shell that isn't half filled, those leave out the shell's large anisotropy, and the temperature is no prediction.

## Charges and bonding of Cs3MgZnNiF9 in polymorph F2

Values are for ordering F2-1 (P1) alone. It stands for 92% of this polymorph's weight at 300 K, which includes any orderings that have no DFT of their own.

Bader's analysis divides space at the surfaces across which the electron density has no gradient, so that each nucleus has a basin. The basins were found in the density of all electrons, rebuilt from the projector-augmented waves, with the weights of Yu and Trinkle in critic2. The smooth valence density was then added up in them, since a grid can't resolve the cusps at the nuclei.

The cell has 60 atoms, and these vectors in Å, which fix the axes x, y and z and all fractional coordinates: a₁ = (10.3612, 0.0045, -0.0001); a₂ = (3.5264, 9.8633, 0.0002); a₃ = (1.7630, 4.9319, 9.0711). The density is that of r²SCAN+rVV10 in VASP at 600 eV, on a 3×3×3 mesh of k-points, and is tabulated on a grid of 180×180×180 points. A Hubbard U − J of 2.6 eV on the d shell of Ni is added, as calculated in VASP for this composition, chosen within the range tried to match HSE06's moment, and the structure is kept as it was relaxed, without a U and with the relaxation's own spins. The spins are in the lowest collinear order that was found for a cell of 60 atoms, with all parallel.

```
       N       E                     dE             d eps       ncg     rms          rms(c)
DAV:   1     0.118228798091E+05    0.11823E+05   -0.20289E+05 26040   0.300E+03
DAV:   2     0.351985659204E+04   -0.83030E+04   -0.75420E+04 28125   0.115E+03
DAV:   3     0.101653441092E+03   -0.34182E+04   -0.32098E+04 34410   0.714E+02
DAV:   4    -0.771829231964E+03   -0.87348E+03   -0.84216E+03 35280   0.377E+02
DAV:   5    -0.869160736808E+03   -0.97332E+02   -0.94203E+02 34995   0.147E+02
DAV:   6    -0.881348298952E+03   -0.12188E+02   -0.11460E+02 35280   0.695E+01    0.734E+01
DAV:   7    -0.705522085429E+03    0.17583E+03   -0.49811E+02 33210   0.177E+02    0.607E+01
DAV:   8    -0.695883550026E+03    0.96385E+01   -0.64577E+01 33555   0.166E+02    0.461E+01
DAV:   9    -0.690383385725E+03    0.55002E+01   -0.15284E+01 33480   0.101E+02    0.200E+01
DAV:  10    -0.691793048097E+03   -0.14097E+01   -0.10112E+01 34095   0.704E+01    0.129E+01
DAV:  11    -0.692429237357E+03   -0.63619E+00   -0.81962E+00 34200   0.514E+01    0.831E+00
DAV:  12    -0.693178619270E+03   -0.74938E+00   -0.37737E+00 34260   0.239E+01    0.477E+00
DAV:  13    -0.693345084085E+03   -0.16646E+00   -0.10545E+00 34860   0.136E+01    0.256E+00
DAV:  14    -0.693439987425E+03   -0.94903E-01   -0.27550E-01 30870   0.183E+01    0.986E-01
DAV:  15    -0.693448885995E+03   -0.88986E-02   -0.13704E-01 35250   0.511E+00    0.732E-01
DAV:  16    -0.693448991762E+03   -0.10577E-03   -0.19811E-02 33555   0.266E+00    0.450E-01
DAV:  17    -0.693448049961E+03    0.94180E-03   -0.91546E-03 34365   0.196E+00    0.229E-01
DAV:  18    -0.693447931804E+03    0.11816E-03   -0.31825E-03 34110   0.931E-01    0.114E-01
DAV:  19    -0.693447858931E+03    0.72872E-04   -0.83127E-04 35130   0.266E-01    0.670E-02
DAV:  20    -0.693447826881E+03    0.32050E-04   -0.19717E-04 27360   0.338E-01    0.272E-02
DAV:  21    -0.693447819744E+03    0.71369E-05   -0.88266E-05 20490   0.831E-02
   1 F= -.69344782E+03 E0= -.69344782E+03  d E =-.390150E-25  mag=     8.0005
```

This is critic2's table, with the atoms in order of atomic number. Volumes are in bohr³, each of 0.14818 Å³. The last column has the valence electrons in each basin, and the columns cp, ncp and mult, which label the sites, aren't used. Nor are Pop and Lap, the sums of the whole density and its Laplacian, which the cusps spoil.

```
* Integrated atomic properties
# Integrable properties 1 to 4
# Id   cp   ncp   Name  Z   mult     Volume            Pop             Lap          electrons
  1    1    1      F    9   --   9.81348274E+01  9.98322832E+00 -4.67437960E-02  7.87766434E+00
  2    2    2      F    9   --   9.35955306E+01  9.85812271E+00 -5.71726716E-01  7.83519388E+00
  3    3    3      F    9   --   9.05638419E+01  9.83345848E+00  2.93653723E+00  7.83301673E+00
  4    4    4      F    9   --   9.05435796E+01  9.83810250E+00  1.47155563E+00  7.83303114E+00
  5    5    5      F    9   --   8.79986525E+01  9.79823396E+00  1.06066876E+00  7.79866250E+00
  6    6    6      F    9   --   8.68835744E+01  9.76881861E+00  1.19352693E+00  7.79522589E+00
  7    7    7      F    9   --   9.81402145E+01  9.95702837E+00  4.85808251E+00  7.87751575E+00
  8    8    8      F    9   --   8.77667862E+01  9.87325435E+00  5.26383036E+00  7.80087763E+00
  9    9    9      F    9   --   9.34784650E+01  9.82214405E+00 -3.84439279E+00  7.83402935E+00
  10   10   10     F    9   --   8.78020781E+01  9.78373090E+00  2.12257216E+00  7.79913820E+00
  11   11   11     F    9   --   9.34186599E+01  9.82283369E+00 -1.52884736E+01  7.83483446E+00
  12   12   12     F    9   --   9.80166400E+01  9.92619527E+00 -5.92356775E+00  7.87702817E+00
  13   13   13     F    9   --   9.29791167E+01  9.87374772E+00  2.39178337E-01  7.84070357E+00
  14   14   14     F    9   --   9.35879130E+01  9.84721419E+00 -2.66855948E+00  7.83528142E+00
  15   15   15     F    9   --   8.68258208E+01  9.76532141E+00  1.57553926E+00  7.79461388E+00
  16   16   16     F    9   --   8.67900867E+01  9.78881143E+00 -2.57937259E-01  7.79468780E+00
  17   17   17     F    9   --   8.76544038E+01  9.79171864E+00  2.51022652E+00  7.79985209E+00
  18   18   18     F    9   --   8.78810704E+01  9.81993115E+00  1.57219004E+00  7.80034654E+00
  19   19   19     F    9   --   9.29401904E+01  9.84014045E+00 -8.89634678E+00  7.84042629E+00
  20   20   20     F    9   --   8.82202636E+01  9.79875162E+00  3.12554488E+00  7.79920862E+00
  21   21   21     F    9   --   9.32529671E+01  9.81887621E+00 -3.11469782E+00  7.83435969E+00
  22   22   22     F    9   --   8.80396377E+01  9.78009327E+00  2.03014297E+00  7.79924242E+00
  23   23   23     F    9   --   9.35350896E+01  9.83191913E+00 -4.98662440E+00  7.83542060E+00
  24   24   24     F    9   --   9.27919274E+01  9.86896278E+00 -2.07873253E+00  7.83931652E+00
  25   25   25     F    9   --   9.35649921E+01  9.83587992E+00 -1.89554964E+00  7.83548759E+00
  26   26   26     F    9   --   9.34435690E+01  9.85265351E+00 -6.43531198E+00  7.83535106E+00
  27   27   27     F    9   --   8.77740254E+01  9.82929618E+00  1.03019764E+00  7.79946125E+00
  28   28   28     F    9   --   8.78360684E+01  9.92244877E+00  1.63605288E+00  7.79948168E+00
  29   29   29     F    9   --   8.80509236E+01  9.82094184E+00  2.99842255E+00  7.79927809E+00
  30   30   30     F    9   --   9.06621775E+01  9.88714945E+00  1.99700594E+00  7.83429795E+00
  31   31   31     F    9   --   9.34934377E+01  9.90773561E+00 -8.04458300E+00  7.83548903E+00
  32   32   32     F    9   --   8.79328994E+01  9.79976776E+00  3.26196440E+00  7.80032672E+00
  33   33   33     F    9   --   9.34634945E+01  9.83627517E+00 -3.03581915E+00  7.83478808E+00
  34   34   34     F    9   --   8.79246280E+01  9.80107940E+00  2.64011380E+00  7.79964272E+00
  35   35   35     F    9   --   9.36213161E+01  9.82241851E+00 -1.10757250E+01  7.83533907E+00
  36   36   36     F    9   --   9.33800132E+01  9.87330900E+00 -8.35367812E-01  7.83465737E+00
  37   37   37     Mg   12  --   3.20073004E+01  1.01991067E+01  9.53634010E-01  2.78974833E-01
  38   38   38     Mg   12  --   3.31957021E+01  1.01143789E+01  1.06243268E+00  2.63190728E-01
  39   39   39     Mg   12  --   3.31988210E+01  1.01332176E+01  9.99765892E-01  2.63199372E-01
  40   40   40     Mg   12  --   3.31935862E+01  1.01486377E+01  8.90679308E-01  2.63205736E-01
  41   41   41     Ni   28  --   5.70636772E+01  2.66796345E+01 -1.30923785E+00  1.65563945E+01
  42   42   42     Ni   28  --   5.96712888E+01  2.92041834E+01 -5.12228849E+00  1.65227056E+01
  43   43   43     Ni   28  --   5.68887762E+01  2.72805768E+01 -1.69707723E+00  1.65561036E+01
  44   44   44     Ni   28  --   5.73513722E+01  2.90811479E+01 -5.23846808E+00  1.65587932E+01
  45   45   45     Zn   30  --   5.94592645E+01  2.79109842E+01  4.87311765E-01  1.05189418E+01
  46   46   46     Zn   30  --   5.94035714E+01  2.83245708E+01  1.09590039E+00  1.05189367E+01
  47   47   47     Zn   30  --   5.94276501E+01  3.01408672E+01  3.89375035E-01  1.05187198E+01
  48   48   48     Zn   30  --   5.94824916E+01  3.23361624E+01  3.97032363E+00  1.05189056E+01
  49   49   49     Cs   55  --   2.03058050E+02  5.25389218E+01 -5.77320096E+00  8.08142620E+00
  50   50   50     Cs   55  --   1.92476313E+02  5.28429663E+01  7.65532837E+00  8.08664921E+00
  51   51   51     Cs   55  --   2.02610438E+02  5.25705264E+01 -7.61389879E+00  8.08210434E+00
  52   52   52     Cs   55  --   1.92575390E+02  5.93797431E+01  3.50095966E+01  8.08744672E+00
  53   53   53     Cs   55  --   2.03075467E+02  5.24891398E+01 -5.44351028E+00  8.08138892E+00
  54   54   54     Cs   55  --   1.92476241E+02  5.26189017E+01  7.86286413E+00  8.08672489E+00
  55   55   55     Cs   55  --   2.02495361E+02  5.24855333E+01 -5.03787266E+00  8.08199165E+00
  56   56   56     Cs   55  --   1.92821776E+02  5.24729869E+01  7.91257819E+00  8.08521548E+00
  57   57   57     Cs   55  --   2.03064511E+02  5.25382573E+01 -4.74201925E+00  8.08140827E+00
  58   58   58     Cs   55  --   1.92511653E+02  5.33487636E+01  7.46468706E+00  8.08669057E+00
  59   59   59     Cs   55  --   2.02414144E+02  5.24610950E+01 -5.72660455E+00  8.08206545E+00
  60   60   60     Cs   55  --   1.92935448E+02  5.28161751E+01  7.42650778E+00  8.08553762E+00
------------------------------------------------------------------------------------------------
  Sum                            6.25484718E+03  1.26439607E+03 -1.66238578E-10  4.87999999E+02
```

critic2 took 13.8 s, reading the grids included, with 16 threads (Intel(R) Xeon(R) Processor).

The basins hold 488.000 of the cell's 488 valence electrons, and fill 926.87 of its 926.87 Å³. An atom's charge is the valence count that the calculation gives it, less the electrons N in its basin. Its radius is that of a sphere of the basin's volume.

The moments are sums of VASP's spin density in soft-edged spheres round the atoms, as large as can be without overlapping (radii Ni 0.90 Å). They miss the spin between the spheres, so they can lie below VASP's projected moments.

| Site | Atoms | Fractional position | Valence | N | Charge (e) | Volume (Å³) | Radius (Å) | Moment in a sphere (μB) |
| --- | --- | --- | --- | --- | --- | --- | --- | --- |
| Cs1 | 1 | 0.390 0.203 0.333 | 9 | 8.081 | +0.919 | 30.09 | 1.93 | 0.00 |
| Cs2 | 1 | 0.856 0.047 0.331 | 9 | 8.087 | +0.913 | 28.52 | 1.90 | 0.00 |
| Cs3 | 1 | 0.609 0.797 0.666 | 9 | 8.082 | +0.918 | 30.02 | 1.93 | 0.00 |
| Cs4 | 1 | 0.145 0.951 0.666 | 9 | 8.087 | +0.913 | 28.54 | 1.90 | 0.00 |
| Cs5 | 1 | 0.390 0.869 0.999 | 9 | 8.081 | +0.919 | 30.09 | 1.93 | 0.00 |
| Cs6 | 1 | 0.856 0.713 0.001 | 9 | 8.087 | +0.913 | 28.52 | 1.90 | 0.00 |
| Cs7 | 1 | 0.608 0.463 0.332 | 9 | 8.082 | +0.918 | 30.01 | 1.93 | 0.00 |
| Cs8 | 1 | 0.140 0.619 0.333 | 9 | 8.085 | +0.915 | 28.57 | 1.90 | 0.00 |
| Cs9 | 1 | 0.390 0.536 0.666 | 9 | 8.081 | +0.919 | 30.09 | 1.93 | 0.00 |
| Cs10 | 1 | 0.856 0.383 0.665 | 9 | 8.087 | +0.913 | 28.53 | 1.90 | 0.00 |
| Cs11 | 1 | 0.609 0.130 0.999 | 9 | 8.082 | +0.918 | 29.99 | 1.93 | 0.00 |
| Cs12 | 1 | 0.142 0.285 0.999 | 9 | 8.085 | +0.915 | 28.59 | 1.90 | 0.00 |
| Mg1 | 1 | 0.781 0.072 0.666 | 2 | 0.279 | +1.721 | 4.74 | 1.04 | 0.00 |
| Mg2 | 1 | 0.998 0.999 0.998 | 2 | 0.263 | +1.737 | 4.92 | 1.06 | 0.00 |
| Mg3 | 1 | 0.998 0.669 0.665 | 2 | 0.263 | +1.737 | 4.92 | 1.06 | 0.00 |
| Mg4 | 1 | 0.998 0.332 0.335 | 2 | 0.263 | +1.737 | 4.92 | 1.06 | 0.00 |
| Zn1 | 1 | 0.215 0.928 0.332 | 12 | 10.519 | +1.481 | 8.81 | 1.28 | 0.00 |
| Zn2 | 1 | 0.215 0.593 0.000 | 12 | 10.519 | +1.481 | 8.80 | 1.28 | 0.00 |
| Zn3 | 1 | 0.783 0.405 0.999 | 12 | 10.519 | +1.481 | 8.81 | 1.28 | 0.00 |
| Zn4 | 1 | 0.216 0.261 0.666 | 12 | 10.519 | +1.481 | 8.81 | 1.28 | 0.00 |
| Ni1 | 1 | 0.499 0.833 0.332 | 18 | 16.556 | +1.444 | 8.46 | 1.26 | +1.74 |
| Ni2 | 1 | 0.778 0.740 0.332 | 18 | 16.523 | +1.477 | 8.84 | 1.28 | +1.76 |
| Ni3 | 1 | 0.499 0.499 0.999 | 18 | 16.556 | +1.444 | 8.43 | 1.26 | +1.75 |
| Ni4 | 1 | 0.500 0.166 0.666 | 18 | 16.559 | +1.441 | 8.50 | 1.27 | +1.75 |
| F1 | 1 | 0.883 0.038 0.833 | 7 | 7.878 | -0.878 | 14.54 | 1.51 | 0.00 |
| F2 | 1 | 0.115 0.961 0.161 | 7 | 7.835 | -0.835 | 13.87 | 1.49 | 0.00 |
| F3 | 1 | 0.638 0.979 0.807 | 7 | 7.833 | -0.833 | 13.42 | 1.47 | +0.03 |
| F4 | 1 | 0.638 0.120 0.524 | 7 | 7.833 | -0.833 | 13.42 | 1.47 | +0.03 |
| F5 | 1 | 0.365 0.022 0.188 | 7 | 7.799 | -0.799 | 13.04 | 1.46 | +0.03 |
| F6 | 1 | 0.636 0.930 0.332 | 7 | 7.795 | -0.795 | 12.87 | 1.45 | +0.06 |
| F7 | 1 | 0.883 0.206 0.499 | 7 | 7.878 | -0.878 | 14.54 | 1.51 | 0.00 |
| F8 | 1 | 0.366 0.068 0.666 | 7 | 7.801 | -0.801 | 13.01 | 1.46 | +0.03 |
| F9 | 1 | 0.115 0.131 0.333 | 7 | 7.834 | -0.834 | 13.85 | 1.49 | 0.00 |
| F10 | 1 | 0.365 0.878 0.476 | 7 | 7.799 | -0.799 | 13.01 | 1.46 | +0.03 |
| F11 | 1 | 0.115 0.791 0.503 | 7 | 7.835 | -0.835 | 13.84 | 1.49 | 0.00 |
| F12 | 1 | 0.883 0.872 0.666 | 7 | 7.877 | -0.877 | 14.52 | 1.51 | 0.00 |
| F13 | 1 | 0.883 0.706 0.501 | 7 | 7.841 | -0.841 | 13.78 | 1.49 | +0.02 |
| F14 | 1 | 0.115 0.628 0.829 | 7 | 7.835 | -0.835 | 13.87 | 1.49 | 0.00 |
| F15 | 1 | 0.636 0.645 0.475 | 7 | 7.795 | -0.795 | 12.87 | 1.45 | +0.06 |
| F16 | 1 | 0.636 0.787 0.190 | 7 | 7.795 | -0.795 | 12.86 | 1.45 | +0.06 |
| F17 | 1 | 0.365 0.688 0.856 | 7 | 7.800 | -0.800 | 12.99 | 1.46 | +0.03 |
| F18 | 1 | 0.633 0.598 0.999 | 7 | 7.800 | -0.800 | 13.02 | 1.46 | +0.03 |
| F19 | 1 | 0.883 0.874 0.162 | 7 | 7.840 | -0.840 | 13.77 | 1.49 | +0.02 |
| F20 | 1 | 0.365 0.734 0.332 | 7 | 7.799 | -0.799 | 13.07 | 1.46 | +0.03 |
| F21 | 1 | 0.115 0.798 0.999 | 7 | 7.834 | -0.834 | 13.82 | 1.49 | 0.00 |
| F22 | 1 | 0.364 0.544 0.143 | 7 | 7.799 | -0.799 | 13.05 | 1.46 | +0.03 |
| F23 | 1 | 0.115 0.456 0.171 | 7 | 7.835 | -0.835 | 13.86 | 1.49 | 0.00 |
| F24 | 1 | 0.883 0.535 0.333 | 7 | 7.839 | -0.839 | 13.75 | 1.49 | +0.02 |
| F25 | 1 | 0.883 0.371 0.171 | 7 | 7.835 | -0.835 | 13.86 | 1.49 | 0.00 |
| F26 | 1 | 0.115 0.294 0.496 | 7 | 7.835 | -0.835 | 13.85 | 1.49 | 0.00 |
| F27 | 1 | 0.634 0.311 0.143 | 7 | 7.800 | -0.800 | 13.01 | 1.46 | +0.03 |
| F28 | 1 | 0.633 0.455 0.855 | 7 | 7.800 | -0.800 | 13.02 | 1.46 | +0.03 |
| F29 | 1 | 0.365 0.355 0.522 | 7 | 7.799 | -0.799 | 13.05 | 1.46 | +0.03 |
| F30 | 1 | 0.638 0.262 0.666 | 7 | 7.834 | -0.834 | 13.43 | 1.47 | +0.03 |
| F31 | 1 | 0.883 0.543 0.828 | 7 | 7.835 | -0.835 | 13.85 | 1.49 | 0.00 |
| F32 | 1 | 0.364 0.400 0.999 | 7 | 7.800 | -0.800 | 13.03 | 1.46 | +0.03 |
| F33 | 1 | 0.115 0.466 0.666 | 7 | 7.835 | -0.835 | 13.85 | 1.49 | 0.00 |
| F34 | 1 | 0.365 0.211 0.809 | 7 | 7.800 | -0.800 | 13.03 | 1.46 | +0.03 |
| F35 | 1 | 0.115 0.124 0.836 | 7 | 7.835 | -0.835 | 13.87 | 1.49 | 0.00 |
| F36 | 1 | 0.883 0.201 0.998 | 7 | 7.835 | -0.835 | 13.84 | 1.49 | 0.00 |

For an error bar the charges were found again in r²SCAN+U with lighter settings: 500 eV, a 1×1×1 mesh, a grid of 144×144×144 points and no rVV10.

```
* Integrated atomic properties
# Integrable properties 1 to 4
# Id   cp   ncp   Name  Z   mult     Volume            Pop             Lap          electrons
  1    1    1      F    9   --   9.80264621E+01  9.87860729E+00 -5.70796056E+00  7.87670282E+00
  2    2    2      F    9   --   9.35003305E+01  9.78678269E+00 -1.80334452E+00  7.83486032E+00
  3    3    3      F    9   --   9.05457773E+01  9.90971376E+00  2.33395038E+00  7.83269718E+00
  4    4    4      F    9   --   9.04766020E+01  9.81003097E+00 -2.68520572E+00  7.83230905E+00
  5    5    5      F    9   --   8.79975906E+01  9.77647199E+00  9.26601560E+00  7.79904317E+00
  6    6    6      F    9   --   8.68919629E+01  9.76159567E+00  2.40093960E-01  7.79549771E+00
  7    7    7      F    9   --   9.80405425E+01  9.87499714E+00 -1.00427876E+01  7.87661959E+00
  8    8    8      F    9   --   8.77474008E+01  9.75909644E+00  6.68190347E+00  7.80103402E+00
  9    9    9      F    9   --   9.34026116E+01  9.82182468E+00 -6.86367256E+00  7.83396759E+00
  10   10   10     F    9   --   8.77684209E+01  9.73419155E+00 -2.82471496E+00  7.79907577E+00
  11   11   11     F    9   --   9.33289011E+01  9.78284102E+00 -4.09350600E+01  7.83446333E+00
  12   12   12     F    9   --   9.79314360E+01  9.87276138E+00 -1.00257904E+01  7.87641279E+00
  13   13   13     F    9   --   9.28691708E+01  9.94143527E+00 -2.20696566E-01  7.84009141E+00
  14   14   14     F    9   --   9.34970233E+01  9.77898022E+00 -2.07938754E+00  7.83497847E+00
  15   15   15     F    9   --   8.68475685E+01  9.73386062E+00  2.67436172E+00  7.79501045E+00
  16   16   16     F    9   --   8.67584173E+01  9.72673578E+00 -7.98704588E-01  7.79463135E+00
  17   17   17     F    9   --   8.76611534E+01  9.76511230E+00  1.26768876E+01  7.80026378E+00
  18   18   18     F    9   --   8.78655866E+01  9.86749466E+00  1.15519035E-01  7.80050866E+00
  19   19   19     F    9   --   9.28485718E+01  9.86446186E+00  4.55033028E+00  7.83990850E+00
  20   20   20     F    9   --   8.81999353E+01  9.74597498E+00  3.05483890E+00  7.79932338E+00
  21   21   21     F    9   --   9.31744338E+01  9.80857117E+00 -1.09894211E+01  7.83425245E+00
  22   22   22     F    9   --   8.80036819E+01  9.73516127E+00 -1.98538972E+00  7.79922680E+00
  23   23   23     F    9   --   9.34451278E+01  9.77268444E+00 -5.85069494E+00  7.83509582E+00
  24   24   24     F    9   --   9.27097447E+01  1.00747282E+01 -1.19193162E+00  7.83902479E+00
  25   25   25     F    9   --   9.34643889E+01  9.83634294E+00 -2.28287150E+00  7.83500738E+00
  26   26   26     F    9   --   9.33422815E+01  9.77499280E+00  4.77120243E+00  7.83495661E+00
  27   27   27     F    9   --   8.77707931E+01  9.75847821E+00  2.48142935E+00  7.79979142E+00
  28   28   28     F    9   --   8.77841792E+01  9.79246731E+00  1.02418756E+00  7.79937178E+00
  29   29   29     F    9   --   8.80587390E+01  9.77919084E+00  1.12661493E+01  7.79974341E+00
  30   30   30     F    9   --   9.06346616E+01  9.83801109E+00  3.83906242E+00  7.83381649E+00
  31   31   31     F    9   --   9.33955663E+01  9.82040806E+00 -1.23671741E+01  7.83502061E+00
  32   32   32     F    9   --   8.79191159E+01  9.75430326E+00  4.13722547E+00  7.80055017E+00
  33   33   33     F    9   --   9.33845508E+01  9.83217769E+00 -9.77482540E+00  7.83471321E+00
  34   34   34     F    9   --   8.78918635E+01  9.74609086E+00 -3.68108975E+00  7.79973499E+00
  35   35   35     F    9   --   9.35321237E+01  9.78916686E+00 -2.80452677E+00  7.83505423E+00
  36   36   36     F    9   --   9.32928861E+01  9.92051993E+00  5.56944816E-01  7.83440943E+00
  37   37   37     Mg   12  --   3.22393277E+01  1.00754593E+01  9.90451890E-01  2.80441434E-01
  38   38   38     Mg   12  --   3.34481195E+01  1.00515150E+01  5.45302931E-01  2.64600209E-01
  39   39   39     Mg   12  --   3.34511131E+01  1.01561671E+01  1.32873210E+00  2.64600976E-01
  40   40   40     Mg   12  --   3.34441203E+01  1.01592088E+01  3.39932681E-01  2.64595160E-01
  41   41   41     Ni   28  --   5.70693222E+01  2.79565163E+01 -3.22247847E+00  1.65542926E+01
  42   42   42     Ni   28  --   5.96831059E+01  2.57005624E+01 -3.32822632E+00  1.65198393E+01
  43   43   43     Ni   28  --   5.68959166E+01  2.91831934E+01 -5.20850250E+00  1.65542397E+01
  44   44   44     Ni   28  --   5.73646081E+01  3.28096241E+01 -1.37033118E+01  1.65569022E+01
  45   45   45     Zn   30  --   5.95301332E+01  2.74604271E+01 -8.56391815E+00  1.05160113E+01
  46   46   46     Zn   30  --   5.94775863E+01  2.78195988E+01 -6.19344382E+00  1.05161152E+01
  47   47   47     Zn   30  --   5.95027039E+01  2.84682505E+01 -3.78039289E+00  1.05158320E+01
  48   48   48     Zn   30  --   5.95596948E+01  2.79768206E+01 -7.52085929E+00  1.05160583E+01
  49   49   49     Cs   55  --   2.03019057E+02  5.42676302E+01 -2.48402079E+00  8.08231961E+00
  50   50   50     Cs   55  --   1.92600073E+02  5.21334263E+01  3.85746667E+00  8.08903423E+00
  51   51   51     Cs   55  --   2.02575810E+02  5.21815629E+01  1.20196612E+00  8.08284458E+00
  52   52   52     Cs   55  --   1.92716138E+02  5.99679871E+01  4.38386742E+01  8.09013245E+00
  53   53   53     Cs   55  --   2.03048736E+02  5.47539014E+01 -5.98839429E+00  8.08232928E+00
  54   54   54     Cs   55  --   1.92611187E+02  5.31383702E+01  1.74095133E+01  8.08919312E+00
  55   55   55     Cs   55  --   2.02476590E+02  5.19666578E+01 -8.57040608E-01  8.08281804E+00
  56   56   56     Cs   55  --   1.92967263E+02  5.46162906E+01  2.97925461E+01  8.08787937E+00
  57   57   57     Cs   55  --   2.03034740E+02  5.71277004E+01 -7.50226686E+00  8.08232148E+00
  58   58   58     Cs   55  --   1.92645181E+02  5.28792744E+01  1.62566561E+01  8.08915556E+00
  59   59   59     Cs   55  --   2.02394000E+02  5.20172893E+01  1.71121765E+00  8.08294339E+00
  60   60   60     Cs   55  --   1.93083051E+02  5.24087646E+01  1.63255438E+01  8.08832916E+00
------------------------------------------------------------------------------------------------
  Sum                            6.25484718E+03  1.26850246E+03 -1.05664810E-10  4.87999997E+02
```

critic2 took 6.7 s, reading the grids included, with 16 threads (Intel(R) Xeon(R) Processor).

Then they were found with those settings in the hybrid HSE06, with no U.

```
       N       E                     dE             d eps       ncg     rms          rms(c)
DAV:   1    -0.356032387621E+03   -0.35603E+03   -0.49649E+00  1620   0.413E+01    0.370E+01
DAV:   2    -0.356131305200E+03   -0.98918E-01   -0.88587E-01  2160   0.606E+00    0.363E+01
DAV:   3    -0.356129813553E+03    0.14916E-02   -0.34984E-02  1980   0.340E+00    0.287E+01
DAV:   4    -0.356128990694E+03    0.82286E-03   -0.68925E-03  1740   0.125E+00    0.222E+01
DAV:   5    -0.356128525015E+03    0.46568E-03   -0.70162E-04   960   0.365E-01    0.169E+01
DAV:   6    -0.356128246064E+03    0.27895E-03   -0.69151E-04   960   0.290E-01    0.129E+01
DAV:   7    -0.356128126152E+03    0.11991E-03   -0.80755E-04   960   0.261E-01    0.986E+00
DAV:   8    -0.356128111212E+03    0.14939E-04   -0.66016E-04   960   0.238E-01    0.755E+00
DAV:   9    -0.356128135859E+03   -0.24647E-04   -0.60265E-04   960   0.220E-01    0.578E+00
DAV:  10    -0.356128177918E+03   -0.42059E-04   -0.44138E-04   960   0.185E-01    0.444E+00
DAV:  11    -0.356128219253E+03   -0.41335E-04   -0.31424E-04   960   0.178E-01    0.341E+00
DAV:  12    -0.356128257510E+03   -0.38257E-04   -0.24736E-04   960   0.152E-01    0.262E+00
DAV:  13    -0.356128290382E+03   -0.32872E-04   -0.18819E-04   960   0.136E-01    0.202E+00
DAV:  14    -0.356128315440E+03   -0.25058E-04   -0.13142E-04   960   0.121E-01
   1 F= -.35612832E+03 E0= -.35612832E+03  d E =-.465626E-26  mag=     8.0000
```

```
* Integrated atomic properties
# Integrable properties 1 to 4
# Id   cp   ncp   Name  Z   mult     Volume            Pop             Lap          electrons
  1    1    1      F    9   --   9.81268091E+01  9.88085602E+00 -5.60533911E+00  7.87891686E+00
  2    2    2      F    9   --   9.37588630E+01  9.79308967E+00 -2.30795172E+00  7.84094740E+00
  3    3    3      F    9   --   9.06959730E+01  9.91384300E+00  2.28960611E+00  7.83687590E+00
  4    4    4      F    9   --   9.06265578E+01  9.81414479E+00 -2.54734070E+00  7.83646042E+00
  5    5    5      F    9   --   8.82735509E+01  9.78445227E+00  8.87703079E+00  7.80686534E+00
  6    6    6      F    9   --   8.70719979E+01  9.76749683E+00  2.66291221E-01  7.80148058E+00
  7    7    7      F    9   --   9.81407099E+01  9.87724505E+00 -9.15305748E+00  7.87885910E+00
  8    8    8      F    9   --   8.80216181E+01  9.76717868E+00  6.28880441E+00  7.80879429E+00
  9    9    9      F    9   --   9.36621092E+01  9.82810474E+00 -8.52952134E+00  7.83997449E+00
  10   10   10     F    9   --   8.80414182E+01  9.74214094E+00 -2.75845775E+00  7.80690896E+00
  11   11   11     F    9   --   9.35849179E+01  9.78900300E+00 -3.90230867E+01  7.84045728E+00
  12   12   12     F    9   --   9.80346889E+01  9.87502387E+00 -1.02815764E+01  7.87866939E+00
  13   13   13     F    9   --   9.29941545E+01  9.94588671E+00 -2.80650133E-01  7.84459925E+00
  14   14   14     F    9   --   9.37496334E+01  9.78524269E+00 -2.62633164E+00  7.84084702E+00
  15   15   15     F    9   --   8.70262700E+01  9.73981079E+00  2.63894324E+00  7.80102715E+00
  16   16   16     F    9   --   8.69399422E+01  9.73270550E+00 -6.66106481E-01  7.80065949E+00
  17   17   17     F    9   --   8.79321942E+01  9.77315301E+00  1.22322019E+01  7.80799037E+00
  18   18   18     F    9   --   8.81455662E+01  9.87546615E+00  5.02937847E-02  7.80851347E+00
  19   19   19     F    9   --   9.29741716E+01  9.86895197E+00  5.51440575E+00  7.84442588E+00
  20   20   20     F    9   --   8.84790112E+01  9.75394491E+00  2.70844777E+00  7.80722909E+00
  21   21   21     F    9   --   9.34337252E+01  9.81478257E+00 -1.19620187E+01  7.84020455E+00
  22   22   22     F    9   --   8.82753141E+01  9.74322743E+00 -2.05271808E+00  7.80701802E+00
  23   23   23     F    9   --   9.37007117E+01  9.77902346E+00 -4.70751364E+00  7.84110568E+00
  24   24   24     F    9   --   9.28353942E+01  1.00791226E+01 -9.25263113E-01  7.84351691E+00
  25   25   25     F    9   --   9.37243788E+01  9.84253942E+00 -3.06044888E+00  7.84120964E+00
  26   26   26     F    9   --   9.35970223E+01  9.78119533E+00  3.12935713E+00  7.84085505E+00
  27   27   27     F    9   --   8.80467921E+01  9.76647246E+00  2.40648746E+00  7.80778078E+00
  28   28   28     F    9   --   8.80617461E+01  9.80046217E+00  1.08147272E+00  7.80735670E+00
  29   29   29     F    9   --   8.83295474E+01  9.78723863E+00  1.07204147E+01  7.80751727E+00
  30   30   30     F    9   --   9.07875988E+01  9.84216468E+00  4.02696288E+00  7.83799764E+00
  31   31   31     F    9   --   9.36551992E+01  9.82662080E+00 -1.12241747E+01  7.84121017E+00
  32   32   32     F    9   --   8.81947864E+01  9.76240986E+00  3.73330938E+00  7.80828986E+00
  33   33   33     F    9   --   9.36464641E+01  9.83857348E+00 -1.04641936E+01  7.84077712E+00
  34   34   34     F    9   --   8.81625529E+01  9.75419431E+00 -3.57210059E+00  7.80745245E+00
  35   35   35     F    9   --   9.37836969E+01  9.79544952E+00 -1.94710906E+00  7.84091558E+00
  36   36   36     F    9   --   9.35560166E+01  9.92671029E+00  1.78577697E-01  7.84061734E+00
  37   37   37     Mg   12  --   3.23156703E+01  1.00782994E+01  8.95258894E-01  2.82880218E-01
  38   38   38     Mg   12  --   3.35349450E+01  1.00542531E+01  5.48915735E-01  2.66910697E-01
  39   39   39     Mg   12  --   3.35379707E+01  1.01589059E+01  1.43722279E+00  2.66915171E-01
  40   40   40     Mg   12  --   3.35310576E+01  1.01619493E+01  4.23159292E-01  2.66911335E-01
  41   41   41     Ni   28  --   5.70382015E+01  2.79490345E+01 -3.24929072E+00  1.65471553E+01
  42   42   42     Ni   28  --   5.96320187E+01  2.56912492E+01 -3.26416334E+00  1.65110854E+01
  43   43   43     Ni   28  --   5.68709651E+01  2.91763286E+01 -5.23960618E+00  1.65474540E+01
  44   44   44     Ni   28  --   5.73445142E+01  3.28025315E+01 -1.36933125E+01  1.65500045E+01
  45   45   45     Zn   30  --   5.87296300E+01  2.74384205E+01 -6.27242383E+00  1.04941175E+01
  46   46   46     Zn   30  --   5.86777161E+01  2.77976924E+01 -5.46302150E+00  1.04941775E+01
  47   47   47     Zn   30  --   5.87040047E+01  2.84461929E+01 -2.90611848E+00  1.04939897E+01
  48   48   48     Zn   30  --   5.87565480E+01  2.79548478E+01 -7.56580213E+00  1.04940841E+01
  49   49   49     Cs   55  --   2.02621555E+02  5.42585220E+01 -1.90920393E+00  8.07352091E+00
  50   50   50     Cs   55  --   1.92159441E+02  5.21235545E+01  3.56409453E+00  8.07975467E+00
  51   51   51     Cs   55  --   2.02190989E+02  5.21720238E+01  1.37419763E+00  8.07446084E+00
  52   52   52     Cs   55  --   1.92235835E+02  5.99584031E+01  4.48581219E+01  8.07995893E+00
  53   53   53     Cs   55  --   2.02651602E+02  5.47448102E+01 -5.14571997E+00  8.07353692E+00
  54   54   54     Cs   55  --   1.92165898E+02  5.31285521E+01  1.56145283E+01  8.07981133E+00
  55   55   55     Cs   55  --   2.02090188E+02  5.19571114E+01 -7.20720173E-01  8.07447257E+00
  56   56   56     Cs   55  --   1.92512539E+02  5.46069049E+01  2.77344613E+01  8.07832598E+00
  57   57   57     Cs   55  --   2.02636741E+02  5.71186222E+01 -6.47923407E+00  8.07352567E+00
  58   58   58     Cs   55  --   1.92198559E+02  5.28694578E+01  1.52197321E+01  8.07973691E+00
  59   59   59     Cs   55  --   2.02003780E+02  5.20077554E+01  1.75605080E+00  8.07447624E+00
  60   60   60     Cs   55  --   1.92635707E+02  5.23995517E+01  1.60352263E+01  8.07840457E+00
------------------------------------------------------------------------------------------------
  Sum                            6.25484718E+03  1.26850290E+03 -6.46309672E-11  4.87999997E+02
```

The error bar is the root of the sum of the squares of the two changes in each element's mean. It covers the settings and the choice between these two functionals, and not the choice of how to divide space.

| Element | First run (e) | Lighter settings (e) | HSE06 (e) | ± |
| --- | --- | --- | --- | --- |
| Cs | +0.916 | +0.914 | +0.923 | 0.009 |
| Mg | +1.733 | +1.731 | +1.729 | 0.003 |
| Zn | +1.481 | +1.484 | +1.506 | 0.022 |
| Ni | +1.451 | +1.454 | +1.461 | 0.008 |
| F | -0.824 | -0.824 | -0.830 | 0.006 |

Hirshfeld's rule divides space otherwise. It shares the density at each point among the atoms in proportion to their free, neutral densities, and usually gives smaller charges. Here it was applied to the smooth valence density of the first run.

```
* Integrated atomic properties
# Integrable properties 1 to 4
# Id   cp   ncp   Name  Z   mult     Volume            Pop             Lap          electrons
  1    1    1      F    9   --   6.12001571E+01  9.34205402E+00 -2.52206124E+00  7.22994026E+00
  2    2    2      F    9   --   6.09017113E+01  9.26694686E+00 -2.35119883E+00  7.24016730E+00
  3    3    3      F    9   --   6.01104083E+01  9.23513918E+00 -2.38621724E+00  7.23287604E+00
  4    4    4      F    9   --   6.00974144E+01  9.23976188E+00 -2.38714588E+00  7.23288128E+00
  5    5    5      F    9   --   6.01280610E+01  9.24222081E+00 -2.23827404E+00  7.24315743E+00
  6    6    6      F    9   --   5.91534414E+01  9.19686993E+00 -2.30112363E+00  7.22537824E+00
  7    7    7      F    9   --   6.12075099E+01  9.31592654E+00 -2.52050548E+00  7.22985689E+00
  8    8    8      F    9   --   5.99476557E+01  9.31591659E+00 -2.24466256E+00  7.24399138E+00
  9    9    9      F    9   --   6.08419632E+01  9.23038375E+00 -2.35348706E+00  7.23824694E+00
  10   10   10     F    9   --   6.00264172E+01  9.22782239E+00 -2.23776069E+00  7.24376902E+00
  11   11   11     F    9   --   6.06969196E+01  9.22887809E+00 -2.35906850E+00  7.23673404E+00
  12   12   12     F    9   --   6.12115359E+01  9.28579945E+00 -2.51830440E+00  7.23014197E+00
  13   13   13     F    9   --   6.01522960E+01  9.26786515E+00 -2.41470546E+00  7.23267633E+00
  14   14   14     F    9   --   6.08216692E+01  9.25447216E+00 -2.35523800E+00  7.23845549E+00
  15   15   15     F    9   --   5.91618862E+01  9.19396129E+00 -2.30012184E+00  7.22535607E+00
  16   16   16     F    9   --   5.91330445E+01  9.21730042E+00 -2.30264899E+00  7.22527893E+00
  17   17   17     F    9   --   5.99738365E+01  9.23604307E+00 -2.23863228E+00  7.24463009E+00
  18   18   18     F    9   --   6.00136946E+01  9.26287941E+00 -2.23967781E+00  7.24378995E+00
  19   19   19     F    9   --   6.01413105E+01  9.23432549E+00 -2.41312744E+00  7.23247024E+00
  20   20   20     F    9   --   6.02046728E+01  9.24187919E+00 -2.23727299E+00  7.24287069E+00
  21   21   21     F    9   --   6.06943439E+01  9.22588807E+00 -2.35807295E+00  7.23720246E+00
  22   22   22     F    9   --   6.01583244E+01  9.22414084E+00 -2.23568353E+00  7.24373623E+00
  23   23   23     F    9   --   6.08831611E+01  9.24075442E+00 -2.34989609E+00  7.24034978E+00
  24   24   24     F    9   --   6.01381387E+01  9.26411940E+00 -2.41489594E+00  7.23232643E+00
  25   25   25     F    9   --   6.07945377E+01  9.24293777E+00 -2.35388753E+00  7.23855926E+00
  26   26   26     F    9   --   6.07129937E+01  9.25886496E+00 -2.35809092E+00  7.23742709E+00
  27   27   27     F    9   --   6.00012805E+01  9.27311038E+00 -2.24090593E+00  7.24377913E+00
  28   28   28     F    9   --   6.00194925E+01  9.36613170E+00 -2.24705374E+00  7.24365812E+00
  29   29   29     F    9   --   6.01324871E+01  9.26435867E+00 -2.23912343E+00  7.24314405E+00
  30   30   30     F    9   --   6.01026967E+01  9.28748978E+00 -2.38978079E+00  7.23287013E+00
  31   31   31     F    9   --   6.07648770E+01  9.31470051E+00 -2.35911019E+00  7.23844582E+00
  32   32   32     F    9   --   6.00683909E+01  9.24295404E+00 -2.23923193E+00  7.24392965E+00
  33   33   33     F    9   --   6.09206825E+01  9.24619264E+00 -2.34671688E+00  7.24086280E+00
  34   34   34     F    9   --   6.00570562E+01  9.24440552E+00 -2.23831275E+00  7.24338724E+00
  35   35   35     F    9   --   6.08468001E+01  9.22990341E+00 -2.35099916E+00  7.23878487E+00
  36   36   36     F    9   --   6.07795897E+01  9.28116415E+00 -2.35737931E+00  7.23851931E+00
  37   37   37     Mg   12  --   1.05296540E+02  1.16034188E+01  4.87273548E+00  1.74108634E+00
  38   38   38     Mg   12  --   1.13149746E+02  1.15091718E+01  4.92504375E+00  1.70691066E+00
  39   39   39     Mg   12  --   1.13146124E+02  1.15280002E+01  4.92471996E+00  1.70690757E+00
  40   40   40     Mg   12  --   1.13160487E+02  1.15434379E+01  4.92566323E+00  1.70693115E+00
  41   41   41     Ni   28  --   1.02966978E+02  2.78271848E+01  3.91663234E+00  1.76898119E+01
  42   42   42     Ni   28  --   1.08680653E+02  3.03226943E+01  3.83949189E+00  1.76286830E+01
  43   43   43     Ni   28  --   1.03063086E+02  2.84393267E+01  3.97176945E+00  1.76991277E+01
  44   44   44     Ni   28  --   1.03452088E+02  3.02205928E+01  3.84878853E+00  1.76744276E+01
  45   45   45     Zn   30  --   1.04245956E+02  2.88891909E+01  3.25844748E+00  1.15050740E+01
  46   46   46     Zn   30  --   1.04128924E+02  2.93035088E+01  3.25583485E+00  1.15058535E+01
  47   47   47     Zn   30  --   1.04102791E+02  3.11194033E+01  3.23968020E+00  1.15051539E+01
  48   48   48     Zn   30  --   1.04242770E+02  3.33143936E+01  3.21318804E+00  1.15050915E+01
  49   49   49     Cs   55  --   2.39200055E+02  5.31172992E+01  2.91394852E+00  8.65717943E+00
  50   50   50     Cs   55  --   2.28023748E+02  5.34250802E+01  3.04845749E+00  8.65425498E+00
  51   51   51     Cs   55  --   2.37832660E+02  5.31363287E+01  2.86968055E+00  8.64357133E+00
  52   52   52     Cs   55  --   2.28641833E+02  5.99674178E+01  3.06949797E+00  8.65911041E+00
  53   53   53     Cs   55  --   2.39224103E+02  5.30675096E+01  2.91369097E+00  8.65713179E+00
  54   54   54     Cs   55  --   2.28001302E+02  5.32008997E+01  3.05015357E+00  8.65421814E+00
  55   55   55     Cs   55  --   2.37859656E+02  5.30519208E+01  2.87348071E+00  8.64409307E+00
  56   56   56     Cs   55  --   2.29285670E+02  5.30711493E+01  3.10288106E+00  8.67285550E+00
  57   57   57     Cs   55  --   2.39220571E+02  5.31166529E+01  2.91431196E+00  8.65718146E+00
  58   58   58     Cs   55  --   2.28058316E+02  5.39308556E+01  3.05372396E+00  8.65425207E+00
  59   59   59     Cs   55  --   2.37735082E+02  5.30276277E+01  2.87432717E+00  8.64429920E+00
  60   60   60     Cs   55  --   2.29927578E+02  5.34194453E+01  3.12422631E+00  8.67714186E+00
------------------------------------------------------------------------------------------------
  Sum                            6.25484718E+03  1.26439607E+03 -1.09862652E-09  4.87999999E+02
```

critic2 took 39.2 s, reading the grids included, with 16 threads (Intel(R) Xeon(R) Processor).

| Element | Valence | Mean N | Hirshfeld charge (e) | Bader charge (e) |
| --- | --- | --- | --- | --- |
| Cs | 9 | 8.656 | +0.344 | +0.916 |
| Mg | 2 | 1.715 | +0.285 | +1.733 |
| Zn | 12 | 11.505 | +0.495 | +1.481 |
| Ni | 18 | 17.673 | +0.327 | +1.451 |
| F | 7 | 7.237 | -0.237 | -0.824 |

The nominal charges are oxidation states that were assumed with the composition, and not calculated, so they need not be this structure's. Against them the mean Bader charges are Cs +0.92 for +1 (92%), Mg +1.73 for +2 (87%), Zn +1.48 for +2 (74%), Ni +1.45 for +2 (73%) and F -0.82 for -1 (82%).

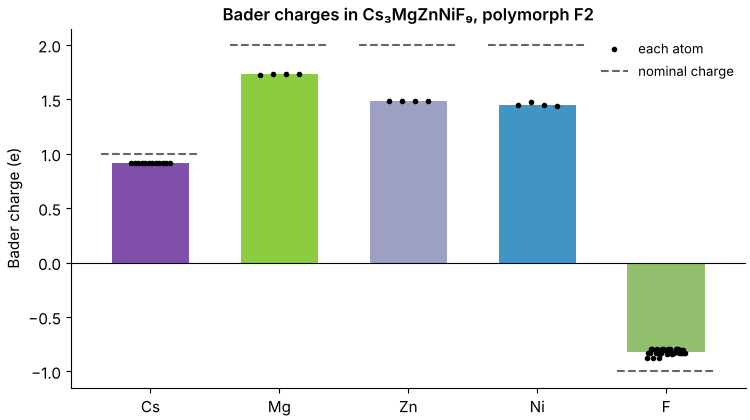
The Bader charge of each atom (dots) and each element's mean (bars), with the assumed nominal charges (dashed).

Neighbours are pairs with no third atom in the sphere that they span, and within 1.2 times either atom's nearest distance, with each distance scaled by the two covalent radii. A contact with under a fifth of the density of the densest one between the same elements is left out, as is one whose line dips twice. Along each pair's straight line the density of all electrons was interpolated, and its least value found. That lies close to the bond critical point of an unbent bond. It is low where closed shells touch, and higher where electrons are shared. Its place divides the distance into two radii.

| Pair | Distance (Å) | In the cell | Least density (e/Å³) | First radius (Å) | Second radius (Å) |
| --- | --- | --- | --- | --- | --- |
| Ni1–F10 | 1.990 | 1 | 0.472 | 0.96 | 1.03 |
| Ni1–F20 | 1.993 | 1 | 0.469 | 0.96 | 1.04 |
| Ni1–F5 | 1.993 | 1 | 0.469 | 0.96 | 1.04 |
| Ni3–F17 | 1.994 | 1 | 0.467 | 0.96 | 1.04 |
| Ni4–F8 | 1.996 | 1 | 0.465 | 0.96 | 1.04 |
| Ni3–F27 | 1.997 | 1 | 0.463 | 0.96 | 1.04 |
| Ni3–F18 | 1.998 | 1 | 0.462 | 0.96 | 1.04 |
| Ni3–F28 | 1.998 | 1 | 0.462 | 0.96 | 1.04 |
| Ni3–F22 | 1.998 | 1 | 0.462 | 0.96 | 1.04 |
| Ni3–F32 | 1.998 | 1 | 0.462 | 0.96 | 1.04 |
| Ni4–F30 | 1.999 | 1 | 0.463 | 0.96 | 1.04 |
| Ni4–F29 | 1.999 | 1 | 0.461 | 0.96 | 1.04 |
| Ni4–F3 | 2.000 | 1 | 0.462 | 0.96 | 1.04 |
| Ni4–F4 | 2.000 | 1 | 0.462 | 0.96 | 1.04 |
| Ni4–F34 | 2.000 | 1 | 0.461 | 0.96 | 1.04 |
| Ni1–F16 | 2.003 | 1 | 0.457 | 0.96 | 1.04 |
| Ni1–F6 | 2.005 | 1 | 0.456 | 0.96 | 1.04 |
| Ni1–F15 | 2.005 | 1 | 0.455 | 0.96 | 1.04 |
| Ni2–F6 | 2.038 | 1 | 0.419 | 0.98 | 1.06 |
| Ni2–F15 | 2.038 | 1 | 0.419 | 0.98 | 1.06 |
| Ni2–F16 | 2.038 | 1 | 0.418 | 0.98 | 1.06 |
| Ni2–F24 | 2.049 | 1 | 0.395 | 0.98 | 1.07 |
| Ni2–F19 | 2.049 | 1 | 0.394 | 0.98 | 1.07 |
| Ni2–F13 | 2.051 | 1 | 0.393 | 0.98 | 1.07 |
| Zn1–F11 | 2.036 | 1 | 0.445 | 1.00 | 1.04 |
| Zn1–F9 | 2.037 | 1 | 0.444 | 1.00 | 1.04 |
| Zn1–F2 | 2.039 | 1 | 0.442 | 1.00 | 1.04 |
| Zn2–F21 | 2.039 | 1 | 0.442 | 1.00 | 1.04 |
| Zn2–F14 | 2.039 | 1 | 0.442 | 1.00 | 1.04 |
| Zn4–F26 | 2.039 | 1 | 0.442 | 1.00 | 1.04 |
| Zn4–F35 | 2.040 | 1 | 0.441 | 1.00 | 1.04 |
| Zn2–F23 | 2.041 | 1 | 0.440 | 1.00 | 1.04 |
| Zn3–F31 | 2.041 | 1 | 0.440 | 1.00 | 1.04 |
| Zn3–F36 | 2.041 | 1 | 0.440 | 1.00 | 1.04 |
| Zn3–F25 | 2.041 | 1 | 0.440 | 1.00 | 1.04 |
| Zn4–F33 | 2.043 | 1 | 0.438 | 1.00 | 1.04 |
| Zn2–F22 | 2.092 | 1 | 0.397 | 1.03 | 1.07 |
| Zn2–F32 | 2.093 | 1 | 0.396 | 1.03 | 1.07 |
| Zn3–F28 | 2.093 | 1 | 0.396 | 1.03 | 1.07 |
| Zn4–F29 | 2.093 | 1 | 0.396 | 1.03 | 1.07 |
| Zn3–F18 | 2.094 | 1 | 0.396 | 1.03 | 1.07 |
| Zn4–F34 | 2.094 | 1 | 0.395 | 1.03 | 1.07 |
| Zn3–F27 | 2.095 | 1 | 0.394 | 1.03 | 1.07 |
| Zn1–F20 | 2.096 | 1 | 0.393 | 1.03 | 1.07 |
| Zn1–F5 | 2.098 | 1 | 0.392 | 1.03 | 1.07 |
| Mg1–F7 | 2.012 | 1 | 0.269 | 0.89 | 1.13 |
| Mg1–F1 | 2.012 | 1 | 0.269 | 0.89 | 1.13 |
| Mg1–F12 | 2.013 | 1 | 0.269 | 0.89 | 1.13 |
| Mg1–F3 | 2.040 | 1 | 0.255 | 0.90 | 1.14 |
| Mg1–F4 | 2.040 | 1 | 0.255 | 0.90 | 1.14 |
| Mg1–F30 | 2.041 | 1 | 0.255 | 0.90 | 1.14 |
| Mg2–F21 | 2.042 | 1 | 0.243 | 0.90 | 1.14 |
| Mg3–F11 | 2.043 | 1 | 0.242 | 0.90 | 1.14 |
| Mg4–F26 | 2.045 | 1 | 0.241 | 0.90 | 1.15 |
| Mg3–F31 | 2.048 | 1 | 0.239 | 0.90 | 1.15 |
| Mg2–F36 | 2.049 | 1 | 0.238 | 0.90 | 1.15 |
| Mg4–F25 | 2.049 | 1 | 0.238 | 0.90 | 1.15 |
| Mg3–F14 | 2.050 | 1 | 0.238 | 0.90 | 1.15 |
| Mg4–F9 | 2.051 | 1 | 0.236 | 0.90 | 1.15 |
| Mg4–F7 | 2.051 | 1 | 0.240 | 0.90 | 1.15 |
| Mg2–F35 | 2.052 | 1 | 0.236 | 0.90 | 1.15 |
| Mg2–F1 | 2.052 | 1 | 0.240 | 0.90 | 1.15 |
| Mg2–F19 | 2.053 | 1 | 0.236 | 0.90 | 1.15 |
| Mg3–F12 | 2.053 | 1 | 0.239 | 0.90 | 1.15 |
| Mg3–F13 | 2.053 | 1 | 0.236 | 0.90 | 1.15 |
| Mg4–F24 | 2.053 | 1 | 0.236 | 0.90 | 1.15 |
| Mg4–F23 | 2.059 | 1 | 0.232 | 0.91 | 1.15 |
| Mg2–F2 | 2.061 | 1 | 0.230 | 0.91 | 1.15 |
| Mg3–F33 | 2.062 | 1 | 0.230 | 0.91 | 1.15 |
| Ni1–Ni2 | 2.721 | 1 | 0.169 | 1.36 | 1.36 |
| Zn3–Ni3 | 2.767 | 1 | 0.151 | 1.36 | 1.41 |
| Zn1–Ni1 | 2.769 | 1 | 0.151 | 1.36 | 1.41 |
| Zn2–Ni3 | 2.769 | 1 | 0.151 | 1.36 | 1.41 |
| Zn4–Ni4 | 2.776 | 1 | 0.150 | 1.36 | 1.42 |
| Mg1–Ni4 | 2.738 | 1 | 0.116 | 1.10 | 1.64 |
| Cs6–F16 | 2.922 | 1 | 0.115 | 1.64 | 1.29 |
| Cs2–F6 | 2.924 | 1 | 0.115 | 1.64 | 1.29 |
| Cs4–F17 | 2.925 | 1 | 0.115 | 1.64 | 1.29 |
| Cs10–F15 | 2.926 | 1 | 0.115 | 1.64 | 1.29 |
| Cs4–F10 | 2.930 | 1 | 0.114 | 1.64 | 1.29 |
| Cs4–F8 | 2.934 | 1 | 0.113 | 1.64 | 1.29 |
| Cs12–F32 | 2.936 | 1 | 0.112 | 1.64 | 1.29 |
| Cs2–F27 | 2.938 | 1 | 0.112 | 1.65 | 1.29 |
| Cs2–F4 | 2.938 | 1 | 0.112 | 1.65 | 1.29 |
| Cs6–F3 | 2.938 | 1 | 0.112 | 1.65 | 1.29 |
| Cs10–F30 | 2.938 | 1 | 0.112 | 1.65 | 1.29 |
| Cs12–F5 | 2.940 | 1 | 0.111 | 1.65 | 1.29 |
| Cs6–F18 | 2.941 | 1 | 0.111 | 1.65 | 1.29 |
| Cs10–F28 | 2.942 | 1 | 0.111 | 1.65 | 1.29 |
| Cs12–F34 | 2.945 | 1 | 0.110 | 1.65 | 1.30 |
| Cs8–F22 | 2.951 | 1 | 0.109 | 1.65 | 1.30 |
| Cs8–F20 | 2.955 | 1 | 0.108 | 1.65 | 1.30 |
| Cs8–F29 | 2.958 | 1 | 0.107 | 1.66 | 1.30 |
| Cs2–F13 | 3.019 | 1 | 0.100 | 1.69 | 1.33 |
| Cs10–F24 | 3.019 | 1 | 0.100 | 1.69 | 1.33 |
| Cs6–F19 | 3.020 | 1 | 0.099 | 1.69 | 1.33 |
| Cs10–F13 | 3.024 | 1 | 0.098 | 1.69 | 1.33 |
| Cs2–F19 | 3.025 | 1 | 0.098 | 1.69 | 1.33 |
| Cs6–F24 | 3.026 | 1 | 0.098 | 1.69 | 1.33 |
| Cs10–F31 | 3.031 | 1 | 0.097 | 1.70 | 1.33 |
| Cs2–F36 | 3.032 | 1 | 0.097 | 1.70 | 1.33 |
| Cs6–F25 | 3.032 | 1 | 0.097 | 1.70 | 1.33 |
| Cs4–F26 | 3.033 | 1 | 0.097 | 1.70 | 1.33 |
| Cs12–F33 | 3.033 | 1 | 0.097 | 1.70 | 1.33 |
| Cs4–F21 | 3.034 | 1 | 0.097 | 1.70 | 1.33 |
| Cs6–F31 | 3.034 | 1 | 0.096 | 1.70 | 1.33 |
| Cs2–F25 | 3.035 | 1 | 0.096 | 1.70 | 1.34 |
| Cs4–F11 | 3.035 | 1 | 0.096 | 1.70 | 1.34 |
| Cs4–F35 | 3.035 | 1 | 0.096 | 1.70 | 1.34 |
| Cs10–F36 | 3.035 | 1 | 0.096 | 1.70 | 1.34 |
| Cs12–F23 | 3.035 | 1 | 0.096 | 1.70 | 1.34 |
| Cs12–F2 | 3.035 | 1 | 0.096 | 1.70 | 1.34 |
| Cs4–F9 | 3.036 | 1 | 0.096 | 1.70 | 1.34 |
| Cs8–F23 | 3.036 | 1 | 0.096 | 1.70 | 1.34 |
| Cs8–F33 | 3.036 | 1 | 0.096 | 1.70 | 1.34 |
| Cs4–F14 | 3.037 | 1 | 0.096 | 1.70 | 1.34 |
| Cs8–F26 | 3.037 | 1 | 0.096 | 1.70 | 1.34 |
| Cs8–F2 | 3.037 | 1 | 0.096 | 1.70 | 1.34 |
| Cs5–F8 | 3.038 | 1 | 0.094 | 1.70 | 1.34 |
| Cs9–F34 | 3.038 | 1 | 0.094 | 1.70 | 1.34 |
| Cs9–F29 | 3.038 | 1 | 0.095 | 1.70 | 1.34 |
| Cs12–F35 | 3.038 | 1 | 0.096 | 1.70 | 1.34 |
| Cs12–F14 | 3.038 | 1 | 0.096 | 1.70 | 1.34 |
| Cs1–F8 | 3.039 | 1 | 0.094 | 1.70 | 1.34 |
| Cs1–F22 | 3.039 | 1 | 0.094 | 1.70 | 1.34 |
| Cs8–F11 | 3.039 | 1 | 0.095 | 1.70 | 1.34 |
| Cs8–F21 | 3.039 | 1 | 0.096 | 1.70 | 1.34 |
| Cs1–F29 | 3.040 | 1 | 0.094 | 1.70 | 1.34 |
| Cs7–F18 | 3.040 | 1 | 0.094 | 1.70 | 1.34 |
| Cs12–F9 | 3.040 | 1 | 0.095 | 1.70 | 1.34 |
| Cs11–F27 | 3.041 | 1 | 0.094 | 1.70 | 1.34 |
| Cs11–F28 | 3.041 | 1 | 0.094 | 1.70 | 1.34 |
| Cs3–F28 | 3.042 | 1 | 0.093 | 1.70 | 1.34 |
| Cs5–F17 | 3.042 | 1 | 0.094 | 1.70 | 1.34 |
| Cs7–F27 | 3.042 | 1 | 0.094 | 1.70 | 1.34 |
| Cs3–F18 | 3.043 | 1 | 0.093 | 1.70 | 1.34 |
| Cs5–F34 | 3.043 | 1 | 0.093 | 1.70 | 1.34 |
| Cs1–F32 | 3.044 | 1 | 0.093 | 1.70 | 1.34 |
| Cs7–F4 | 3.044 | 1 | 0.094 | 1.70 | 1.34 |
| Cs9–F17 | 3.044 | 1 | 0.093 | 1.70 | 1.34 |
| Cs1–F10 | 3.045 | 1 | 0.093 | 1.71 | 1.34 |
| Cs2–F12 | 3.045 | 1 | 0.095 | 1.71 | 1.34 |
| Cs5–F20 | 3.045 | 1 | 0.093 | 1.71 | 1.34 |
| Cs9–F32 | 3.045 | 1 | 0.093 | 1.71 | 1.34 |
| Cs10–F7 | 3.045 | 1 | 0.095 | 1.71 | 1.34 |
| Cs11–F3 | 3.045 | 1 | 0.093 | 1.71 | 1.34 |
| Cs11–F30 | 3.045 | 1 | 0.093 | 1.71 | 1.34 |
| Cs3–F3 | 3.046 | 1 | 0.093 | 1.71 | 1.34 |
| Cs5–F5 | 3.046 | 1 | 0.093 | 1.71 | 1.34 |
| Cs7–F30 | 3.046 | 1 | 0.093 | 1.71 | 1.34 |
| Cs11–F6 | 3.046 | 1 | 0.093 | 1.71 | 1.34 |
| Cs5–F22 | 3.047 | 1 | 0.093 | 1.71 | 1.34 |
| Cs6–F1 | 3.047 | 1 | 0.095 | 1.71 | 1.34 |
| Cs7–F16 | 3.047 | 1 | 0.092 | 1.71 | 1.34 |
| Cs9–F10 | 3.047 | 1 | 0.093 | 1.71 | 1.34 |
| Cs9–F20 | 3.047 | 1 | 0.092 | 1.71 | 1.34 |
| Cs3–F4 | 3.048 | 1 | 0.093 | 1.71 | 1.34 |
| Cs3–F15 | 3.049 | 1 | 0.092 | 1.71 | 1.34 |
| Cs7–F15 | 3.049 | 1 | 0.092 | 1.71 | 1.34 |
| Cs1–F5 | 3.050 | 1 | 0.092 | 1.71 | 1.34 |
| Cs11–F16 | 3.050 | 1 | 0.092 | 1.71 | 1.34 |
| Cs3–F6 | 3.052 | 1 | 0.092 | 1.71 | 1.34 |
| Cs6–F12 | 3.055 | 1 | 0.093 | 1.71 | 1.34 |
| Cs10–F1 | 3.055 | 1 | 0.093 | 1.71 | 1.34 |
| Cs2–F7 | 3.056 | 1 | 0.093 | 1.71 | 1.34 |
| Cs8–F24 | 3.077 | 1 | 0.088 | 1.72 | 1.35 |
| Cs8–F13 | 3.077 | 1 | 0.088 | 1.72 | 1.35 |
| Cs8–F19 | 3.078 | 1 | 0.088 | 1.72 | 1.35 |
| Cs6–F23 | 3.087 | 1 | 0.087 | 1.73 | 1.36 |
| Cs10–F33 | 3.087 | 1 | 0.087 | 1.73 | 1.36 |
| Cs2–F2 | 3.088 | 1 | 0.087 | 1.73 | 1.36 |
| Cs6–F21 | 3.091 | 1 | 0.087 | 1.73 | 1.36 |
| Cs10–F26 | 3.092 | 1 | 0.086 | 1.73 | 1.36 |
| Cs11–F34 | 3.092 | 1 | 0.082 | 1.73 | 1.36 |
| Cs2–F11 | 3.093 | 1 | 0.086 | 1.73 | 1.36 |
| Cs7–F29 | 3.093 | 1 | 0.082 | 1.73 | 1.36 |
| Cs3–F8 | 3.094 | 1 | 0.082 | 1.73 | 1.36 |
| Cs5–F18 | 3.094 | 1 | 0.082 | 1.73 | 1.36 |
| Cs1–F27 | 3.095 | 1 | 0.082 | 1.73 | 1.36 |
| Cs4–F7 | 3.096 | 1 | 0.086 | 1.73 | 1.36 |
| Cs4–F1 | 3.096 | 1 | 0.086 | 1.73 | 1.36 |
| Cs4–F12 | 3.096 | 1 | 0.086 | 1.73 | 1.36 |
| Cs9–F28 | 3.096 | 1 | 0.082 | 1.73 | 1.36 |
| Cs6–F14 | 3.098 | 1 | 0.085 | 1.73 | 1.36 |
| Cs11–F32 | 3.099 | 1 | 0.081 | 1.74 | 1.36 |
| Cs2–F9 | 3.100 | 1 | 0.085 | 1.74 | 1.36 |
| Cs7–F22 | 3.100 | 1 | 0.081 | 1.74 | 1.36 |
| Cs7–F20 | 3.100 | 1 | 0.081 | 1.74 | 1.36 |
| Cs10–F35 | 3.101 | 1 | 0.085 | 1.74 | 1.36 |
| Cs11–F5 | 3.101 | 1 | 0.081 | 1.74 | 1.36 |
| Cs3–F10 | 3.102 | 1 | 0.081 | 1.74 | 1.36 |
| Cs3–F17 | 3.103 | 1 | 0.081 | 1.74 | 1.37 |
| Cs12–F36 | 3.103 | 1 | 0.085 | 1.74 | 1.37 |
| Cs12–F25 | 3.104 | 1 | 0.084 | 1.74 | 1.37 |
| Cs12–F31 | 3.104 | 1 | 0.084 | 1.74 | 1.37 |
| Cs5–F16 | 3.120 | 1 | 0.077 | 1.75 | 1.37 |
| Cs9–F15 | 3.120 | 1 | 0.077 | 1.75 | 1.37 |
| Cs1–F6 | 3.122 | 1 | 0.077 | 1.75 | 1.37 |
| Cs1–F4 | 3.137 | 1 | 0.075 | 1.76 | 1.38 |
| Cs9–F30 | 3.137 | 1 | 0.075 | 1.76 | 1.38 |
| Cs5–F3 | 3.140 | 1 | 0.075 | 1.76 | 1.38 |
| Cs3–F31 | 3.165 | 1 | 0.073 | 1.77 | 1.39 |
| Cs11–F36 | 3.167 | 1 | 0.072 | 1.77 | 1.39 |
| Cs7–F25 | 3.168 | 1 | 0.072 | 1.77 | 1.39 |
| Cs9–F33 | 3.174 | 1 | 0.071 | 1.78 | 1.40 |
| Cs1–F23 | 3.177 | 1 | 0.071 | 1.78 | 1.40 |
| Cs3–F13 | 3.177 | 1 | 0.071 | 1.78 | 1.40 |
| Cs1–F26 | 3.178 | 1 | 0.071 | 1.78 | 1.40 |
| Cs11–F19 | 3.178 | 1 | 0.071 | 1.78 | 1.40 |
| Cs5–F2 | 3.179 | 1 | 0.071 | 1.78 | 1.40 |
| Cs5–F35 | 3.179 | 1 | 0.071 | 1.78 | 1.40 |
| Cs7–F24 | 3.181 | 1 | 0.071 | 1.78 | 1.40 |
| Cs5–F21 | 3.183 | 1 | 0.070 | 1.78 | 1.40 |
| Cs9–F11 | 3.183 | 1 | 0.070 | 1.78 | 1.40 |
| Cs1–F9 | 3.185 | 1 | 0.070 | 1.78 | 1.40 |
| Cs9–F14 | 3.185 | 1 | 0.070 | 1.78 | 1.40 |
| Cs3–F12 | 3.191 | 1 | 0.070 | 1.79 | 1.40 |
| Cs11–F1 | 3.191 | 1 | 0.070 | 1.79 | 1.40 |
| Cs7–F7 | 3.194 | 1 | 0.069 | 1.79 | 1.41 |
| Cs8–Ni2 | 3.539 | 1 | 0.052 | 1.91 | 1.63 |
| Cs6–Ni2 | 3.558 | 1 | 0.053 | 1.92 | 1.64 |
| Cs2–Ni2 | 3.560 | 1 | 0.053 | 1.92 | 1.64 |
| Cs10–Ni2 | 3.560 | 1 | 0.053 | 1.92 | 1.64 |
| Cs2–Zn1 | 3.502 | 1 | 0.052 | 1.93 | 1.58 |
| Cs6–Zn2 | 3.503 | 1 | 0.052 | 1.93 | 1.58 |
| Cs10–Zn4 | 3.509 | 1 | 0.051 | 1.93 | 1.58 |
| Cs12–Zn3 | 3.510 | 1 | 0.051 | 1.93 | 1.58 |
| Cs12–Zn2 | 3.557 | 1 | 0.050 | 1.92 | 1.64 |
| Cs12–Zn4 | 3.559 | 1 | 0.050 | 1.92 | 1.64 |
| Cs12–Zn1 | 3.559 | 1 | 0.050 | 1.92 | 1.64 |
| Cs2–Zn3 | 3.562 | 1 | 0.050 | 1.92 | 1.64 |
| Cs6–Zn3 | 3.562 | 1 | 0.050 | 1.92 | 1.64 |
| Cs10–Zn3 | 3.562 | 1 | 0.050 | 1.92 | 1.64 |
| Cs8–Zn1 | 3.564 | 1 | 0.049 | 1.92 | 1.64 |
| Cs8–Zn2 | 3.564 | 1 | 0.050 | 1.92 | 1.64 |
| Cs4–Zn1 | 3.565 | 1 | 0.050 | 1.93 | 1.64 |
| Cs4–Zn4 | 3.565 | 1 | 0.050 | 1.93 | 1.64 |
| Cs8–Zn4 | 3.565 | 1 | 0.049 | 1.93 | 1.64 |
| Cs4–Zn2 | 3.566 | 1 | 0.050 | 1.93 | 1.64 |
| Cs4–Mg1 | 3.548 | 1 | 0.037 | 2.09 | 1.45 |
| Cs1–Cs7 | 4.083 | 1 | 0.027 | 2.04 | 2.04 |
| Cs3–Cs5 | 4.085 | 1 | 0.027 | 2.04 | 2.04 |
| Cs11–Cs9 | 4.086 | 1 | 0.027 | 2.04 | 2.04 |
| Cs7–Cs9 | 4.090 | 1 | 0.027 | 2.04 | 2.04 |
| Cs1–Cs3 | 4.092 | 1 | 0.027 | 2.05 | 2.05 |
| Cs5–Cs7 | 4.094 | 1 | 0.026 | 2.05 | 2.05 |
| Cs11–Cs5 | 4.095 | 1 | 0.026 | 2.05 | 2.05 |
| Cs3–Cs9 | 4.097 | 1 | 0.026 | 2.05 | 2.05 |
| Cs1–Cs11 | 4.099 | 1 | 0.026 | 2.05 | 2.05 |

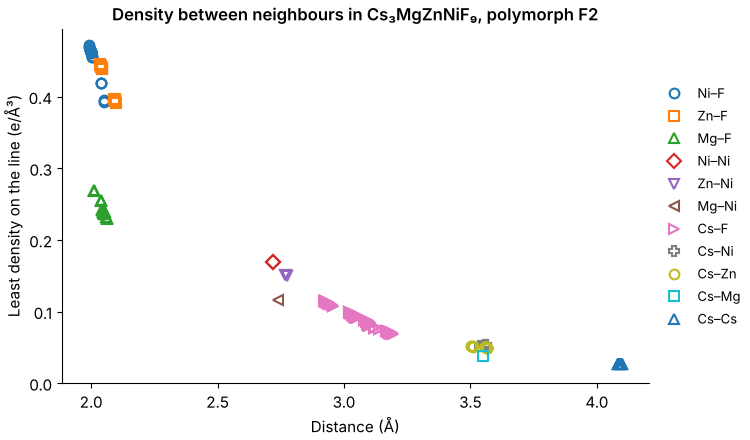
The least electron density on the straight line between each pair of neighbours, against their distance.

This is the density in e/Å³ along the densest contact of each pair of elements, against the share of the way from the first atom to the second.

| Share | Ni–F, 1.99 Å | Zn–F, 2.04 Å | Mg–F, 2.01 Å | Ni–Ni, 2.72 Å | Zn–Ni, 2.77 Å | Mg–Ni, 2.74 Å | Cs–F, 2.92 Å | Cs–Ni, 3.56 Å | Cs–Zn, 3.50 Å | Cs–Mg, 3.55 Å | Cs–Cs, 4.08 Å |
| --- | --- | --- | --- | --- | --- | --- | --- | --- | --- | --- | --- |
| 0.15 | 29.8 | 40.2 | 17.7 | 18.1 | 16.6 | 6.84 | 19.5 | 8.06 | 8.7 | 8.17 | 4.18 |
| 0.20 | 15.7 | 18 | 7.39 | 6.16 | 4.88 | 1.95 | 5.2 | 2.29 | 2.43 | 2.32 | 1.51 |
| 0.25 | 6.99 | 7.29 | 2.95 | 2.15 | 1.58 | 0.587 | 2.1 | 1.18 | 1.24 | 1.19 | 0.764 |
| 0.30 | 3.02 | 3.03 | 1.2 | 0.863 | 0.623 | 0.222 | 1.22 | 0.643 | 0.691 | 0.658 | 0.361 |
| 0.35 | 1.38 | 1.38 | 0.536 | 0.415 | 0.313 | 0.131 | 0.75 | 0.33 | 0.364 | 0.342 | 0.161 |
| 0.40 | 0.735 | 0.736 | 0.31 | 0.248 | 0.2 | 0.116 | 0.441 | 0.167 | 0.187 | 0.173 | 0.0716 |
| 0.45 | 0.505 | 0.495 | 0.271 | 0.186 | 0.158 | 0.122 | 0.255 | 0.0887 | 0.0992 | 0.09 | 0.0361 |
| 0.50 | 0.479 | 0.446 | 0.331 | 0.169 | 0.152 | 0.139 | 0.155 | 0.0581 | 0.0614 | 0.0533 | 0.0269 |
| 0.55 | 0.584 | 0.523 | 0.478 | 0.184 | 0.171 | 0.172 | 0.117 | 0.0535 | 0.0518 | 0.0398 | 0.0361 |
| 0.60 | 0.839 | 0.741 | 0.747 | 0.245 | 0.23 | 0.239 | 0.132 | 0.0685 | 0.0623 | 0.0377 | 0.0716 |
| 0.65 | 1.32 | 1.18 | 1.23 | 0.414 | 0.383 | 0.403 | 0.218 | 0.111 | 0.0976 | 0.0424 | 0.161 |
| 0.70 | 2.16 | 1.96 | 2.06 | 0.863 | 0.79 | 0.832 | 0.431 | 0.217 | 0.193 | 0.0574 | 0.361 |
| 0.75 | 3.61 | 3.32 | 3.49 | 2.16 | 1.98 | 2.08 | 0.948 | 0.539 | 0.47 | 0.123 | 0.764 |
| 0.80 | 5.99 | 5.62 | 5.87 | 6.18 | 5.71 | 5.98 | 2.16 | 1.71 | 1.49 | 0.46 | 1.51 |
| 0.85 | 9.42 | 9 | 9.31 | 18.1 | 17.1 | 17.7 | 4.86 | 6.66 | 6.26 | 2.25 | 4.18 |

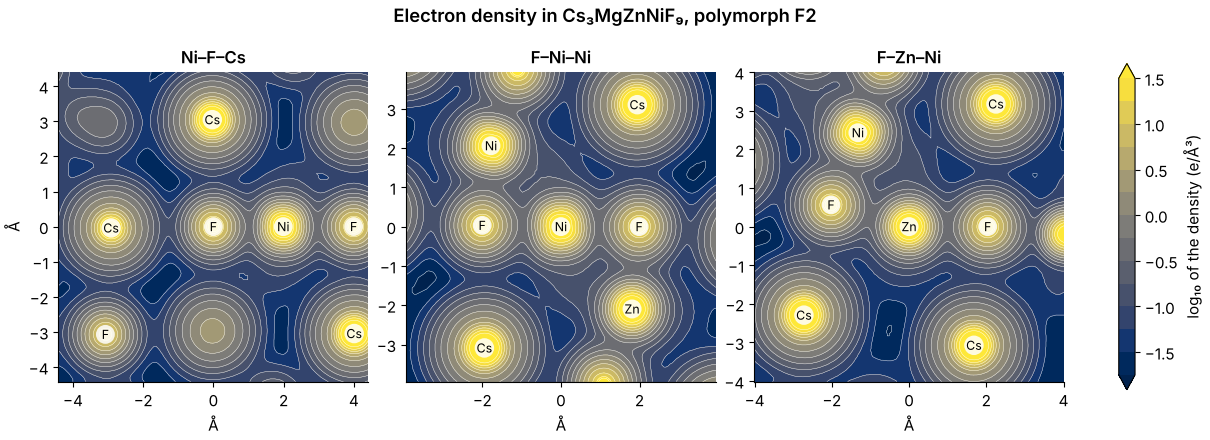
The density of all electrons in planes through Ni–F–Cs, F–Ni–Ni and F–Zn–Ni, with contours a quarter of a decade apart. Atoms within 0.35 Å of a plane are labelled.

The electron localisation function, ELF, is near 1 where electrons pair, 0.5 in a uniform gas, and near 0 between closed shells. It was found from the smooth valence orbitals, as the mean of the two spins', on a grid of 64×64×64 points, so it is only qualitative near a nucleus, and means nothing inside the cores. These are its values along the same lines.

| Share | Ni–F | Zn–F | Mg–F | Ni–Ni | Zn–Ni | Mg–Ni | Cs–F | Cs–Ni | Cs–Zn | Cs–Mg | Cs–Cs |
| --- | --- | --- | --- | --- | --- | --- | --- | --- | --- | --- | --- |
| 0.25 | 0.39 | 0.04 | 0.03 | 0.42 | 0.12 | 0.01 | 0.89 | 0.91 | 0.91 | 0.91 | 0.90 |
| 0.30 | 0.25 | 0.09 | 0.10 | 0.29 | 0.14 | 0.02 | 0.90 | 0.88 | 0.89 | 0.88 | 0.84 |
| 0.35 | 0.15 | 0.13 | 0.22 | 0.16 | 0.10 | 0.03 | 0.88 | 0.78 | 0.81 | 0.80 | 0.68 |
| 0.40 | 0.09 | 0.13 | 0.37 | 0.09 | 0.07 | 0.04 | 0.81 | 0.47 | 0.59 | 0.57 | 0.27 |
| 0.45 | 0.06 | 0.10 | 0.51 | 0.07 | 0.06 | 0.05 | 0.55 | 0.12 | 0.20 | 0.20 | 0.03 |
| 0.50 | 0.12 | 0.12 | 0.62 | 0.06 | 0.06 | 0.06 | 0.17 | 0.03 | 0.04 | 0.04 | 0.01 |
| 0.55 | 0.34 | 0.27 | 0.70 | 0.07 | 0.07 | 0.07 | 0.04 | 0.02 | 0.02 | 0.02 | 0.03 |
| 0.60 | 0.60 | 0.55 | 0.77 | 0.09 | 0.09 | 0.10 | 0.06 | 0.04 | 0.04 | 0.02 | 0.27 |
| 0.65 | 0.77 | 0.74 | 0.81 | 0.16 | 0.15 | 0.16 | 0.25 | 0.07 | 0.06 | 0.02 | 0.68 |
| 0.70 | 0.82 | 0.81 | 0.83 | 0.29 | 0.28 | 0.29 | 0.58 | 0.14 | 0.10 | 0.02 | 0.84 |
| 0.75 | 0.82 | 0.81 | 0.83 | 0.42 | 0.41 | 0.42 | 0.77 | 0.27 | 0.15 | 0.01 | 0.90 |

| Pair | Mean ELF where the density is least |
| --- | --- |
| Ni–F | 0.08 |
| Zn–F | 0.10 |
| Mg–F | 0.46 |
| Ni–Ni | 0.06 |
| Zn–Ni | 0.06 |
| Mg–Ni | 0.04 |
| Cs–F | 0.03 |
| Cs–Ni | 0.02 |
| Cs–Zn | 0.02 |
| Cs–Mg | 0.02 |
| Cs–Cs | 0.01 |

Only the outer shell of Mg counts in this ELF, which raises it beside that element even where a bond is ionic. A high value there doesn't show covalent bonding.

Its maxima above 0.6 that lie over 0.45 Å from every nucleus mark bonding pairs, lone pairs, or the closed outer shell of an anion or a cation. One this close to a heavy atom can lie inside its core. In a void with almost no density the function is unreliable. Those over 0.5 Å beyond the nearest atom's covalent radius aren't listed. This is the highest beside each site.

| Nearest site | ELF | Fractional position | Distance (Å) | Next nearest | Its distance (Å) |
| --- | --- | --- | --- | --- | --- |
| Cs3 | 0.91 | 0.625 0.703 0.672 | 0.91 | F28 | 2.32 |
| Cs11 | 0.91 | 0.578 0.141 0.078 | 0.89 | F27 | 2.45 |
| Cs7 | 0.91 | 0.562 0.406 0.328 | 0.90 | F27 | 2.50 |
| Cs5 | 0.91 | 0.422 0.781 0.078 | 0.88 | F20 | 2.45 |
| Cs9 | 0.91 | 0.391 0.625 0.656 | 0.89 | F10 | 2.31 |
| Cs1 | 0.91 | 0.422 0.266 0.344 | 0.89 | F29 | 2.39 |
| Cs6 | 0.91 | 0.812 0.656 0.078 | 0.89 | F16 | 2.41 |
| Cs10 | 0.91 | 0.812 0.391 0.594 | 0.89 | F30 | 2.41 |
| Cs2 | 0.91 | 0.812 0.984 0.406 | 0.90 | F6 | 2.43 |
| Cs12 | 0.91 | 0.188 0.344 0.922 | 0.90 | F34 | 2.43 |
| Cs4 | 0.91 | 0.188 0.016 0.594 | 0.89 | F8 | 2.42 |
| Cs8 | 0.91 | 0.172 0.531 0.328 | 0.89 | F23 | 2.37 |
| F16 | 0.85 | 0.641 0.844 0.141 | 0.57 | Ni2 | 2.23 |
| F6 | 0.85 | 0.641 0.984 0.281 | 0.56 | Ni2 | 2.30 |
| F15 | 0.85 | 0.641 0.594 0.469 | 0.56 | Ni2 | 2.24 |
| F5 | 0.85 | 0.359 0.016 0.141 | 0.55 | Ni1 | 2.25 |
| F34 | 0.85 | 0.359 0.156 0.859 | 0.57 | Ni4 | 2.27 |
| F20 | 0.85 | 0.359 0.734 0.281 | 0.54 | Ni1 | 2.29 |
| F29 | 0.85 | 0.359 0.359 0.469 | 0.55 | Ni4 | 2.31 |
| F8 | 0.85 | 0.359 0.078 0.609 | 0.56 | Ni4 | 2.25 |
| F10 | 0.85 | 0.359 0.828 0.531 | 0.57 | Ni1 | 2.32 |
| F32 | 0.85 | 0.359 0.344 0.047 | 0.57 | Ni3 | 2.35 |
| F18 | 0.85 | 0.625 0.656 0.953 | 0.54 | Ni3 | 2.25 |
| F27 | 0.85 | 0.641 0.250 0.156 | 0.56 | Ni3 | 2.37 |
| F22 | 0.85 | 0.375 0.594 0.141 | 0.55 | Ni3 | 2.19 |
| F28 | 0.85 | 0.625 0.516 0.812 | 0.55 | Ni3 | 2.13 |
| F17 | 0.85 | 0.375 0.672 0.812 | 0.54 | Ni3 | 2.12 |
| F4 | 0.85 | 0.625 0.172 0.469 | 0.56 | Ni4 | 2.23 |
| F3 | 0.85 | 0.625 0.922 0.828 | 0.58 | Ni4 | 2.30 |
| F30 | 0.85 | 0.625 0.328 0.625 | 0.58 | Ni4 | 2.30 |
| F35 | 0.84 | 0.125 0.141 0.875 | 0.55 | Mg2 | 2.10 |
| F9 | 0.84 | 0.125 0.109 0.391 | 0.55 | Mg4 | 2.08 |
| F23 | 0.84 | 0.109 0.484 0.203 | 0.54 | Mg4 | 2.07 |
| F21 | 0.84 | 0.141 0.781 0.047 | 0.53 | Mg2 | 2.12 |
| F19 | 0.84 | 0.891 0.906 0.188 | 0.55 | Mg2 | 2.05 |
| F2 | 0.84 | 0.156 0.984 0.125 | 0.56 | Zn1 | 2.08 |
| F25 | 0.84 | 0.844 0.422 0.172 | 0.55 | Zn3 | 2.12 |
| F33 | 0.84 | 0.156 0.453 0.703 | 0.56 | Zn4 | 2.11 |
| F36 | 0.84 | 0.844 0.172 0.031 | 0.56 | Mg2 | 2.11 |
| F14 | 0.84 | 0.156 0.578 0.828 | 0.56 | Zn2 | 2.09 |
| F11 | 0.84 | 0.156 0.734 0.516 | 0.57 | Mg3 | 2.11 |
| F31 | 0.84 | 0.844 0.594 0.828 | 0.54 | Zn3 | 2.11 |
| F26 | 0.84 | 0.156 0.250 0.484 | 0.56 | Mg4 | 2.11 |
| F24 | 0.84 | 0.844 0.547 0.297 | 0.54 | Ni2 | 2.11 |
| F13 | 0.84 | 0.875 0.766 0.484 | 0.53 | Mg3 | 2.06 |
| F7 | 0.84 | 0.859 0.188 0.469 | 0.56 | Mg1 | 1.99 |
| F12 | 0.84 | 0.844 0.844 0.703 | 0.56 | Mg1 | 2.10 |
| F1 | 0.84 | 0.844 0.094 0.828 | 0.57 | Mg1 | 2.05 |

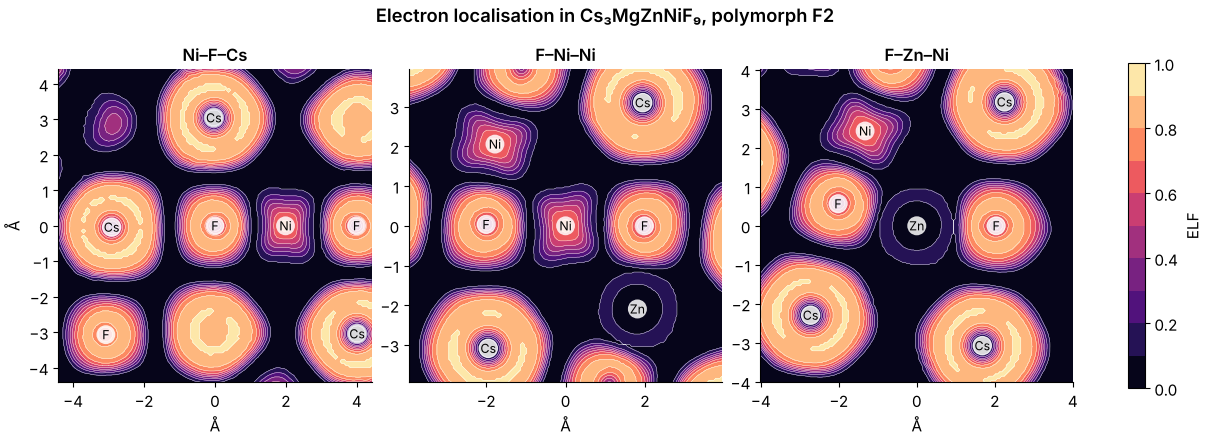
The electron localisation function of the valence electrons in planes through Ni–F–Cs, F–Ni–Ni and F–Zn–Ni. Atoms within 0.35 Å of a plane are labelled, and values inside their cores mean nothing. Any specks or ragged edges where the density is low are numerical noise.

VASP averages an electron's electrostatic energy in the smooth density over a small sphere round each nucleus. Between atoms of one element, a lower energy tends to bind the core electrons more tightly. It isn't a core level, which also feels exchange and correlation, and the true shape of the atom's own shells inside its sphere. So calculated core levels can split by more or less. These are VASP's values in eV, with the atoms in order of atomic number.

```
 average (electrostatic) potential at core
       1-118.6959       2-118.8495       3-118.7050       4-118.7072       5-118.8527
       6-118.9572       7-118.6968       8-118.8249       9-118.8656      10-118.8455
      11-118.8859      12-118.6943      13-118.7659      14-118.8564      15-118.9572
      16-118.9620      17-118.8113      18-118.8261      19-118.7659      20-118.8466
      21-118.8715      22-118.8120      23-118.8404      24-118.7675      25-118.8788
      26-118.8748      27-118.8276      28-118.8267      29-118.8242      30-118.7071
      31-118.8837      32-118.8215      33-118.8390      34-118.8310      35-118.8579
      36-118.8814      37 -40.1230      38 -40.3950      39 -40.3964      40 -40.3940
      41 -90.4683      42 -90.8539      43 -90.3807      44 -90.4083      45 -69.7337
      46 -69.7096      47 -69.7336      48 -69.7197      49 -73.9454      50 -73.6654
      51 -73.9444      52 -73.6571      53 -73.9457      54 -73.6638      55 -73.9387
      56 -73.6495      57 -73.9452      58 -73.6629      59 -73.9373      60 -73.6946
```

| Site | Energy at the core (eV) | Below the element's mean (eV) | Madelung potential of the Bader charges (V) | Of the nominal charges (V) |
| --- | --- | --- | --- | --- |
| Cs1 | -73.945 | +0.14 | -8.00 | -8.95 |
| Cs2 | -73.665 | -0.14 | -8.08 | -9.13 |
| Cs3 | -73.944 | +0.14 | -7.97 | -8.96 |
| Cs4 | -73.657 | -0.15 | -8.11 | -9.19 |
| Cs5 | -73.946 | +0.14 | -8.00 | -8.95 |
| Cs6 | -73.664 | -0.14 | -8.09 | -9.13 |
| Cs7 | -73.939 | +0.13 | -7.97 | -8.96 |
| Cs8 | -73.650 | -0.15 | -8.15 | -9.13 |
| Cs9 | -73.945 | +0.14 | -8.00 | -8.95 |
| Cs10 | -73.663 | -0.14 | -8.09 | -9.13 |
| Cs11 | -73.937 | +0.13 | -7.98 | -8.96 |
| Cs12 | -73.695 | -0.11 | -8.09 | -9.07 |
| Mg1 | -40.123 | -0.20 | -18.40 | -21.45 |
| Mg2 | -40.395 | +0.07 | -18.83 | -22.11 |
| Mg3 | -40.396 | +0.07 | -18.83 | -22.10 |
| Mg4 | -40.394 | +0.07 | -18.83 | -22.11 |
| Zn1 | -69.734 | +0.01 | -16.10 | -20.71 |
| Zn2 | -69.710 | -0.01 | -16.14 | -20.74 |
| Zn3 | -69.734 | +0.01 | -16.10 | -20.69 |
| Zn4 | -69.720 | 0.00 | -16.13 | -20.72 |
| Ni1 | -90.468 | -0.06 | -15.90 | -20.80 |
| Ni2 | -90.854 | +0.33 | -16.33 | -21.01 |
| Ni3 | -90.381 | -0.15 | -16.04 | -20.93 |
| Ni4 | -90.408 | -0.12 | -15.95 | -20.88 |
| F1 | -118.696 | -0.13 | +10.08 | +11.22 |
| F2 | -118.850 | +0.02 | +9.33 | +11.28 |
| F3 | -118.705 | -0.12 | +9.36 | +11.44 |
| F4 | -118.707 | -0.12 | +9.36 | +11.45 |
| F5 | -118.853 | +0.03 | +8.70 | +11.45 |
| F6 | -118.957 | +0.13 | +8.76 | +11.59 |
| F7 | -118.697 | -0.13 | +10.08 | +11.22 |
| F8 | -118.825 | 0.00 | +8.68 | +11.43 |
| F9 | -118.866 | +0.04 | +9.35 | +11.30 |
| F10 | -118.846 | +0.02 | +8.70 | +11.44 |
| F11 | -118.886 | +0.06 | +9.39 | +11.35 |
| F12 | -118.694 | -0.13 | +10.08 | +11.21 |
| F13 | -118.766 | -0.06 | +9.32 | +11.22 |
| F14 | -118.856 | +0.03 | +9.35 | +11.29 |
| F15 | -118.957 | +0.13 | +8.76 | +11.59 |
| F16 | -118.962 | +0.14 | +8.77 | +11.60 |
| F17 | -118.811 | -0.01 | +8.66 | +11.39 |
| F18 | -118.826 | 0.00 | +8.69 | +11.43 |
| F19 | -118.766 | -0.06 | +9.32 | +11.22 |
| F20 | -118.847 | +0.02 | +8.70 | +11.45 |
| F21 | -118.871 | +0.05 | +9.37 | +11.32 |
| F22 | -118.812 | -0.01 | +8.64 | +11.39 |
| F23 | -118.840 | +0.01 | +9.32 | +11.27 |
| F24 | -118.767 | -0.06 | +9.31 | +11.23 |
| F25 | -118.879 | +0.05 | +9.40 | +11.35 |
| F26 | -118.875 | +0.05 | +9.38 | +11.33 |
| F27 | -118.828 | 0.00 | +8.68 | +11.43 |
| F28 | -118.827 | 0.00 | +8.68 | +11.43 |
| F29 | -118.824 | 0.00 | +8.66 | +11.43 |
| F30 | -118.707 | -0.12 | +9.37 | +11.45 |
| F31 | -118.884 | +0.06 | +9.41 | +11.36 |
| F32 | -118.822 | 0.00 | +8.66 | +11.41 |
| F33 | -118.839 | +0.01 | +9.31 | +11.26 |
| F34 | -118.831 | +0.01 | +8.67 | +11.44 |
| F35 | -118.858 | +0.03 | +9.35 | +11.29 |
| F36 | -118.881 | +0.06 | +9.40 | +11.36 |

The Madelung potentials are Ewald sums over point charges at the other nuclei. A higher one binds electrons more tightly, but it leaves out the atom's own charge and the shapes of its neighbours, so it need not follow small shifts. Their energy, E = ½ Σ qV, is -5.65 eV per atom with the Bader charges and -8.55 with the nominal ones.

## Thermal expansion and heat capacity of polymorph F2

The phonons here are calculated in the learned interatomic potential that was used for the structure search.

A harmonic crystal doesn't expand. A real one does because its frequencies change with strain, so that straining it can lower the phonons' free energy at the cost of some elastic energy. Two routes are taken. The first expands to first order about the static structure, which gives every direction. The second finds the least of the free energy over several volumes, which also gives the bulk modulus against temperature, but it keeps the static shape of the cell at each volume. Neither includes the change of frequency that the phonons' own amplitudes bring.

Polymorph F2 is an ensemble of orderings. The values are for ordering F2-1 (P1, 60 atoms) and ordering F2-55 (P1, 60 atoms), which stand for 92% and 8% of its weight at 300 K, each for itself and for any uncalculated orderings that are assigned to it. Its values are their averages with those weights, scaled to add up to one, at every temperature, and a spread is their weighted standard deviation. Each is a periodic ordering, so disorder within a crystal isn't included.

### Ordering F2-1

The ordering (P1, 60 atoms) was taken from DFT and relaxed again in the learned potential, since phonons need a structure at rest in the forces that are used. Its volume went from 15.448 to 15.437 Å³ per atom, a change of −0.1%, and the furthest that an atom moved within the cell was 0.014 Å. The conventional cell is then a = 10.366, b = 10.468 and c = 10.468 Å, with α = 120.0°, β = 99.7° and γ = 99.7°.

The force constants come from moving each of the 60 atoms of the primitive cell by ±0.02 Å along three axes, in a supercell of 360 atoms whose shortest repeat is 18.1 Å. On a mesh of 6×6×6 wave vectors, which avoids Γ, the frequencies reach 14.30 THz and average 6.76 THz. The lowest is 0.27 THz, so none is imaginary.

The mesh's modes are spread as follows, per atom of the crystal. Each mode is divided among the elements by their shares of its kinetic energy.

| Frequency (THz) | All | F | Mg | Ni | Zn | Cs |
| --- | --- | --- | --- | --- | --- | --- |
| 0.00 to 0.48 | 0.0011 | 0.0003 | 0.0000 | 0.0001 | 0.0001 | 0.0006 |
| 0.48 to 0.95 | 0.0074 | 0.0016 | 0.0002 | 0.0006 | 0.0006 | 0.0043 |
| 0.95 to 1.43 | 0.0252 | 0.0047 | 0.0005 | 0.0019 | 0.0018 | 0.0162 |
| 1.43 to 1.91 | 0.0998 | 0.0099 | 0.0010 | 0.0049 | 0.0040 | 0.0801 |
| 1.91 to 2.38 | 0.2091 | 0.0124 | 0.0012 | 0.0053 | 0.0062 | 0.1840 |
| 2.38 to 2.86 | 0.2403 | 0.0094 | 0.0011 | 0.0047 | 0.0068 | 0.2184 |
| 2.86 to 3.34 | 0.0600 | 0.0124 | 0.0015 | 0.0067 | 0.0082 | 0.0312 |
| 3.34 to 3.81 | 0.1255 | 0.0436 | 0.0033 | 0.0217 | 0.0237 | 0.0332 |
| 3.81 to 4.29 | 0.1537 | 0.0781 | 0.0030 | 0.0252 | 0.0288 | 0.0185 |
| 4.29 to 4.77 | 0.1012 | 0.0732 | 0.0051 | 0.0071 | 0.0123 | 0.0034 |
| 4.77 to 5.25 | 0.1491 | 0.1194 | 0.0057 | 0.0072 | 0.0142 | 0.0025 |
| 5.25 to 5.72 | 0.1258 | 0.1062 | 0.0033 | 0.0046 | 0.0103 | 0.0014 |
| 5.72 to 6.20 | 0.1414 | 0.1149 | 0.0053 | 0.0044 | 0.0153 | 0.0014 |
| 6.20 to 6.68 | 0.1364 | 0.1105 | 0.0040 | 0.0044 | 0.0164 | 0.0011 |
| 6.68 to 7.15 | 0.1145 | 0.0983 | 0.0037 | 0.0065 | 0.0055 | 0.0006 |
| 7.15 to 7.63 | 0.1321 | 0.1099 | 0.0050 | 0.0064 | 0.0103 | 0.0005 |
| 7.63 to 8.11 | 0.1625 | 0.1343 | 0.0088 | 0.0125 | 0.0066 | 0.0004 |
| 8.11 to 8.58 | 0.1022 | 0.0819 | 0.0107 | 0.0075 | 0.0019 | 0.0003 |
| 8.58 to 9.06 | 0.0481 | 0.0349 | 0.0079 | 0.0028 | 0.0023 | 0.0002 |
| 9.06 to 9.54 | 0.0892 | 0.0610 | 0.0187 | 0.0048 | 0.0045 | 0.0002 |
| 9.54 to 10.01 | 0.1392 | 0.0831 | 0.0429 | 0.0067 | 0.0061 | 0.0004 |
| 10.01 to 10.49 | 0.1423 | 0.1114 | 0.0215 | 0.0041 | 0.0050 | 0.0002 |
| 10.49 to 10.97 | 0.0915 | 0.0765 | 0.0072 | 0.0047 | 0.0030 | 0.0001 |
| 10.97 to 11.44 | 0.0394 | 0.0279 | 0.0078 | 0.0024 | 0.0011 | 0.0001 |
| 11.44 to 11.92 | 0.0151 | 0.0108 | 0.0032 | 0.0007 | 0.0004 | 0.0000 |
| 11.92 to 12.40 | 0.0952 | 0.0707 | 0.0072 | 0.0159 | 0.0012 | 0.0001 |
| 12.40 to 12.87 | 0.0477 | 0.0377 | 0.0043 | 0.0049 | 0.0007 | 0.0001 |
| 12.87 to 13.35 | 0.0631 | 0.0508 | 0.0072 | 0.0040 | 0.0010 | 0.0001 |
| 13.35 to 13.83 | 0.0707 | 0.0543 | 0.0055 | 0.0095 | 0.0012 | 0.0001 |
| 13.83 to 14.31 | 0.0713 | 0.0599 | 0.0032 | 0.0078 | 0.0003 | 0.0001 |

#### Heat capacity and entropy

With x = hν/kT, a mode adds k·x²eˣ/(eˣ − 1)² to the heat capacity, k[x/(eˣ − 1) − ln(1 − e⁻ˣ)] to the entropy, and hν/2 + kT ln(1 − e⁻ˣ) to the free energy. These are averaged over the mesh, and given per atom. The mean square frequency is 58.24 THz², which corresponds to a Debye temperature of (h/k)·√(5⟨ν²⟩/3) = 473 K.

| T (K) | Free energy (meV) | Energy (meV) | Entropy (k) | Cv (k) | Cv (J/(g K)) |
| --- | --- | --- | --- | --- | --- |
| 0 | 41.95 | 41.95 | 0.0000 | 0.0000 | 0.0000 |
| 30 | 41.88 | 42.15 | 0.1047 | 0.2770 | 0.0481 |
| 40 | 41.74 | 42.47 | 0.2103 | 0.4669 | 0.0811 |
| 50 | 41.51 | 42.95 | 0.3350 | 0.6568 | 0.1141 |
| 75 | 40.42 | 44.86 | 0.6877 | 1.1051 | 0.1919 |
| 100 | 38.53 | 47.67 | 1.0600 | 1.4892 | 0.2586 |
| 125 | 35.85 | 51.22 | 1.4268 | 1.7973 | 0.3122 |
| 150 | 32.40 | 55.36 | 1.7766 | 2.0362 | 0.3536 |
| 200 | 23.35 | 64.89 | 2.4107 | 2.3591 | 0.4097 |
| 250 | 11.75 | 75.51 | 2.9596 | 2.5519 | 0.4432 |
| 300 | −2.05 | 86.78 | 3.4363 | 2.6723 | 0.4641 |
| 350 | −17.78 | 98.48 | 3.8546 | 2.7513 | 0.4779 |
| 400 | −35.20 | 110.45 | 4.2257 | 2.8054 | 0.4873 |
| 450 | −54.14 | 122.63 | 4.5585 | 2.8439 | 0.4939 |
| 500 | −74.44 | 134.95 | 4.8597 | 2.8722 | 0.4988 |
| 600 | −118.65 | 159.87 | 5.3870 | 2.9099 | 0.5054 |
| 700 | −167.06 | 185.06 | 5.8374 | 2.9332 | 0.5094 |
| 800 | −219.09 | 210.41 | 6.2302 | 2.9486 | 0.5121 |
| 900 | −274.31 | 235.86 | 6.5781 | 2.9592 | 0.5140 |
| 1000 | −332.36 | 261.40 | 6.8903 | 2.9669 | 0.5153 |

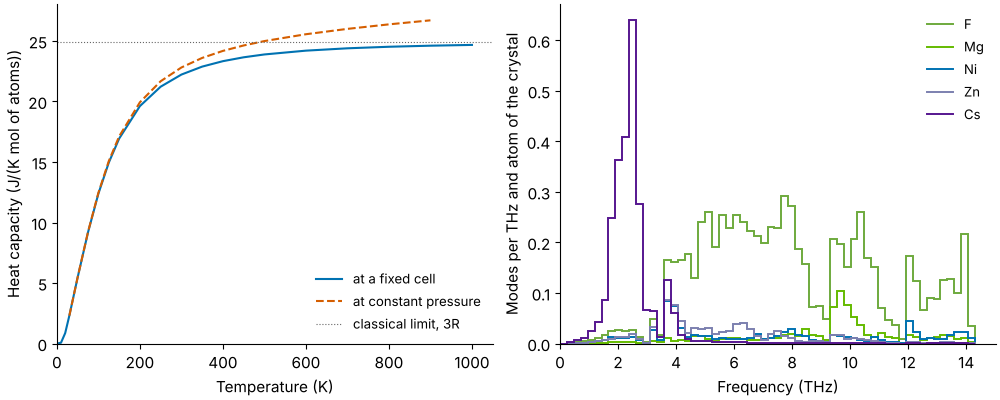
The lattice's heat capacity in ordering F2-1 (left), and the density of the phonons from which it comes, divided among the elements by their shares of each mode's kinetic energy (right). The curve at constant pressure ends before the strain from warming passes 1.7% in the mean or 3% in one direction.

#### Stiffness

The cell was strained by ±0.6% in each of the six Voigt directions, with shears as engineering strains, and its atoms were relaxed each time. x, y and z are the Cartesian axes in which the conventional cell's unit vectors are a = (1.000, 0.000, 0.000), b = (−0.168, −0.471, 0.866), c = (−0.168, −0.471, −0.866). Stresses are in GPa, and positive in tension.

| Strain | xx | yy | zz | yz | xz | xy | Energy (meV/atom) | Largest shift (Å) |
| --- | --- | --- | --- | --- | --- | --- | --- | --- |
| +xx | 0.697 | 0.238 | 0.192 | 0.000 | 0.000 | −0.042 | 0.205 | 0.005 |
| −xx | −0.724 | −0.247 | −0.203 | 0.000 | 0.000 | 0.039 | 0.210 | 0.005 |
| +yy | 0.238 | 0.558 | 0.242 | 0.000 | 0.000 | 0.016 | 0.165 | 0.009 |
| −yy | −0.248 | −0.588 | −0.251 | 0.000 | 0.000 | −0.014 | 0.170 | 0.009 |
| +zz | 0.193 | 0.242 | 0.591 | 0.000 | 0.000 | −0.011 | 0.174 | 0.007 |
| −zz | −0.203 | −0.251 | −0.618 | 0.000 | 0.000 | 0.011 | 0.179 | 0.007 |
| +yz | −0.001 | −0.002 | −0.002 | 0.200 | −0.017 | 0.000 | 0.060 | 0.005 |
| −yz | −0.001 | −0.002 | −0.002 | −0.200 | 0.017 | 0.000 | 0.060 | 0.005 |
| +xz | −0.003 | −0.001 | −0.003 | −0.017 | 0.166 | 0.000 | 0.050 | 0.006 |
| −xz | −0.003 | −0.001 | −0.003 | 0.017 | −0.166 | 0.000 | 0.050 | 0.006 |
| +xy | −0.043 | 0.013 | −0.012 | 0.000 | 0.000 | 0.213 | 0.064 | 0.004 |
| −xy | 0.038 | −0.017 | 0.010 | 0.000 | 0.000 | −0.212 | 0.063 | 0.004 |

Each column of the stiffness is the difference between two such stresses over 0.012. So C₁₁ = (0.697 − (−0.724))/0.012 = 118.5 GPa. Making the matrix symmetric and giving it the relaxed structure's symmetry changes no entry by more than 0.1 GPa.

| C (GPa) | xx | yy | zz | yz | xz | xy |
| --- | --- | --- | --- | --- | --- | --- |
| xx | 118.5 | 40.5 | 33.0 | 0.0 | 0.0 | −6.7 |
| yy | 40.5 | 95.5 | 41.1 | 0.0 | 0.0 | 2.5 |
| zz | 33.0 | 41.1 | 100.8 | 0.0 | 0.0 | −1.8 |
| yz | 0.0 | 0.0 | 0.0 | 33.3 | −2.8 | 0.0 |
| xz | 0.0 | 0.0 | 0.0 | −2.8 | 27.6 | 0.0 |
| xy | −6.7 | 2.5 | −1.8 | 0.0 | 0.0 | 35.4 |

Its least eigenvalue is 26.4 GPa, so it resists every strain. Its inverse is the compliance S, and one over the sum of S's upper left nine entries is the static bulk modulus under even pressure, 60.1 GPa.

#### Grüneisen parameters

The force constants were calculated again in each of the twelve strained cells. A mode with eigenvector e and angular frequency ω then has γᵢ = −⟨e|∂D/∂εᵢ|e⟩/(2ω²) = −∂ln ω/∂εᵢ, where D is the dynamical matrix, and its volume parameter is the mean of γ along x, y and z. The optical modes at Γ are these. Modes within 0.005 THz share their mean. No separate long-range electric term is added to the phonons, so the splitting of longitudinal from transverse optical modes is missing at Γ and rough near it.

| Mode | THz | Mostly | γ xx | γ yy | γ zz | γ volume |
| --- | --- | --- | --- | --- | --- | --- |
| 4 | 1.84 | Cs 98% | 4.38 | 1.69 | 2.26 | 2.77 |
| 5 | 1.85 | Cs 98% | 4.36 | 1.75 | 2.24 | 2.78 |
| 6 | 1.91 | Cs 98% | 3.66 | 2.62 | 1.70 | 2.66 |
| 7 | 1.91 | Cs 98% | 3.66 | 2.62 | 1.70 | 2.66 |
| 8 | 2.10 | Cs 79% | 1.97 | 1.95 | 1.98 | 1.97 |
| 9 | 2.11 | Cs 79% | 1.97 | 1.95 | 1.98 | 1.97 |
| 10 | 2.12 | Cs 77% | 1.77 | 2.42 | 1.91 | 2.03 |
| 11 | 2.13 | Cs 82% | 1.86 | 2.34 | 1.97 | 2.05 |
| 12 | 2.14 | Cs 83% | 1.94 | 1.75 | 1.73 | 1.81 |
| 13 | 2.15 | Cs 85% | 1.94 | 1.75 | 1.73 | 1.81 |
| 14 | 2.17 | Cs 96% | 3.33 | 2.03 | 1.67 | 2.35 |
| 15 | 2.19 | Cs 85% | 1.10 | 1.89 | 3.01 | 2.00 |
| 16 | 2.21 | Cs 84% | 1.12 | 1.73 | 2.84 | 1.89 |
| 17 | 2.22 | Cs 75% | 1.27 | 1.51 | 1.65 | 1.48 |
| 18 | 2.22 | Cs 77% | 1.27 | 1.51 | 1.65 | 1.48 |
| 19 | 2.24 | Cs 89% | 2.04 | 2.42 | 2.23 | 2.23 |
| 20 | 2.25 | Cs 91% | 2.32 | 2.45 | 2.17 | 2.32 |
| 21 | 2.29 | Cs 91% | 3.43 | 2.06 | 1.70 | 2.40 |
| 22 | 2.30 | Cs 95% | 3.43 | 2.06 | 1.70 | 2.40 |
| 23 | 2.31 | Cs 95% | 3.08 | 2.00 | 1.68 | 2.25 |
| 24 | 2.40 | Cs 85% | 1.21 | 2.21 | 2.86 | 2.09 |
| 25 | 2.41 | Cs 86% | 1.24 | 2.17 | 2.79 | 2.07 |
| 26 | 2.51 | Cs 97% | 1.27 | 2.26 | 2.74 | 2.09 |
| 27 | 2.51 | Cs 97% | 1.27 | 2.26 | 2.74 | 2.09 |
| 28 | 2.60 | Cs 85% | 1.80 | 2.42 | 1.92 | 2.05 |
| 29 | 2.60 | Cs 93% | 2.67 | 1.87 | 1.65 | 2.06 |
| 30 | 2.62 | Cs 90% | 1.84 | 2.22 | 1.89 | 1.98 |
| 31 | 2.62 | Cs 86% | 1.84 | 2.22 | 1.89 | 1.98 |
| 32 | 2.64 | Cs 87% | 1.23 | 2.17 | 2.08 | 1.83 |
| 33 | 2.68 | Cs 96% | 1.38 | 1.85 | 1.91 | 1.71 |
| 34 | 2.68 | Cs 96% | 1.38 | 1.85 | 1.91 | 1.71 |
| 35 | 2.95 | Cs 96% | 1.09 | 1.90 | 2.41 | 1.80 |
| 36 | 2.96 | Cs 96% | 1.09 | 1.90 | 2.41 | 1.80 |
| 37 | 3.15 | Cs 39% | 2.91 | 1.68 | 1.48 | 2.02 |
| 38 | 3.19 | Cs 40% | 3.06 | 1.67 | 1.46 | 2.06 |
| 39 | 3.26 | F 33% | 2.82 | 1.65 | 1.50 | 1.99 |
| 40 | 3.60 | F 37% | 1.93 | 2.18 | 1.37 | 1.83 |
| 41 | 3.61 | F 38% | 1.93 | 2.22 | 1.34 | 1.83 |
| 42 | 3.68 | Cs 42% | 1.36 | 2.35 | 2.50 | 2.07 |
| 43 | 3.68 | Cs 40% | 1.36 | 2.35 | 2.50 | 2.07 |
| 44 | 3.74 | F 37% | 1.41 | 1.73 | 3.14 | 2.09 |
| 45 | 3.77 | F 36% | 1.44 | 1.78 | 3.07 | 2.10 |
| 46 | 3.80 | F 47% | 1.00 | 1.50 | 2.69 | 1.73 |
| 47 | 3.80 | F 50% | 1.31 | 2.35 | 1.37 | 1.68 |
| 48 | 3.88 | F 38% | 0.99 | 1.55 | 1.85 | 1.46 |
| 49 | 3.89 | F 40% | 0.95 | 1.74 | 1.54 | 1.41 |
| 50 | 3.90 | F 39% | 1.09 | 1.28 | 2.21 | 1.53 |
| 51 | 3.97 | F 40% | 0.85 | 1.48 | 1.36 | 1.23 |
| 52 | 4.05 | F 100% | 0.20 | 3.07 | 3.46 | 2.25 |
| 53 | 4.12 | F 42% | 0.81 | 1.69 | 1.00 | 1.17 |
| 54 | 4.13 | F 46% | 0.97 | 1.81 | 1.80 | 1.53 |
| 55 | 4.32 | F 45% | 0.55 | 1.24 | 0.88 | 0.89 |
| 56 | 4.41 | F 92% | 0.32 | 2.87 | 3.03 | 2.08 |
| 57 | 4.44 | F 92% | 0.37 | 2.93 | 3.06 | 2.12 |
| 58 | 4.48 | F 46% | 0.77 | 0.96 | 1.33 | 1.02 |
| 59 | 4.64 | F 73% | 1.03 | 1.69 | 1.08 | 1.27 |
| 60 | 4.65 | F 70% | 1.27 | 1.21 | 0.84 | 1.11 |
| 61 | 4.77 | F 82% | 2.22 | 1.40 | 1.35 | 1.66 |
| 62 | 4.79 | F 80% | 2.06 | 1.30 | 1.51 | 1.62 |
| 63 | 4.83 | F 61% | 1.34 | 0.90 | 1.47 | 1.24 |
| 64 | 4.88 | F 64% | 1.62 | 0.67 | 0.93 | 1.07 |
| 65 | 4.99 | F 86% | 1.46 | 1.32 | 0.92 | 1.23 |
| 66 | 5.00 | F 84% | 1.03 | 1.07 | 1.69 | 1.26 |
| 67 | 5.09 | F 99% | 0.76 | 1.99 | 2.18 | 1.64 |
| 68 | 5.11 | F 83% | 0.68 | 1.29 | 1.42 | 1.13 |
| 69 | 5.13 | F 83% | 0.49 | 1.32 | 2.00 | 1.27 |
| 70 | 5.16 | F 87% | 0.71 | 1.09 | 1.46 | 1.08 |
| 71 | 5.22 | F 85% | 0.52 | 1.28 | 1.08 | 0.96 |
| 72 | 5.28 | F 96% | 0.39 | 1.48 | 1.52 | 1.13 |
| 73 | 5.44 | F 63% | 1.13 | 1.29 | 1.30 | 1.24 |
| 74 | 5.49 | F 80% | 1.14 | 1.51 | 1.41 | 1.36 |
| 75 | 5.61 | F 66% | 1.36 | 1.69 | 1.15 | 1.40 |
| 76 | 5.63 | F 74% | 1.35 | 2.03 | 1.23 | 1.54 |
| 77 | 5.68 | F 83% | 1.41 | 2.33 | 1.45 | 1.73 |
| 78 | 5.73 | F 85% | 1.19 | 1.19 | 1.21 | 1.19 |
| 79 | 5.74 | F 84% | 1.27 | 1.07 | 1.04 | 1.13 |
| 80 | 5.78 | F 85% | 1.21 | 1.46 | 1.80 | 1.49 |
| 81 | 5.79 | F 84% | 1.31 | 1.60 | 1.74 | 1.55 |
| 82 | 5.89 | F 68% | 1.26 | 1.10 | 1.05 | 1.14 |
| 83 | 5.99 | F 83% | 0.53 | 0.96 | 1.26 | 0.91 |
| 84 | 5.99 | F 83% | 0.53 | 0.96 | 1.26 | 0.91 |
| 85 | 6.09 | F 87% | 0.63 | 1.04 | 1.18 | 0.95 |
| 86 | 6.10 | F 86% | 1.22 | 0.81 | 1.55 | 1.19 |
| 87 | 6.14 | F 77% | 1.03 | 2.21 | 1.17 | 1.47 |
| 88 | 6.15 | F 80% | 1.18 | 0.76 | 1.55 | 1.16 |
| 89 | 6.30 | F 96% | 0.83 | 1.02 | 1.30 | 1.05 |
| 90 | 6.33 | F 74% | 0.48 | 1.39 | 0.54 | 0.80 |
| 91 | 6.37 | F 75% | 0.80 | 1.20 | 1.49 | 1.16 |
| 92 | 6.39 | F 80% | 1.30 | 1.08 | 1.48 | 1.28 |
| 93 | 6.44 | F 91% | 1.12 | 0.99 | 0.90 | 1.00 |
| 94 | 6.47 | F 87% | 1.41 | 0.89 | 1.01 | 1.10 |
| 95 | 6.55 | F 69% | 0.72 | 0.69 | 0.91 | 0.77 |
| 96 | 6.74 | F 79% | 1.69 | 0.67 | 1.36 | 1.24 |
| 97 | 6.75 | F 80% | 1.61 | 1.65 | 1.04 | 1.43 |
| 98 | 6.92 | F 89% | 1.48 | 1.13 | 1.01 | 1.21 |
| 99 | 7.06 | F 96% | 1.14 | 1.09 | 0.94 | 1.06 |
| 100 | 7.08 | F 84% | 1.60 | 1.71 | 1.05 | 1.46 |
| 101 | 7.21 | F 92% | 1.20 | 0.93 | 1.18 | 1.10 |
| 102 | 7.32 | F 96% | 1.14 | 1.38 | 1.23 | 1.25 |
| 103 | 7.35 | F 69% | 1.20 | 0.82 | 0.84 | 0.95 |
| 104 | 7.36 | F 60% | 1.10 | 0.79 | 0.75 | 0.88 |
| 105 | 7.42 | F 88% | 0.68 | 1.28 | 1.19 | 1.05 |
| 106 | 7.48 | F 87% | 0.87 | 1.04 | 0.97 | 0.96 |
| 107 | 7.50 | F 94% | 0.84 | 1.38 | 1.23 | 1.15 |
| 108 | 7.51 | F 96% | 0.79 | 1.07 | 1.15 | 1.01 |
| 109 | 7.54 | F 93% | 0.99 | 1.71 | 0.98 | 1.22 |
| 110 | 7.57 | F 91% | 1.81 | 0.77 | 1.52 | 1.37 |
| 111 | 7.61 | F 85% | 0.85 | 0.60 | 0.66 | 0.70 |
| 112 | 7.69 | F 77% | 1.24 | 1.30 | 1.56 | 1.37 |
| 113 | 7.72 | F 86% | 0.92 | 1.35 | 0.96 | 1.08 |
| 114 | 7.77 | F 82% | 0.67 | 0.81 | 1.34 | 0.94 |
| 115 | 7.80 | F 75% | 0.87 | 1.11 | 1.43 | 1.14 |
| 116 | 7.89 | F 85% | 1.25 | 1.82 | 1.01 | 1.36 |
| 117 | 7.92 | F 65% | 0.66 | 1.10 | 0.75 | 0.84 |
| 118 | 7.94 | F 86% | 1.61 | 0.80 | 1.34 | 1.25 |
| 119 | 8.02 | F 78% | 0.68 | 0.57 | 1.37 | 0.87 |
| 120 | 8.03 | F 78% | 0.38 | 1.03 | 0.80 | 0.74 |
| 121 | 8.14 | F 92% | 1.43 | 1.63 | 1.05 | 1.37 |
| 122 | 8.19 | F 93% | 1.54 | 0.75 | 1.07 | 1.12 |
| 123 | 8.34 | F 75% | 0.73 | 0.75 | 1.19 | 0.89 |
| 124 | 8.40 | F 73% | 0.68 | 0.52 | 1.06 | 0.75 |
| 125 | 8.47 | F 74% | 0.73 | 0.83 | 0.84 | 0.80 |
| 126 | 8.56 | F 69% | 0.52 | 1.09 | 0.61 | 0.74 |
| 127 | 8.72 | F 62% | 0.73 | 0.67 | 0.64 | 0.68 |
| 128 | 9.03 | F 82% | 0.62 | 0.87 | 0.88 | 0.79 |
| 129 | 9.09 | F 79% | 0.73 | 0.56 | 1.17 | 0.82 |
| 130 | 9.37 | F 63% | 2.12 | 2.34 | 1.64 | 2.03 |
| 131 | 9.38 | F 55% | 2.65 | 0.44 | 2.66 | 1.92 |
| 132 | 9.40 | F 75% | 2.34 | 1.21 | 2.37 | 1.97 |
| 133 | 9.40 | F 61% | 1.60 | 1.82 | 1.48 | 1.63 |
| 134 | 9.48 | F 60% | 2.06 | 2.78 | 1.29 | 2.04 |
| 135 | 9.49 | F 61% | 2.47 | 0.82 | 2.43 | 1.91 |
| 136 | 9.55 | Mg 42% | 1.24 | 1.17 | 1.26 | 1.23 |
| 137 | 9.64 | F 73% | 1.75 | 1.59 | 1.28 | 1.54 |
| 138 | 9.68 | F 72% | 1.67 | 1.54 | 1.05 | 1.42 |
| 139 | 9.89 | F 54% | 0.59 | 1.83 | 0.28 | 0.90 |
| 140 | 9.92 | F 66% | 0.94 | 0.81 | 1.01 | 0.92 |
| 141 | 9.96 | F 66% | 1.70 | 1.54 | 1.58 | 1.61 |
| 142 | 9.99 | F 73% | 1.96 | 1.87 | 1.70 | 1.84 |
| 143 | 10.09 | F 73% | 1.59 | 2.50 | 1.15 | 1.75 |
| 144 | 10.12 | F 71% | 1.33 | 1.68 | 1.16 | 1.39 |
| 145 | 10.17 | F 70% | 1.53 | 3.01 | 1.00 | 1.84 |
| 146 | 10.18 | F 83% | 1.55 | 2.25 | 1.34 | 1.71 |
| 147 | 10.21 | F 62% | 2.96 | 0.79 | 3.02 | 2.26 |
| 148 | 10.28 | F 83% | 2.26 | 1.77 | 1.74 | 1.92 |
| 149 | 10.30 | F 82% | 2.41 | 1.00 | 2.29 | 1.90 |
| 150 | 10.34 | F 83% | 1.93 | 1.72 | 1.17 | 1.61 |
| 151 | 10.45 | F 87% | 1.88 | 1.14 | 1.56 | 1.53 |
| 152 | 10.47 | F 86% | 1.96 | 1.98 | 1.03 | 1.66 |
| 153 | 10.68 | F 87% | 2.41 | 1.47 | 1.90 | 1.92 |
| 154 | 10.71 | F 86% | 2.24 | 2.17 | 1.50 | 1.97 |
| 155 | 10.82 | F 84% | 1.71 | 0.89 | 1.09 | 1.23 |
| 156 | 10.86 | F 83% | 1.55 | 1.05 | 0.97 | 1.19 |
| 157 | 11.06 | F 68% | 1.53 | 1.29 | 0.87 | 1.23 |
| 158 | 11.20 | F 70% | 1.72 | 1.21 | 1.04 | 1.32 |
| 159 | 11.21 | F 64% | 1.73 | 0.90 | 1.46 | 1.36 |
| 160 | 12.03 | F 65% | 1.47 | 0.71 | 0.64 | 0.94 |
| 161 | 12.05 | F 69% | 1.77 | 0.60 | 0.61 | 1.00 |
| 162 | 12.07 | F 67% | 1.31 | 0.85 | 0.76 | 0.97 |
| 163 | 12.27 | F 79% | 1.79 | 1.16 | 1.65 | 1.53 |
| 164 | 12.42 | F 82% | 1.67 | 0.73 | 1.31 | 1.24 |
| 165 | 12.53 | F 76% | 1.81 | 0.57 | 0.78 | 1.05 |
| 166 | 12.59 | F 71% | 1.23 | 1.04 | 0.78 | 1.01 |
| 167 | 12.63 | F 80% | 1.54 | 1.08 | 0.83 | 1.15 |
| 168 | 12.69 | F 83% | 1.69 | 1.41 | 1.19 | 1.43 |
| 169 | 12.92 | F 82% | 1.70 | 1.07 | 1.27 | 1.35 |
| 170 | 12.97 | F 86% | 1.40 | 1.79 | 0.96 | 1.38 |
| 171 | 13.09 | F 87% | 1.45 | 1.49 | 1.27 | 1.40 |
| 172 | 13.13 | F 76% | 1.66 | 1.65 | 1.17 | 1.49 |
| 173 | 13.19 | F 73% | 1.89 | 1.10 | 1.57 | 1.52 |
| 174 | 13.48 | F 90% | 1.44 | 1.14 | 1.09 | 1.22 |
| 175 | 13.53 | F 68% | 1.23 | 0.76 | 0.62 | 0.87 |
| 176 | 13.69 | F 72% | 1.31 | 0.84 | 0.74 | 0.96 |
| 177 | 13.84 | F 98% | 0.93 | 0.55 | 0.54 | 0.67 |
| 178 | 13.89 | F 97% | 0.94 | 0.54 | 0.50 | 0.66 |
| 179 | 14.09 | F 89% | 1.08 | 0.72 | 0.68 | 0.83 |
| 180 | 14.19 | F 69% | 1.20 | 0.79 | 0.71 | 0.90 |

Over the whole mesh, with the branches numbered by frequency at each wave vector:

| Branch | Range (THz) | Mean γ | Its standard deviation | Heat capacity at 300 K (k) | Mostly |
| --- | --- | --- | --- | --- | --- |
| 1 | 0.27 to 1.50 | 1.77 | 0.25 | 0.997 | Cs 62% |
| 2 | 0.32 to 1.60 | 1.52 | 0.24 | 0.997 | Cs 65% |
| 3 | 0.50 to 1.76 | 1.94 | 0.21 | 0.995 | Cs 70% |
| 4 | 1.44 to 1.83 | 1.90 | 0.34 | 0.994 | Cs 76% |
| 5 | 1.54 to 1.85 | 2.15 | 0.33 | 0.994 | Cs 82% |
| 6 | 1.59 to 1.91 | 2.15 | 0.36 | 0.993 | Cs 83% |
| 7 | 1.71 to 1.93 | 2.14 | 0.34 | 0.993 | Cs 84% |
| 8 | 1.78 to 2.04 | 2.19 | 0.35 | 0.992 | Cs 85% |
| 9 | 1.82 to 2.08 | 2.33 | 0.31 | 0.992 | Cs 89% |
| 10 | 1.89 to 2.12 | 2.22 | 0.35 | 0.992 | Cs 86% |
| 11 | 1.92 to 2.12 | 2.16 | 0.31 | 0.991 | Cs 84% |
| 12 | 2.03 to 2.14 | 2.27 | 0.23 | 0.991 | Cs 87% |
| 13 | 2.04 to 2.17 | 2.21 | 0.22 | 0.991 | Cs 87% |
| 14 | 2.06 to 2.19 | 2.07 | 0.21 | 0.990 | Cs 86% |
| 15 | 2.08 to 2.24 | 2.03 | 0.14 | 0.990 | Cs 86% |
| 16 | 2.12 to 2.34 | 2.03 | 0.11 | 0.989 | Cs 87% |
| 17 | 2.21 to 2.36 | 2.05 | 0.11 | 0.989 | Cs 89% |
| 18 | 2.24 to 2.37 | 2.05 | 0.12 | 0.989 | Cs 91% |
| 19 | 2.27 to 2.40 | 2.06 | 0.12 | 0.988 | Cs 91% |
| 20 | 2.27 to 2.42 | 2.06 | 0.12 | 0.988 | Cs 92% |
| 21 | 2.30 to 2.44 | 2.02 | 0.11 | 0.988 | Cs 91% |
| 22 | 2.31 to 2.48 | 2.01 | 0.08 | 0.988 | Cs 90% |
| 23 | 2.33 to 2.50 | 2.03 | 0.09 | 0.987 | Cs 90% |
| 24 | 2.35 to 2.51 | 2.01 | 0.07 | 0.987 | Cs 91% |
| 25 | 2.39 to 2.53 | 2.02 | 0.08 | 0.987 | Cs 92% |
| 26 | 2.47 to 2.55 | 2.02 | 0.07 | 0.987 | Cs 92% |
| 27 | 2.50 to 2.56 | 1.98 | 0.06 | 0.986 | Cs 92% |
| 28 | 2.53 to 2.60 | 1.96 | 0.07 | 0.986 | Cs 91% |
| 29 | 2.56 to 2.62 | 1.97 | 0.06 | 0.986 | Cs 90% |
| 30 | 2.57 to 2.63 | 1.96 | 0.07 | 0.986 | Cs 91% |
| 31 | 2.58 to 2.65 | 1.94 | 0.07 | 0.985 | Cs 90% |
| 32 | 2.61 to 2.66 | 1.94 | 0.07 | 0.985 | Cs 91% |
| 33 | 2.63 to 2.69 | 1.92 | 0.06 | 0.985 | Cs 91% |
| 34 | 2.64 to 2.74 | 1.94 | 0.07 | 0.985 | Cs 89% |
| 35 | 2.68 to 2.95 | 1.98 | 0.07 | 0.983 | Cs 91% |
| 36 | 2.73 to 3.04 | 1.96 | 0.07 | 0.982 | Cs 90% |
| 37 | 3.09 to 3.26 | 1.96 | 0.13 | 0.979 | Cs 38% |
| 38 | 3.15 to 3.32 | 2.00 | 0.10 | 0.978 | Cs 36% |
| 39 | 3.22 to 3.46 | 1.99 | 0.09 | 0.977 | Cs 31% |
| 40 | 3.53 to 3.64 | 1.59 | 0.19 | 0.973 | F 35% |
| 41 | 3.57 to 3.69 | 1.65 | 0.15 | 0.972 | F 34% |
| 42 | 3.61 to 3.72 | 1.73 | 0.14 | 0.972 | F 33% |
| 43 | 3.64 to 3.77 | 1.84 | 0.12 | 0.971 | F 34% |
| 44 | 3.71 to 3.80 | 1.91 | 0.14 | 0.971 | F 35% |
| 45 | 3.74 to 3.82 | 1.91 | 0.15 | 0.970 | F 36% |
| 46 | 3.77 to 3.84 | 1.85 | 0.13 | 0.970 | F 38% |
| 47 | 3.79 to 3.86 | 1.77 | 0.13 | 0.969 | F 38% |
| 48 | 3.81 to 3.90 | 1.67 | 0.13 | 0.969 | F 39% |
| 49 | 3.84 to 3.95 | 1.56 | 0.11 | 0.968 | F 41% |
| 50 | 3.90 to 4.00 | 1.48 | 0.09 | 0.968 | F 44% |
| 51 | 3.92 to 4.02 | 1.40 | 0.06 | 0.967 | F 47% |
| 52 | 3.99 to 4.10 | 1.38 | 0.17 | 0.966 | F 50% |
| 53 | 4.06 to 4.15 | 1.36 | 0.16 | 0.965 | F 51% |
| 54 | 4.10 to 4.23 | 1.65 | 0.39 | 0.964 | F 70% |
| 55 | 4.19 to 4.35 | 1.61 | 0.42 | 0.962 | F 70% |
| 56 | 4.25 to 4.39 | 1.53 | 0.32 | 0.961 | F 67% |
| 57 | 4.30 to 4.43 | 2.04 | 0.22 | 0.960 | F 87% |
| 58 | 4.35 to 4.47 | 2.02 | 0.21 | 0.960 | F 87% |
| 59 | 4.39 to 4.66 | 1.34 | 0.21 | 0.958 | F 62% |
| 60 | 4.54 to 4.73 | 1.28 | 0.10 | 0.956 | F 64% |
| 61 | 4.62 to 4.80 | 1.30 | 0.11 | 0.954 | F 67% |
| 62 | 4.68 to 4.83 | 1.32 | 0.11 | 0.953 | F 71% |
| 63 | 4.76 to 4.88 | 1.28 | 0.11 | 0.952 | F 77% |
| 64 | 4.78 to 4.94 | 1.25 | 0.11 | 0.951 | F 81% |
| 65 | 4.83 to 5.02 | 1.32 | 0.13 | 0.950 | F 83% |
| 66 | 4.90 to 5.07 | 1.19 | 0.10 | 0.949 | F 77% |
| 67 | 4.97 to 5.16 | 1.20 | 0.13 | 0.947 | F 77% |
| 68 | 5.05 to 5.19 | 1.25 | 0.14 | 0.946 | F 80% |
| 69 | 5.10 to 5.25 | 1.30 | 0.16 | 0.945 | F 81% |
| 70 | 5.14 to 5.32 | 1.40 | 0.15 | 0.944 | F 87% |
| 71 | 5.16 to 5.34 | 1.37 | 0.18 | 0.943 | F 86% |
| 72 | 5.22 to 5.40 | 1.27 | 0.16 | 0.942 | F 82% |
| 73 | 5.32 to 5.53 | 1.30 | 0.13 | 0.940 | F 83% |
| 74 | 5.37 to 5.60 | 1.29 | 0.10 | 0.938 | F 83% |
| 75 | 5.41 to 5.63 | 1.26 | 0.11 | 0.937 | F 85% |
| 76 | 5.51 to 5.68 | 1.22 | 0.15 | 0.936 | F 84% |
| 77 | 5.54 to 5.74 | 1.26 | 0.15 | 0.935 | F 86% |
| 78 | 5.60 to 5.79 | 1.19 | 0.16 | 0.934 | F 84% |
| 79 | 5.65 to 5.85 | 1.20 | 0.20 | 0.932 | F 84% |
| 80 | 5.70 to 5.93 | 1.17 | 0.22 | 0.931 | F 83% |
| 81 | 5.75 to 5.98 | 1.17 | 0.20 | 0.930 | F 82% |
| 82 | 5.87 to 6.05 | 1.09 | 0.16 | 0.928 | F 81% |
| 83 | 5.92 to 6.10 | 1.07 | 0.12 | 0.927 | F 81% |
| 84 | 5.99 to 6.16 | 1.09 | 0.13 | 0.925 | F 80% |
| 85 | 6.05 to 6.17 | 1.12 | 0.13 | 0.924 | F 81% |
| 86 | 6.09 to 6.24 | 1.21 | 0.10 | 0.923 | F 80% |
| 87 | 6.12 to 6.29 | 1.25 | 0.12 | 0.922 | F 80% |
| 88 | 6.17 to 6.34 | 1.15 | 0.14 | 0.920 | F 78% |
| 89 | 6.26 to 6.38 | 1.15 | 0.13 | 0.919 | F 78% |
| 90 | 6.32 to 6.48 | 1.16 | 0.11 | 0.918 | F 80% |
| 91 | 6.35 to 6.53 | 1.19 | 0.09 | 0.916 | F 82% |
| 92 | 6.38 to 6.59 | 1.18 | 0.10 | 0.915 | F 82% |
| 93 | 6.44 to 6.62 | 1.14 | 0.11 | 0.914 | F 82% |
| 94 | 6.46 to 6.68 | 1.07 | 0.13 | 0.912 | F 84% |
| 95 | 6.57 to 6.74 | 1.12 | 0.14 | 0.910 | F 83% |
| 96 | 6.65 to 6.80 | 1.13 | 0.12 | 0.909 | F 83% |
| 97 | 6.71 to 6.91 | 1.14 | 0.13 | 0.907 | F 82% |
| 98 | 6.81 to 6.97 | 1.16 | 0.10 | 0.905 | F 85% |
| 99 | 6.87 to 7.05 | 1.12 | 0.11 | 0.904 | F 88% |
| 100 | 6.96 to 7.14 | 1.20 | 0.15 | 0.901 | F 88% |
| 101 | 6.99 to 7.20 | 1.21 | 0.16 | 0.899 | F 88% |
| 102 | 7.06 to 7.32 | 1.19 | 0.13 | 0.897 | F 90% |
| 103 | 7.13 to 7.36 | 1.22 | 0.20 | 0.896 | F 87% |
| 104 | 7.19 to 7.39 | 1.26 | 0.20 | 0.894 | F 85% |
| 105 | 7.25 to 7.43 | 1.25 | 0.15 | 0.893 | F 83% |
| 106 | 7.32 to 7.49 | 1.14 | 0.17 | 0.891 | F 75% |
| 107 | 7.36 to 7.53 | 1.07 | 0.16 | 0.889 | F 76% |
| 108 | 7.40 to 7.59 | 1.16 | 0.17 | 0.888 | F 86% |
| 109 | 7.54 to 7.64 | 1.19 | 0.11 | 0.886 | F 85% |
| 110 | 7.57 to 7.73 | 1.11 | 0.08 | 0.884 | F 85% |
| 111 | 7.60 to 7.76 | 1.07 | 0.08 | 0.883 | F 84% |
| 112 | 7.65 to 7.81 | 1.07 | 0.10 | 0.882 | F 84% |
| 113 | 7.68 to 7.85 | 1.07 | 0.11 | 0.880 | F 84% |
| 114 | 7.74 to 7.89 | 1.06 | 0.11 | 0.879 | F 82% |
| 115 | 7.79 to 7.92 | 1.09 | 0.12 | 0.878 | F 82% |
| 116 | 7.85 to 8.00 | 1.08 | 0.13 | 0.876 | F 81% |
| 117 | 7.88 to 8.04 | 1.09 | 0.11 | 0.875 | F 82% |
| 118 | 7.95 to 8.08 | 1.07 | 0.15 | 0.873 | F 81% |
| 119 | 8.03 to 8.13 | 1.04 | 0.15 | 0.872 | F 83% |
| 120 | 8.06 to 8.19 | 0.98 | 0.20 | 0.870 | F 84% |
| 121 | 8.14 to 8.24 | 0.94 | 0.16 | 0.868 | F 84% |
| 122 | 8.17 to 8.34 | 0.86 | 0.14 | 0.866 | F 83% |
| 123 | 8.30 to 8.41 | 0.82 | 0.14 | 0.863 | F 79% |
| 124 | 8.34 to 8.51 | 0.75 | 0.12 | 0.861 | F 78% |
| 125 | 8.47 to 8.59 | 0.76 | 0.08 | 0.859 | F 75% |
| 126 | 8.53 to 8.84 | 0.69 | 0.05 | 0.855 | F 76% |
| 127 | 8.70 to 8.93 | 0.80 | 0.05 | 0.850 | F 64% |
| 128 | 8.80 to 9.13 | 0.79 | 0.05 | 0.845 | F 77% |
| 129 | 8.94 to 9.26 | 0.79 | 0.06 | 0.841 | F 80% |
| 130 | 9.33 to 9.42 | 1.96 | 0.17 | 0.832 | F 72% |
| 131 | 9.36 to 9.46 | 1.91 | 0.19 | 0.831 | F 65% |
| 132 | 9.40 to 9.52 | 1.89 | 0.16 | 0.829 | F 66% |
| 133 | 9.42 to 9.55 | 1.89 | 0.17 | 0.828 | F 64% |
| 134 | 9.49 to 9.62 | 1.84 | 0.19 | 0.826 | F 61% |
| 135 | 9.50 to 9.66 | 1.68 | 0.21 | 0.825 | F 59% |
| 136 | 9.55 to 9.70 | 1.56 | 0.17 | 0.823 | F 58% |
| 137 | 9.62 to 9.75 | 1.52 | 0.14 | 0.822 | F 58% |
| 138 | 9.67 to 9.83 | 1.50 | 0.24 | 0.820 | F 60% |
| 139 | 9.72 to 9.88 | 1.35 | 0.20 | 0.818 | F 59% |
| 140 | 9.76 to 9.96 | 1.33 | 0.20 | 0.816 | F 60% |
| 141 | 9.81 to 10.00 | 1.39 | 0.17 | 0.814 | F 60% |
| 142 | 9.89 to 10.08 | 1.36 | 0.23 | 0.812 | F 63% |
| 143 | 9.98 to 10.17 | 1.49 | 0.23 | 0.809 | F 70% |
| 144 | 10.05 to 10.20 | 1.48 | 0.28 | 0.807 | F 72% |
| 145 | 10.08 to 10.24 | 1.57 | 0.29 | 0.806 | F 76% |
| 146 | 10.16 to 10.29 | 1.62 | 0.30 | 0.804 | F 77% |
| 147 | 10.21 to 10.35 | 1.83 | 0.35 | 0.802 | F 80% |
| 148 | 10.28 to 10.40 | 1.52 | 0.26 | 0.800 | F 85% |
| 149 | 10.32 to 10.44 | 1.59 | 0.22 | 0.798 | F 84% |
| 150 | 10.35 to 10.49 | 1.71 | 0.20 | 0.797 | F 83% |
| 151 | 10.43 to 10.56 | 1.72 | 0.23 | 0.795 | F 83% |
| 152 | 10.47 to 10.65 | 2.03 | 0.36 | 0.792 | F 86% |
| 153 | 10.60 to 10.73 | 1.91 | 0.19 | 0.789 | F 86% |
| 154 | 10.69 to 10.82 | 1.51 | 0.15 | 0.786 | F 83% |
| 155 | 10.81 to 10.90 | 1.50 | 0.14 | 0.783 | F 83% |
| 156 | 10.87 to 11.01 | 1.40 | 0.15 | 0.780 | F 81% |
| 157 | 11.04 to 11.24 | 1.37 | 0.11 | 0.773 | F 70% |
| 158 | 11.11 to 11.46 | 1.29 | 0.12 | 0.768 | F 71% |
| 159 | 11.22 to 11.73 | 1.63 | 0.21 | 0.759 | F 70% |
| 160 | 11.86 to 12.03 | 1.20 | 0.10 | 0.743 | F 78% |
| 161 | 11.98 to 12.07 | 1.06 | 0.07 | 0.741 | F 72% |
| 162 | 12.02 to 12.22 | 1.08 | 0.08 | 0.739 | F 72% |
| 163 | 12.05 to 12.35 | 1.14 | 0.09 | 0.736 | F 73% |
| 164 | 12.10 to 12.41 | 1.17 | 0.10 | 0.734 | F 75% |
| 165 | 12.16 to 12.50 | 1.21 | 0.10 | 0.730 | F 77% |
| 166 | 12.37 to 12.75 | 1.20 | 0.09 | 0.722 | F 78% |
| 167 | 12.51 to 12.93 | 1.23 | 0.06 | 0.716 | F 80% |
| 168 | 12.67 to 13.01 | 1.22 | 0.07 | 0.712 | F 79% |
| 169 | 12.85 to 13.20 | 1.26 | 0.12 | 0.706 | F 77% |
| 170 | 12.93 to 13.26 | 1.38 | 0.12 | 0.701 | F 84% |
| 171 | 13.07 to 13.36 | 1.41 | 0.12 | 0.698 | F 84% |
| 172 | 13.13 to 13.47 | 1.33 | 0.11 | 0.693 | F 79% |
| 173 | 13.18 to 13.58 | 1.24 | 0.10 | 0.689 | F 74% |
| 174 | 13.47 to 13.66 | 1.26 | 0.14 | 0.685 | F 79% |
| 175 | 13.54 to 13.82 | 0.97 | 0.10 | 0.680 | F 74% |
| 176 | 13.69 to 13.86 | 0.89 | 0.10 | 0.677 | F 79% |
| 177 | 13.81 to 13.91 | 0.80 | 0.08 | 0.674 | F 89% |
| 178 | 13.87 to 13.96 | 0.78 | 0.07 | 0.672 | F 86% |
| 179 | 13.96 to 14.07 | 0.80 | 0.07 | 0.669 | F 86% |
| 180 | 14.00 to 14.30 | 0.83 | 0.05 | 0.665 | F 76% |

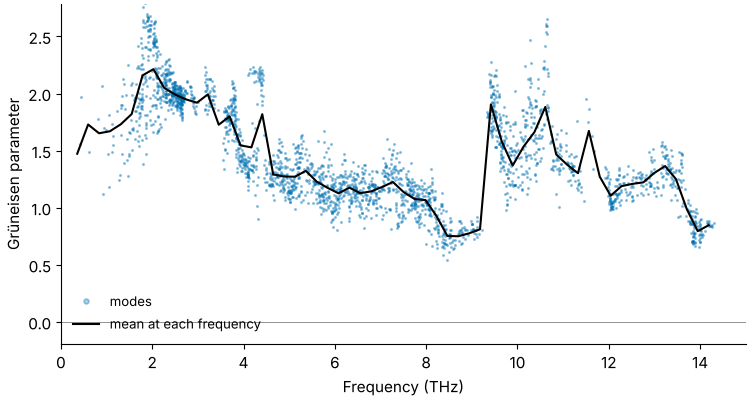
The volume Grüneisen parameters of 2,500 modes of ordering F2-1 picked at random from the mesh, of which 1 lie outside the plot. A positive one softens as the crystal swells. Modes with a negative one hold 0.0% of the heat capacity at 300 K.

#### Expansion to first order

Warming at a fixed cell builds up a thermal pressure, positive in compression, whose slope with temperature is Σ c·γᵢ/V over the modes, where c is a mode's heat capacity. Letting the cell yield turns that into α = S·Σ c·γ/V. At 300 K, Cv = 2.6723 k per atom and V = 15.437 Å³ per atom, so Cv/V = 2.3900 MPa/K.

| Direction | γ, weighted by heat capacity | Thermal pressure's slope (MPa/K) | α (10⁻⁶/K) |
| --- | --- | --- | --- |
| xx | 1.456 | 3.479 | 16.37 |
| yy | 1.492 | 3.567 | 20.96 |
| zz | 1.501 | 3.587 | 21.75 |
| yz | −0.001 | −0.001 | −0.03 |
| xz | 0.000 | 0.001 | 0.03 |
| xy | 0.015 | 0.035 | 3.75 |

The first three add up to a volume coefficient of 59.1×10⁻⁶/K, and the shears are engineering strains. The tensor's principal values are 15.7, 21.6, 21.7×10⁻⁶/K. Zero-point motion alone swells the static cell by 0.96% in volume. The heat capacity at constant pressure adds T·V·α·C·α, which is 0.0704 k per atom at 300 K.

| T (K) | γ = αBV/Cv | α along a (10⁻⁶/K) | along b | along c | α volume | Volume over the static one (%) | Cp (J/(K mol of atoms)) |
| --- | --- | --- | --- | --- | --- | --- | --- |
| 30 | 1.960 | 2.48 | 2.83 | 2.83 | 8.08 | 0.972 | 2.305 |
| 40 | 1.905 | 3.74 | 4.83 | 4.82 | 13.24 | 0.983 | 3.886 |
| 50 | 1.839 | 4.79 | 6.73 | 6.72 | 17.98 | 0.998 | 5.470 |
| 75 | 1.703 | 7.03 | 10.74 | 10.73 | 28.00 | 1.056 | 9.221 |
| 100 | 1.621 | 9.05 | 13.76 | 13.75 | 35.92 | 1.136 | 12.454 |
| 125 | 1.573 | 10.80 | 16.00 | 15.98 | 42.08 | 1.234 | 15.068 |
| 150 | 1.544 | 12.24 | 17.64 | 17.62 | 46.78 | 1.346 | 17.113 |
| 200 | 1.511 | 14.29 | 19.76 | 19.74 | 53.06 | 1.597 | 19.930 |
| 250 | 1.495 | 15.56 | 20.98 | 20.96 | 56.77 | 1.872 | 21.668 |
| 300 | 1.485 | 16.37 | 21.73 | 21.71 | 59.08 | 2.162 | 22.804 |
| 350 | 1.480 | 16.90 | 22.21 | 22.19 | 60.58 | 2.461 | 23.594 |
| 400 | 1.476 | 17.27 | 22.54 | 22.52 | 61.61 | 2.767 | 24.174 |
| 450 | 1.473 | 17.54 | 22.77 | 22.75 | 62.35 | 3.077 | 24.623 |
| 500 | 1.471 | 17.73 | 22.94 | 22.92 | 62.88 | 3.390 | 24.986 |
| 600 | 1.469 | 17.99 | 23.17 | 23.15 | 63.60 | 4.023 | 25.551 |
| 700 | 1.467 | 18.15 | 23.31 | 23.29 | 64.04 | 4.661 | 25.993 |
| 800 | 1.466 | 18.26 | 23.40 | 23.38 | 64.33 | 5.303 | 26.366 |
| 900 | 1.465 | 18.33 | 23.46 | 23.44 | 64.53 | 5.948 | 26.699 |

Under 30 K the mesh is too coarse for the few modes that count. By 1000 K the strain from warming has passed 1.7% in the mean or 3% in one direction, and a theory of first order gives no value.

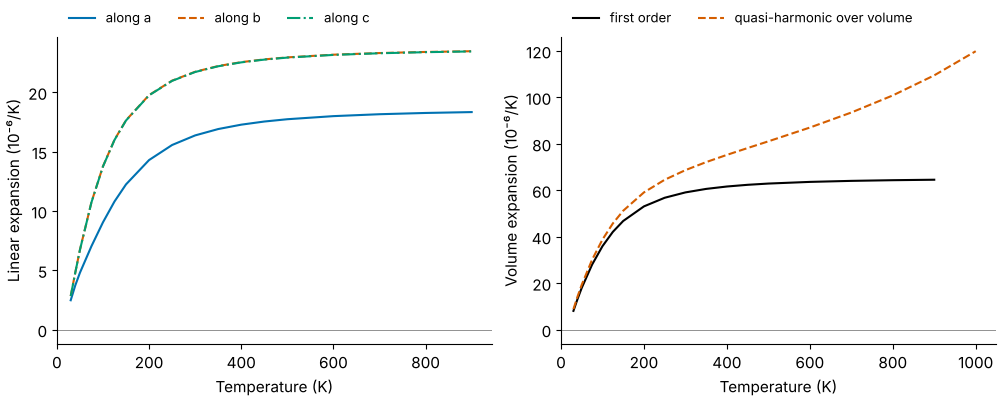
The coefficients of thermal expansion of ordering F2-1, along the conventional cell's axes to first order (left) and of its volume (right). The first-order curves end before the strain from warming passes 1.7% in the mean or 3% in one direction. The quasi-harmonic curve ends where its least free energy leaves the volumes in the fit, or at 1,000 K.

#### The quasi-harmonic approximation over volume

At each of these volumes the cell's shape and the atoms were relaxed in the static potential, and the phonons were calculated again. Energies are in meV per atom, the static one being measured from the static minimum.

| Change (%) | Volume (Å³/atom) | Static energy | Static pressure (GPa) | Lowest mode (THz) | Mean (THz) | Phonons' free energy at 0 K | 300 K | 600 K | 900 K | In the fit |
| --- | --- | --- | --- | --- | --- | --- | --- | --- | --- | --- |
| −3.5 | 14.897 | 3.81 | 2.338 | 0.29 | 7.086 | 43.96 | 2.33 | −110.54 | −262.32 | yes |
| −2.0 | 15.129 | 1.21 | 1.276 | 0.28 | 6.945 | 43.08 | 0.45 | −114.01 | −267.44 | yes |
| −1.0 | 15.283 | 0.30 | 0.619 | 0.27 | 6.853 | 42.51 | −0.80 | −116.33 | −270.87 | yes |
| 0.0 | 15.437 | 0.00 | 0.000 | 0.27 | 6.762 | 41.95 | −2.05 | −118.65 | −274.31 | yes |
| 1.0 | 15.592 | 0.28 | −0.583 | 0.27 | 6.672 | 41.39 | −3.31 | −120.98 | −277.76 | yes |
| 2.0 | 15.746 | 1.11 | −1.133 | 0.26 | 6.585 | 40.85 | −4.56 | −123.32 | −281.21 | yes |
| 3.5 | 15.978 | 3.31 | −1.897 | 0.26 | 6.456 | 40.05 | −6.43 | −126.84 | −286.42 | yes |
| 5.0 | 16.209 | 6.57 | −2.596 | 0.25 | 6.331 | 39.28 | −8.31 | −130.37 | −291.66 | yes |
| 7.0 | 16.518 | 12.39 | −3.435 | 0.24 | 6.168 | 38.27 | −10.85 | −135.18 | −298.79 | yes |
| 9.5 | 16.904 | 21.80 | −4.348 | 0.23 | 5.969 | 37.03 | −14.14 | −141.44 | −308.08 | yes |

The static energy is fitted by a third-order Birch–Murnaghan curve, which gives the calculated pressures within 0.01 GPa, and the phonons' free energy by a parabola, which misses it at 300 K by at most 0.038 meV per atom. Their sum F is least at the equilibrium volume. There B = V·∂²F/∂V², α = (∂s/∂V)/B with s the entropy, and Cp = Cv + T·V·B·α².

| T (K) | Volume (Å³/atom) | B (GPa) | α volume (10⁻⁶/K) | The same to first order | Cp (J/(K mol of atoms)) |
| --- | --- | --- | --- | --- | --- |
| 0 | 15.5879 | 58.1 | 0.0 | 0.0 | 0.000 |
| 50 | 15.5939 | 57.9 | 19.3 | 18.0 | 5.596 |
| 75 | 15.6034 | 57.6 | 30.1 | 28.0 | 9.383 |
| 100 | 15.6170 | 57.2 | 38.8 | 35.9 | 12.643 |
| 125 | 15.6336 | 56.8 | 45.7 | 42.1 | 15.273 |
| 150 | 15.6526 | 56.3 | 51.2 | 46.8 | 17.327 |
| 200 | 15.6958 | 55.2 | 59.1 | 53.1 | 20.153 |
| 250 | 15.7444 | 54.1 | 64.5 | 56.8 | 21.907 |
| 300 | 15.7971 | 53.0 | 68.7 | 59.1 | 23.070 |
| 350 | 15.8528 | 51.8 | 72.1 | 60.6 | 23.900 |
| 400 | 15.9115 | 50.6 | 75.2 | 61.6 | 24.535 |
| 450 | 15.9727 | 49.4 | 78.2 | 62.3 | 25.054 |
| 500 | 16.0364 | 48.1 | 81.1 | 62.9 | 25.502 |
| 600 | 16.1714 | 45.6 | 87.0 | 63.6 | 26.293 |
| 700 | 16.3179 | 43.1 | 93.5 | 64.0 | 27.046 |
| 800 | 16.4769 | 40.4 | 100.8 | 64.3 | 27.838 |
| 900 | 16.6510 | 37.6 | 109.5 | 64.5 | 28.728 |
| 1000 | 16.8427 | 34.7 | 119.9 | none | 29.781 |

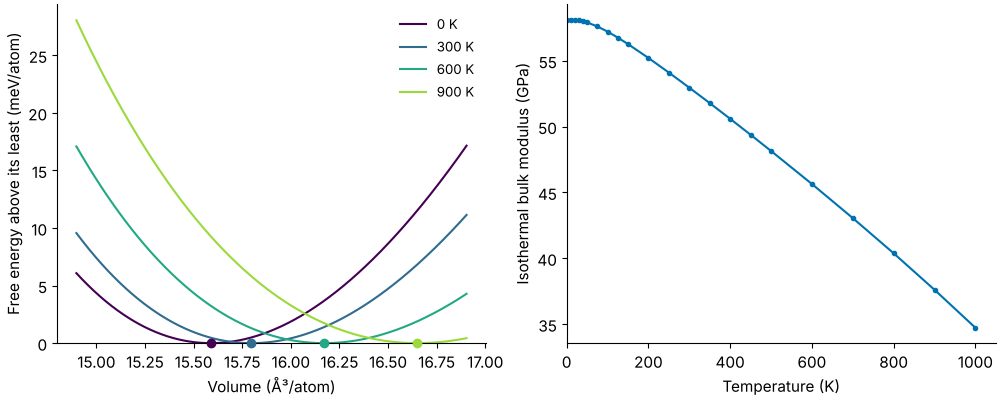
The fitted quasi-harmonic free energy of ordering F2-1 against volume, each curve measured from its own lowest value, with a dot on each minimum that lies inside the range (left). The bulk modulus is the curvature at the minimum (right).

#### Error bars

The first-order calculation was repeated with a supercell of 240 atoms, a mesh of 4×6×4 and strains of ±1.0%. Its lowest mode is 0.39 THz. At 300 K the two runs give the following.

| Run | α along a (10⁻⁶/K) | along b | along c | α volume | γ = αBV/Cv | Static B (GPa) | Cp (J/(K mol of atoms)) | Entropy (J/(K mol of atoms)) |
| --- | --- | --- | --- | --- | --- | --- | --- | --- |
| Main | 16.37 | 21.73 | 21.71 | 59.08 | 1.49 | 60.10 | 22.80 | 28.57 |
| Repeated | 16.34 | 21.72 | 21.73 | 59.08 | 1.49 | 60.13 | 22.81 | 28.58 |

The fit over volume was repeated without an outer volume.

| Fit | B (GPa) | α volume (10⁻⁶/K) |
| --- | --- | --- |
| All volumes | 52.95 | 68.66 |
| Without the smallest | 52.83 | 68.63 |
| Without the largest | 53.34 | 67.88 |

The potential was tested against r²SCAN+rVV10 (with parallel spins, and U = 2.60 eV on Ni, from the calculation of U) in a cell of 60 atoms of ordering F2-1, at rest and with every atom moved at random by about 0.06 Å along each axis, one way and then the opposite way. The part of the forces that changes sign is harmonic, and the part that keeps its sign is anharmonic.

| Part | DFT's rms force (eV/Å) | The potential's over DFT's, by least squares | Rms miss |
| --- | --- | --- | --- |
| Harmonic | 0.5088 | 0.97 | 4% |
| Anharmonic | 0.1258 | 0.99 | 3% |

Scaling each set of constants to match DFT gives a further row. The expansion goes as the cubic constants over the square of the harmonic ones, γ as their plain ratio, B as the harmonic ones, and the entropy as −1.5R times their logarithm.

| Value | Source | Arithmetic | Change |
| --- | --- | --- | --- |
| Volume expansion, first order (10⁻⁶/K) | supercell, mesh and strain | 59.08 − 59.08 | 0.00 |
| Volume expansion, first order (10⁻⁶/K) | the two theories | 68.66 − 59.08 | 9.58 |
| Volume expansion, first order (10⁻⁶/K) | the potential against DFT | 59.08 × (0.97²/0.99 − 1) | −2.93 |
| Volume expansion, quasi-harmonic over volume (10⁻⁶/K) | the two theories | 59.08 − 68.66 | −9.58 |
| Volume expansion, quasi-harmonic over volume (10⁻⁶/K) | the fit's range | 67.88 − 68.66 | −0.78 |
| Volume expansion, quasi-harmonic over volume (10⁻⁶/K) | the potential against DFT | 68.66 × (0.97²/0.99 − 1) | −3.41 |
| Grüneisen parameter, αBV/Cv | supercell, mesh and strain | 1.49 − 1.49 | 0.00 |
| Grüneisen parameter, αBV/Cv | the two theories | 9.58 × 0.0251, which is BV/Cv in 10⁶ K | 0.24 |
| Grüneisen parameter, αBV/Cv | the potential against DFT | 1.49 × (0.97/0.99 − 1) | −0.03 |
| Cp (J/(K mol of atoms)) | supercell, mesh and strain | 22.81 − 22.80 | 0.01 |
| Cp (J/(K mol of atoms)) | the expansion's bar | 2 × 10.02/59.08 × 0.59, which is Cp − Cv | 0.20 |
| Vibrational entropy (J/(K mol of atoms)) | supercell, mesh and strain | 28.58 − 28.57 | 0.01 |
| Vibrational entropy (J/(K mol of atoms)) | the potential against DFT | 1.5R × ln 0.97 | −0.38 |
| Static bulk modulus (GPa) | supercell, mesh and strain | 60.13 − 60.10 | 0.03 |
| Static bulk modulus (GPa) | the potential against DFT | 60.10 × (1/0.97 − 1) | 1.86 |
| Bulk modulus, quasi-harmonic over volume (GPa) | the fit's range | 53.34 − 52.95 | 0.39 |
| Bulk modulus, quasi-harmonic over volume (GPa) | the potential against DFT | 52.95 × (1/0.97 − 1) | 1.64 |

A value's bar is the root of the sum of the squares of its changes, and at least one in the last place that is printed.

### Ordering F2-55

The ordering (P1, 60 atoms) was taken from DFT and relaxed again in the learned potential, since phonons need a structure at rest in the forces that are used. Its volume went from 15.476 to 15.465 Å³ per atom, a change of −0.1%, and the furthest that an atom moved within the cell was 0.018 Å. The conventional cell is then a = 10.363, b = 10.480 and c = 10.479 Å, with α = 60.0°, β = 80.3° and γ = 70.3°.

The force constants come from moving each of the 60 atoms of the primitive cell by ±0.02 Å along three axes, in a supercell of 360 atoms whose shortest repeat is 18.2 Å. On a mesh of 6×6×6 wave vectors, which avoids Γ, the frequencies reach 14.75 THz and average 6.79 THz. The lowest is 0.33 THz, so none is imaginary.

The mesh's modes are spread as follows, per atom of the crystal. Each mode is divided among the elements by their shares of its kinetic energy.

| Frequency (THz) | All | F | Mg | Zn | Ni | Cs |
| --- | --- | --- | --- | --- | --- | --- |
| 0.00 to 0.49 | 0.0011 | 0.0003 | 0.0000 | 0.0001 | 0.0001 | 0.0006 |
| 0.49 to 0.98 | 0.0090 | 0.0020 | 0.0003 | 0.0007 | 0.0007 | 0.0053 |
| 0.98 to 1.48 | 0.0298 | 0.0055 | 0.0007 | 0.0018 | 0.0023 | 0.0195 |
| 1.48 to 1.97 | 0.1230 | 0.0105 | 0.0013 | 0.0035 | 0.0051 | 0.1026 |
| 1.97 to 2.46 | 0.2313 | 0.0136 | 0.0020 | 0.0045 | 0.0056 | 0.2056 |
| 2.46 to 2.95 | 0.2045 | 0.0075 | 0.0014 | 0.0042 | 0.0033 | 0.1880 |
| 2.95 to 3.44 | 0.0502 | 0.0149 | 0.0021 | 0.0107 | 0.0073 | 0.0151 |
| 3.44 to 3.93 | 0.1611 | 0.0570 | 0.0042 | 0.0293 | 0.0338 | 0.0367 |
| 3.93 to 4.43 | 0.1710 | 0.1059 | 0.0047 | 0.0307 | 0.0165 | 0.0132 |
| 4.43 to 4.92 | 0.0889 | 0.0617 | 0.0037 | 0.0161 | 0.0039 | 0.0035 |
| 4.92 to 5.41 | 0.1461 | 0.1195 | 0.0039 | 0.0148 | 0.0047 | 0.0032 |
| 5.41 to 5.90 | 0.1353 | 0.1096 | 0.0037 | 0.0154 | 0.0051 | 0.0015 |
| 5.90 to 6.39 | 0.1386 | 0.1085 | 0.0035 | 0.0198 | 0.0059 | 0.0009 |
| 6.39 to 6.88 | 0.1653 | 0.1325 | 0.0043 | 0.0177 | 0.0100 | 0.0009 |
| 6.88 to 7.38 | 0.1193 | 0.1007 | 0.0052 | 0.0051 | 0.0077 | 0.0005 |
| 7.38 to 7.87 | 0.1347 | 0.1153 | 0.0066 | 0.0054 | 0.0069 | 0.0005 |
| 7.87 to 8.36 | 0.1375 | 0.1182 | 0.0073 | 0.0045 | 0.0071 | 0.0004 |
| 8.36 to 8.85 | 0.0701 | 0.0597 | 0.0038 | 0.0020 | 0.0044 | 0.0002 |
| 8.85 to 9.34 | 0.1039 | 0.0831 | 0.0089 | 0.0041 | 0.0076 | 0.0002 |
| 9.34 to 9.83 | 0.1130 | 0.0883 | 0.0137 | 0.0033 | 0.0074 | 0.0003 |
| 9.83 to 10.33 | 0.0738 | 0.0576 | 0.0101 | 0.0012 | 0.0047 | 0.0001 |
| 10.33 to 10.82 | 0.0748 | 0.0609 | 0.0090 | 0.0008 | 0.0041 | 0.0001 |
| 10.82 to 11.31 | 0.0787 | 0.0530 | 0.0213 | 0.0005 | 0.0038 | 0.0001 |
| 11.31 to 11.80 | 0.0758 | 0.0509 | 0.0211 | 0.0006 | 0.0031 | 0.0001 |
| 11.80 to 12.29 | 0.0821 | 0.0564 | 0.0182 | 0.0010 | 0.0063 | 0.0001 |
| 12.29 to 12.78 | 0.0762 | 0.0536 | 0.0126 | 0.0008 | 0.0091 | 0.0001 |
| 12.78 to 13.28 | 0.0390 | 0.0275 | 0.0061 | 0.0005 | 0.0049 | 0.0001 |
| 13.28 to 13.77 | 0.0252 | 0.0170 | 0.0037 | 0.0003 | 0.0042 | 0.0000 |
| 13.77 to 14.26 | 0.0932 | 0.0754 | 0.0067 | 0.0003 | 0.0107 | 0.0001 |
| 14.26 to 14.75 | 0.0477 | 0.0338 | 0.0099 | 0.0003 | 0.0036 | 0.0001 |

#### Heat capacity and entropy

With x = hν/kT, a mode adds k·x²eˣ/(eˣ − 1)² to the heat capacity, k[x/(eˣ − 1) − ln(1 − e⁻ˣ)] to the entropy, and hν/2 + kT ln(1 − e⁻ˣ) to the free energy. These are averaged over the mesh, and given per atom. The mean square frequency is 59.17 THz², which corresponds to a Debye temperature of (h/k)·√(5⟨ν²⟩/3) = 477 K.

| T (K) | Free energy (meV) | Energy (meV) | Entropy (k) | Cv (k) | Cv (J/(g K)) |
| --- | --- | --- | --- | --- | --- |
| 0 | 42.11 | 42.11 | 0.0000 | 0.0000 | 0.0000 |
| 30 | 42.05 | 42.32 | 0.1073 | 0.2806 | 0.0487 |
| 40 | 41.91 | 42.65 | 0.2139 | 0.4709 | 0.0818 |
| 50 | 41.67 | 43.13 | 0.3395 | 0.6612 | 0.1148 |
| 75 | 40.56 | 45.05 | 0.6941 | 1.1089 | 0.1926 |
| 100 | 38.67 | 47.86 | 1.0671 | 1.4902 | 0.2588 |
| 125 | 35.97 | 51.42 | 1.4338 | 1.7955 | 0.3119 |
| 150 | 32.50 | 55.55 | 1.7831 | 2.0326 | 0.3530 |
| 200 | 23.42 | 65.06 | 2.4159 | 2.3544 | 0.4089 |
| 250 | 11.81 | 75.66 | 2.9638 | 2.5476 | 0.4425 |
| 300 | −2.01 | 86.91 | 3.4398 | 2.6686 | 0.4635 |
| 350 | −17.75 | 98.59 | 3.8575 | 2.7482 | 0.4773 |
| 400 | −35.19 | 110.56 | 4.2283 | 2.8029 | 0.4868 |
| 450 | −54.13 | 122.73 | 4.5608 | 2.8418 | 0.4936 |
| 500 | −74.44 | 135.03 | 4.8618 | 2.8704 | 0.4985 |
| 600 | −118.67 | 159.95 | 5.3888 | 2.9086 | 0.5052 |
| 700 | −167.10 | 185.12 | 5.8390 | 2.9322 | 0.5093 |
| 800 | −219.14 | 210.46 | 6.2317 | 2.9478 | 0.5120 |
| 900 | −274.37 | 235.91 | 6.5795 | 2.9586 | 0.5139 |
| 1000 | −332.44 | 261.44 | 6.8917 | 2.9664 | 0.5152 |

#### Stiffness

The cell was strained by ±0.6% in each of the six Voigt directions, with shears as engineering strains, and its atoms were relaxed each time. x, y and z are the Cartesian axes in which the conventional cell's unit vectors are a = (1.000, 0.000, 0.000), b = (0.337, −0.450, −0.827), c = (0.169, 0.536, −0.827). Stresses are in GPa, and positive in tension.

| Strain | xx | yy | zz | yz | xz | xy | Energy (meV/atom) | Largest shift (Å) |
| --- | --- | --- | --- | --- | --- | --- | --- | --- |
| +xx | 0.703 | 0.208 | 0.237 | 0.022 | 0.042 | 0.023 | 0.205 | 0.005 |
| −xx | −0.729 | −0.219 | −0.246 | −0.022 | −0.039 | −0.021 | 0.210 | 0.005 |
| +yy | 0.208 | 0.596 | 0.234 | 0.008 | −0.004 | 0.018 | 0.174 | 0.007 |
| −yy | −0.218 | −0.623 | −0.243 | −0.008 | 0.004 | −0.018 | 0.179 | 0.007 |
| +zz | 0.237 | 0.234 | 0.575 | −0.024 | −0.002 | −0.021 | 0.168 | 0.008 |
| −zz | −0.247 | −0.243 | −0.603 | 0.023 | 0.000 | 0.020 | 0.173 | 0.008 |
| +yz | 0.021 | 0.006 | −0.026 | 0.166 | −0.016 | 0.004 | 0.048 | 0.005 |
| −yz | −0.023 | −0.010 | 0.021 | −0.166 | 0.016 | −0.004 | 0.048 | 0.005 |
| +xz | 0.038 | −0.005 | −0.003 | −0.016 | 0.195 | 0.023 | 0.056 | 0.006 |
| −xz | −0.043 | 0.003 | −0.001 | 0.016 | −0.195 | −0.023 | 0.056 | 0.006 |
| +xy | 0.019 | 0.015 | −0.022 | 0.004 | 0.023 | 0.165 | 0.048 | 0.007 |
| −xy | −0.025 | −0.021 | 0.019 | −0.004 | −0.023 | −0.165 | 0.048 | 0.007 |

Each column of the stiffness is the difference between two such stresses over 0.012. So C₁₁ = (0.703 − (−0.729))/0.012 = 119.3 GPa. Making the matrix symmetric and giving it the relaxed structure's symmetry changes no entry by more than 0.1 GPa.

| C (GPa) | xx | yy | zz | yz | xz | xy |
| --- | --- | --- | --- | --- | --- | --- |
| xx | 119.3 | 35.6 | 40.3 | 3.7 | 6.7 | 3.7 |
| yy | 35.6 | 101.6 | 39.7 | 1.3 | −0.7 | 3.0 |
| zz | 40.3 | 39.7 | 98.2 | −3.9 | −0.2 | −3.5 |
| yz | 3.7 | 1.3 | −3.9 | 27.7 | −2.7 | 0.7 |
| xz | 6.7 | −0.7 | −0.2 | −2.7 | 32.5 | 3.9 |
| xy | 3.7 | 3.0 | −3.5 | 0.7 | 3.9 | 27.4 |

Its least eigenvalue is 24.0 GPa, so it resists every strain. Its inverse is the compliance S, and one over the sum of S's upper left nine entries is the static bulk modulus under even pressure, 60.7 GPa.

#### Grüneisen parameters

The force constants were calculated again in each of the twelve strained cells. A mode with eigenvector e and angular frequency ω then has γᵢ = −⟨e|∂D/∂εᵢ|e⟩/(2ω²) = −∂ln ω/∂εᵢ, where D is the dynamical matrix, and its volume parameter is the mean of γ along x, y and z. The optical modes at Γ are these. Modes within 0.005 THz share their mean. No separate long-range electric term is added to the phonons, so the splitting of longitudinal from transverse optical modes is missing at Γ and rough near it.

| Mode | THz | Mostly | γ xx | γ yy | γ zz | γ volume |
| --- | --- | --- | --- | --- | --- | --- |
| 4 | 1.80 | Cs 97% | 4.40 | 2.31 | 1.97 | 2.89 |
| 5 | 1.81 | Cs 97% | 4.39 | 2.34 | 1.92 | 2.88 |
| 6 | 1.87 | Cs 99% | 3.64 | 2.00 | 2.54 | 2.72 |
| 7 | 1.88 | Cs 99% | 3.64 | 2.00 | 2.54 | 2.72 |
| 8 | 2.07 | Cs 78% | 1.96 | 1.76 | 2.28 | 2.00 |
| 9 | 2.07 | Cs 81% | 2.02 | 2.39 | 1.75 | 2.05 |
| 10 | 2.10 | Cs 83% | 2.44 | 1.97 | 2.22 | 2.21 |
| 11 | 2.11 | Cs 80% | 1.85 | 2.10 | 2.39 | 2.11 |
| 12 | 2.13 | Cs 94% | 2.97 | 1.79 | 2.13 | 2.30 |
| 13 | 2.15 | Cs 82% | 1.87 | 1.80 | 1.73 | 1.80 |
| 14 | 2.15 | Cs 82% | 1.87 | 1.80 | 1.73 | 1.80 |
| 15 | 2.19 | Cs 89% | 1.42 | 2.69 | 2.25 | 2.12 |
| 16 | 2.20 | Cs 87% | 1.30 | 2.60 | 2.20 | 2.03 |
| 17 | 2.22 | Cs 78% | 1.31 | 1.56 | 1.56 | 1.48 |
| 18 | 2.23 | Cs 76% | 1.31 | 1.56 | 1.56 | 1.48 |
| 19 | 2.23 | Cs 88% | 2.85 | 2.18 | 2.15 | 2.39 |
| 20 | 2.24 | Cs 90% | 2.31 | 2.34 | 2.30 | 2.32 |
| 21 | 2.25 | Cs 92% | 2.63 | 2.14 | 2.46 | 2.41 |
| 22 | 2.29 | Cs 95% | 2.88 | 1.76 | 1.87 | 2.17 |
| 23 | 2.30 | Cs 96% | 2.92 | 1.78 | 1.87 | 2.19 |
| 24 | 2.39 | Cs 89% | 1.14 | 2.75 | 2.50 | 2.13 |
| 25 | 2.40 | Cs 89% | 1.17 | 2.75 | 2.45 | 2.12 |
| 26 | 2.48 | Cs 96% | 1.41 | 2.52 | 2.34 | 2.09 |
| 27 | 2.49 | Cs 96% | 1.43 | 2.54 | 2.30 | 2.09 |
| 28 | 2.59 | Cs 90% | 1.35 | 2.11 | 2.29 | 1.92 |
| 29 | 2.61 | Cs 91% | 1.14 | 2.28 | 2.22 | 1.88 |
| 30 | 2.64 | Cs 92% | 1.99 | 1.91 | 2.14 | 2.01 |
| 31 | 2.65 | Cs 96% | 2.73 | 1.68 | 1.79 | 2.06 |
| 32 | 2.66 | Cs 92% | 1.66 | 2.03 | 2.24 | 1.98 |
| 33 | 2.67 | Cs 97% | 1.66 | 1.90 | 1.61 | 1.72 |
| 34 | 2.69 | Cs 95% | 1.37 | 2.03 | 2.20 | 1.87 |
| 35 | 2.88 | Cs 92% | 1.22 | 2.37 | 2.00 | 1.86 |
| 36 | 2.89 | Cs 93% | 1.22 | 2.37 | 2.00 | 1.86 |
| 37 | 3.15 | Cs 41% | 3.37 | 1.41 | 1.61 | 2.13 |
| 38 | 3.18 | F 32% | 2.73 | 1.32 | 1.58 | 1.88 |
| 39 | 3.28 | F 42% | 2.58 | 1.37 | 1.50 | 1.82 |
| 40 | 3.48 | Zn 35% | 1.44 | 1.25 | 1.56 | 1.42 |
| 41 | 3.51 | F 34% | 1.84 | 1.41 | 1.57 | 1.61 |
| 42 | 3.65 | Cs 45% | 1.45 | 2.96 | 1.50 | 1.97 |
| 43 | 3.68 | Cs 40% | 1.41 | 1.79 | 2.86 | 2.02 |
| 44 | 3.76 | F 38% | 1.35 | 2.50 | 2.18 | 2.01 |
| 45 | 3.81 | F 38% | 1.27 | 2.71 | 1.94 | 1.97 |
| 46 | 3.85 | F 39% | 1.08 | 2.31 | 1.33 | 1.57 |
| 47 | 3.85 | F 40% | 1.05 | 1.28 | 2.36 | 1.57 |
| 48 | 3.90 | F 60% | 1.36 | 1.19 | 2.39 | 1.64 |
| 49 | 3.91 | F 59% | 1.02 | 2.73 | 1.11 | 1.62 |
| 50 | 3.98 | F 36% | 1.48 | 1.53 | 1.74 | 1.58 |
| 51 | 4.04 | F 99% | 0.15 | 3.35 | 3.07 | 2.19 |
| 52 | 4.05 | F 41% | 1.54 | 1.61 | 1.48 | 1.54 |
| 53 | 4.16 | F 39% | 1.04 | 1.22 | 1.25 | 1.17 |
| 54 | 4.23 | F 42% | 1.08 | 1.26 | 1.12 | 1.15 |
| 55 | 4.27 | F 42% | 1.06 | 1.44 | 1.62 | 1.37 |
| 56 | 4.30 | F 47% | 1.05 | 1.13 | 1.68 | 1.29 |
| 57 | 4.38 | F 94% | 0.28 | 3.11 | 3.01 | 2.13 |
| 58 | 4.40 | F 94% | 0.33 | 3.11 | 2.89 | 2.11 |
| 59 | 4.59 | F 52% | 1.08 | 1.96 | 2.24 | 1.76 |
| 60 | 4.65 | F 61% | 1.23 | 2.62 | 1.59 | 1.81 |
| 61 | 4.71 | F 70% | 1.84 | 2.05 | 1.78 | 1.89 |
| 62 | 4.74 | F 74% | 1.47 | 1.78 | 2.16 | 1.80 |
| 63 | 4.85 | F 84% | 1.17 | 1.44 | 1.23 | 1.28 |
| 64 | 4.86 | F 76% | 1.03 | 1.36 | 1.78 | 1.39 |
| 65 | 4.95 | F 60% | 1.28 | 1.56 | 1.68 | 1.51 |
| 66 | 4.98 | F 75% | 1.03 | 1.57 | 1.81 | 1.47 |
| 67 | 5.03 | F 52% | 1.30 | 1.36 | 1.96 | 1.54 |
| 68 | 5.06 | F 99% | 0.75 | 2.11 | 1.99 | 1.62 |
| 69 | 5.07 | F 80% | 1.25 | 0.82 | 1.37 | 1.15 |
| 70 | 5.13 | F 76% | 1.58 | 1.45 | 0.95 | 1.33 |
| 71 | 5.18 | F 84% | 1.19 | 1.47 | 1.11 | 1.26 |
| 72 | 5.28 | F 86% | 1.30 | 1.52 | 1.24 | 1.35 |
| 73 | 5.31 | F 99% | 0.34 | 1.64 | 1.58 | 1.19 |
| 74 | 5.41 | F 80% | 0.63 | 1.29 | 1.77 | 1.23 |
| 75 | 5.45 | F 91% | 0.99 | 1.83 | 1.69 | 1.51 |
| 76 | 5.48 | F 83% | 0.83 | 1.46 | 1.60 | 1.30 |
| 77 | 5.49 | F 89% | 1.08 | 1.73 | 1.66 | 1.49 |
| 78 | 5.57 | F 79% | 1.25 | 0.83 | 1.18 | 1.09 |
| 79 | 5.58 | F 77% | 1.27 | 1.18 | 0.90 | 1.12 |
| 80 | 5.74 | F 76% | 1.24 | 1.24 | 1.14 | 1.21 |
| 81 | 5.81 | F 79% | 1.04 | 1.26 | 1.03 | 1.11 |
| 82 | 6.03 | F 82% | 0.56 | 0.89 | 0.78 | 0.74 |
| 83 | 6.12 | F 85% | 0.66 | 1.09 | 0.84 | 0.86 |
| 84 | 6.16 | F 99% | 0.82 | 1.11 | 1.07 | 1.00 |
| 85 | 6.17 | F 74% | 0.62 | 1.01 | 1.37 | 1.00 |
| 86 | 6.19 | F 72% | 0.97 | 0.92 | 0.93 | 0.94 |
| 87 | 6.22 | F 64% | 1.36 | 1.57 | 1.20 | 1.38 |
| 88 | 6.26 | F 76% | 0.85 | 1.33 | 0.74 | 0.97 |
| 89 | 6.27 | F 62% | 0.99 | 0.95 | 1.82 | 1.25 |
| 90 | 6.32 | F 70% | 0.96 | 1.36 | 1.31 | 1.21 |
| 91 | 6.36 | F 79% | 1.39 | 1.23 | 1.02 | 1.21 |
| 92 | 6.51 | F 86% | 0.68 | 1.37 | 1.58 | 1.21 |
| 93 | 6.53 | F 81% | 0.81 | 0.89 | 1.00 | 0.90 |
| 94 | 6.55 | F 87% | 1.24 | 1.82 | 1.04 | 1.37 |
| 95 | 6.59 | F 85% | 0.79 | 1.32 | 1.65 | 1.25 |
| 96 | 6.64 | F 87% | 1.05 | 1.54 | 0.99 | 1.20 |
| 97 | 6.68 | F 85% | 0.97 | 1.18 | 1.27 | 1.14 |
| 98 | 6.75 | F 76% | 0.77 | 0.85 | 1.16 | 0.93 |
| 99 | 6.85 | F 72% | 0.82 | 0.92 | 0.73 | 0.82 |
| 100 | 6.91 | F 87% | 1.83 | 1.62 | 2.12 | 1.86 |
| 101 | 6.94 | F 79% | 1.49 | 1.50 | 0.92 | 1.30 |
| 102 | 7.11 | F 93% | 0.84 | 0.87 | 1.18 | 0.96 |
| 103 | 7.16 | F 79% | 1.08 | 1.17 | 0.95 | 1.07 |
| 104 | 7.20 | F 78% | 0.89 | 0.82 | 1.03 | 0.91 |
| 105 | 7.23 | F 75% | 0.79 | 0.67 | 0.70 | 0.72 |
| 106 | 7.31 | F 85% | 1.11 | 0.97 | 1.17 | 1.08 |
| 107 | 7.34 | F 95% | 0.93 | 1.40 | 0.97 | 1.10 |
| 108 | 7.39 | F 91% | 0.77 | 0.68 | 0.97 | 0.81 |
| 109 | 7.44 | F 89% | 1.81 | 1.26 | 1.44 | 1.50 |
| 110 | 7.47 | F 91% | 1.96 | 1.60 | 1.02 | 1.53 |
| 111 | 7.62 | F 87% | 2.28 | 1.74 | 1.25 | 1.75 |
| 112 | 7.66 | F 84% | 1.53 | 1.10 | 1.34 | 1.32 |
| 113 | 7.69 | F 80% | 0.90 | 1.07 | 1.72 | 1.23 |
| 114 | 7.74 | F 81% | 1.08 | 1.23 | 1.07 | 1.13 |
| 115 | 7.80 | F 76% | 1.15 | 1.29 | 1.50 | 1.31 |
| 116 | 7.93 | F 79% | 0.58 | 0.85 | 1.00 | 0.81 |
| 117 | 7.97 | F 87% | 0.80 | 1.08 | 1.29 | 1.05 |
| 118 | 8.01 | F 91% | 1.71 | 1.37 | 0.90 | 1.33 |
| 119 | 8.02 | F 95% | 1.44 | 1.16 | 1.52 | 1.37 |
| 120 | 8.14 | F 89% | 1.07 | 1.24 | 1.23 | 1.18 |
| 121 | 8.23 | F 91% | 1.40 | 1.09 | 0.85 | 1.11 |
| 122 | 8.25 | F 88% | 1.35 | 0.91 | 0.92 | 1.06 |
| 123 | 8.35 | F 83% | 0.59 | 0.78 | 0.87 | 0.75 |
| 124 | 8.37 | F 85% | 0.92 | 0.80 | 0.80 | 0.84 |
| 125 | 8.38 | F 94% | 1.71 | 1.11 | 0.99 | 1.27 |
| 126 | 8.59 | F 80% | 0.66 | 0.85 | 0.75 | 0.75 |
| 127 | 8.63 | F 80% | 0.56 | 0.77 | 0.82 | 0.72 |
| 128 | 8.95 | F 78% | 0.65 | 0.73 | 0.68 | 0.68 |
| 129 | 9.01 | F 76% | 0.84 | 0.78 | 1.10 | 0.91 |
| 130 | 9.08 | F 87% | 1.12 | 1.08 | 0.63 | 0.94 |
| 131 | 9.19 | F 80% | 1.71 | 1.45 | 1.46 | 1.54 |
| 132 | 9.21 | F 80% | 1.61 | 1.62 | 1.02 | 1.42 |
| 133 | 9.33 | F 77% | 0.86 | 0.63 | 0.70 | 0.73 |
| 134 | 9.42 | F 82% | 2.39 | 1.94 | 1.56 | 1.96 |
| 135 | 9.46 | F 71% | 1.13 | 1.28 | 1.01 | 1.14 |
| 136 | 9.50 | F 78% | 0.87 | 0.79 | 1.69 | 1.12 |
| 137 | 9.56 | F 88% | 1.00 | 1.08 | 1.41 | 1.16 |
| 138 | 9.58 | F 81% | 1.07 | 1.11 | 1.18 | 1.12 |
| 139 | 9.62 | F 79% | 0.98 | 1.02 | 1.14 | 1.05 |
| 140 | 9.72 | F 74% | 1.45 | 1.15 | 1.16 | 1.25 |
| 141 | 9.82 | F 72% | 1.53 | 1.37 | 1.42 | 1.44 |
| 142 | 9.94 | F 77% | 2.10 | 1.75 | 1.52 | 1.79 |
| 143 | 10.09 | F 86% | 2.32 | 1.85 | 1.52 | 1.90 |
| 144 | 10.19 | F 81% | 2.27 | 1.55 | 1.79 | 1.87 |
| 145 | 10.22 | F 77% | 2.21 | 1.79 | 1.80 | 1.93 |
| 146 | 10.33 | F 77% | 2.05 | 1.67 | 1.51 | 1.74 |
| 147 | 10.42 | F 89% | 1.99 | 1.01 | 1.61 | 1.53 |
| 148 | 10.66 | F 82% | 1.99 | 1.37 | 1.67 | 1.68 |
| 149 | 10.75 | F 82% | 2.08 | 1.20 | 1.41 | 1.56 |
| 150 | 10.90 | F 76% | 1.87 | 1.21 | 1.10 | 1.39 |
| 151 | 10.97 | F 69% | 2.63 | 2.04 | 2.14 | 2.27 |
| 152 | 11.07 | F 61% | 2.11 | 1.23 | 1.85 | 1.73 |
| 153 | 11.16 | F 50% | 2.18 | 1.57 | 1.37 | 1.71 |
| 154 | 11.21 | F 63% | 2.07 | 1.22 | 1.61 | 1.63 |
| 155 | 11.24 | F 63% | 1.68 | 1.01 | 1.17 | 1.29 |
| 156 | 11.40 | F 54% | 1.89 | 1.23 | 1.18 | 1.43 |
| 157 | 11.59 | F 51% | 1.86 | 1.56 | 1.12 | 1.51 |
| 158 | 11.80 | Mg 47% | 1.28 | 0.82 | 0.79 | 0.96 |
| 159 | 11.82 | F 91% | 1.86 | 1.27 | 0.99 | 1.38 |
| 160 | 11.95 | F 89% | 2.21 | 1.90 | 1.32 | 1.81 |
| 161 | 11.97 | F 55% | 1.81 | 1.27 | 1.20 | 1.43 |
| 162 | 12.17 | F 92% | 1.25 | 1.12 | 1.39 | 1.25 |
| 163 | 12.25 | F 66% | 1.92 | 0.63 | 0.60 | 1.05 |
| 164 | 12.30 | F 69% | 1.21 | 0.91 | 1.14 | 1.09 |
| 165 | 12.32 | F 61% | 1.39 | 0.85 | 1.04 | 1.09 |
| 166 | 12.73 | F 88% | 1.19 | 1.03 | 1.10 | 1.11 |
| 167 | 12.76 | F 84% | 1.21 | 1.10 | 1.09 | 1.13 |
| 168 | 12.86 | F 65% | 1.49 | 0.82 | 0.56 | 0.96 |
| 169 | 12.88 | F 65% | 1.25 | 0.69 | 1.06 | 1.00 |
| 170 | 12.91 | F 62% | 1.28 | 0.62 | 0.99 | 0.96 |
| 171 | 13.00 | F 58% | 1.50 | 0.72 | 0.60 | 0.94 |
| 172 | 13.67 | F 73% | 1.38 | 0.76 | 0.80 | 0.98 |
| 173 | 13.84 | F 62% | 1.40 | 0.65 | 0.74 | 0.93 |
| 174 | 13.94 | F 94% | 1.05 | 0.60 | 0.60 | 0.75 |
| 175 | 14.00 | F 83% | 1.60 | 1.24 | 1.17 | 1.34 |
| 176 | 14.03 | F 82% | 1.49 | 0.97 | 1.12 | 1.19 |
| 177 | 14.07 | F 97% | 1.02 | 0.50 | 0.55 | 0.69 |
| 178 | 14.08 | F 74% | 1.97 | 1.57 | 1.51 | 1.68 |
| 179 | 14.32 | F 62% | 1.28 | 0.71 | 0.76 | 0.91 |
| 180 | 14.62 | F 77% | 1.42 | 1.16 | 1.19 | 1.26 |

Over the whole mesh, with the branches numbered by frequency at each wave vector:

| Branch | Range (THz) | Mean γ | Its standard deviation | Heat capacity at 300 K (k) | Mostly |
| --- | --- | --- | --- | --- | --- |
| 1 | 0.33 to 1.54 | 2.11 | 0.48 | 0.997 | Cs 63% |
| 2 | 0.35 to 1.56 | 1.59 | 0.37 | 0.997 | Cs 65% |
| 3 | 0.52 to 1.70 | 2.04 | 0.33 | 0.996 | Cs 70% |
| 4 | 1.37 to 1.79 | 2.00 | 0.40 | 0.994 | Cs 76% |
| 5 | 1.55 to 1.82 | 2.23 | 0.41 | 0.994 | Cs 82% |
| 6 | 1.56 to 1.87 | 2.14 | 0.40 | 0.993 | Cs 83% |
| 7 | 1.65 to 1.89 | 2.31 | 0.38 | 0.993 | Cs 87% |
| 8 | 1.74 to 2.01 | 2.28 | 0.38 | 0.993 | Cs 88% |
| 9 | 1.80 to 2.04 | 2.33 | 0.36 | 0.992 | Cs 89% |
| 10 | 1.81 to 2.07 | 2.22 | 0.36 | 0.992 | Cs 85% |
| 11 | 1.88 to 2.11 | 2.26 | 0.32 | 0.992 | Cs 85% |
| 12 | 1.95 to 2.14 | 2.27 | 0.23 | 0.991 | Cs 86% |
| 13 | 2.02 to 2.16 | 2.19 | 0.22 | 0.991 | Cs 86% |
| 14 | 2.04 to 2.18 | 2.07 | 0.18 | 0.991 | Cs 85% |
| 15 | 2.06 to 2.23 | 2.06 | 0.13 | 0.990 | Cs 87% |
| 16 | 2.08 to 2.33 | 2.04 | 0.11 | 0.990 | Cs 87% |
| 17 | 2.17 to 2.36 | 2.07 | 0.10 | 0.989 | Cs 90% |
| 18 | 2.23 to 2.37 | 2.09 | 0.10 | 0.989 | Cs 91% |
| 19 | 2.26 to 2.39 | 2.07 | 0.13 | 0.989 | Cs 92% |
| 20 | 2.27 to 2.42 | 2.10 | 0.12 | 0.988 | Cs 92% |
| 21 | 2.28 to 2.43 | 2.06 | 0.12 | 0.988 | Cs 92% |
| 22 | 2.29 to 2.48 | 2.02 | 0.08 | 0.988 | Cs 91% |
| 23 | 2.30 to 2.50 | 2.02 | 0.08 | 0.988 | Cs 91% |
| 24 | 2.35 to 2.51 | 2.01 | 0.06 | 0.987 | Cs 91% |
| 25 | 2.39 to 2.51 | 2.02 | 0.06 | 0.987 | Cs 92% |
| 26 | 2.44 to 2.56 | 2.01 | 0.07 | 0.987 | Cs 93% |
| 27 | 2.49 to 2.57 | 1.97 | 0.08 | 0.987 | Cs 93% |
| 28 | 2.53 to 2.59 | 1.97 | 0.08 | 0.986 | Cs 92% |
| 29 | 2.55 to 2.61 | 1.98 | 0.07 | 0.986 | Cs 91% |
| 30 | 2.57 to 2.64 | 1.96 | 0.09 | 0.986 | Cs 92% |
| 31 | 2.59 to 2.66 | 1.93 | 0.10 | 0.986 | Cs 93% |
| 32 | 2.59 to 2.67 | 1.97 | 0.08 | 0.985 | Cs 93% |
| 33 | 2.62 to 2.69 | 1.97 | 0.06 | 0.985 | Cs 93% |
| 34 | 2.65 to 2.73 | 1.99 | 0.05 | 0.985 | Cs 92% |
| 35 | 2.68 to 2.89 | 2.00 | 0.06 | 0.984 | Cs 91% |
| 36 | 2.71 to 3.02 | 2.00 | 0.06 | 0.983 | Cs 87% |
| 37 | 3.05 to 3.30 | 1.92 | 0.17 | 0.979 | Cs 32% |
| 38 | 3.14 to 3.39 | 1.85 | 0.18 | 0.978 | F 30% |
| 39 | 3.20 to 3.53 | 1.76 | 0.18 | 0.976 | F 32% |
| 40 | 3.39 to 3.56 | 1.54 | 0.15 | 0.974 | Zn 32% |
| 41 | 3.46 to 3.62 | 1.62 | 0.09 | 0.973 | F 30% |
| 42 | 3.51 to 3.72 | 1.66 | 0.10 | 0.973 | F 31% |
| 43 | 3.64 to 3.78 | 1.78 | 0.09 | 0.971 | F 34% |
| 44 | 3.69 to 3.84 | 1.83 | 0.12 | 0.971 | F 35% |
| 45 | 3.71 to 3.85 | 1.82 | 0.10 | 0.970 | F 37% |
| 46 | 3.76 to 3.87 | 1.80 | 0.10 | 0.970 | F 39% |
| 47 | 3.78 to 3.91 | 1.71 | 0.10 | 0.969 | F 39% |
| 48 | 3.82 to 3.96 | 1.64 | 0.11 | 0.968 | F 41% |
| 49 | 3.85 to 4.03 | 1.56 | 0.09 | 0.968 | F 42% |
| 50 | 3.91 to 4.07 | 1.51 | 0.08 | 0.967 | F 43% |
| 51 | 3.96 to 4.10 | 1.51 | 0.13 | 0.966 | F 48% |
| 52 | 4.03 to 4.19 | 1.62 | 0.21 | 0.965 | F 58% |
| 53 | 4.07 to 4.23 | 1.67 | 0.21 | 0.964 | F 60% |
| 54 | 4.09 to 4.26 | 1.68 | 0.22 | 0.963 | F 62% |
| 55 | 4.18 to 4.32 | 1.63 | 0.23 | 0.962 | F 60% |
| 56 | 4.22 to 4.34 | 1.69 | 0.25 | 0.962 | F 69% |
| 57 | 4.27 to 4.39 | 1.86 | 0.19 | 0.961 | F 75% |
| 58 | 4.29 to 4.42 | 1.97 | 0.12 | 0.960 | F 80% |
| 59 | 4.34 to 4.58 | 1.89 | 0.15 | 0.959 | F 72% |
| 60 | 4.37 to 4.62 | 1.77 | 0.13 | 0.958 | F 65% |
| 61 | 4.44 to 4.72 | 1.67 | 0.12 | 0.957 | F 65% |
| 62 | 4.52 to 4.79 | 1.62 | 0.14 | 0.955 | F 67% |
| 63 | 4.66 to 4.84 | 1.59 | 0.15 | 0.953 | F 68% |
| 64 | 4.74 to 5.00 | 1.48 | 0.11 | 0.951 | F 81% |
| 65 | 4.85 to 5.06 | 1.40 | 0.14 | 0.949 | F 81% |
| 66 | 4.90 to 5.14 | 1.48 | 0.15 | 0.948 | F 76% |
| 67 | 4.95 to 5.19 | 1.42 | 0.11 | 0.947 | F 80% |
| 68 | 4.96 to 5.23 | 1.37 | 0.10 | 0.946 | F 81% |
| 69 | 4.98 to 5.28 | 1.31 | 0.08 | 0.945 | F 83% |
| 70 | 5.03 to 5.34 | 1.30 | 0.08 | 0.944 | F 83% |
| 71 | 5.17 to 5.36 | 1.31 | 0.09 | 0.943 | F 83% |
| 72 | 5.23 to 5.41 | 1.37 | 0.12 | 0.942 | F 84% |
| 73 | 5.29 to 5.46 | 1.39 | 0.12 | 0.940 | F 85% |
| 74 | 5.35 to 5.47 | 1.38 | 0.12 | 0.939 | F 83% |
| 75 | 5.42 to 5.53 | 1.35 | 0.14 | 0.939 | F 83% |
| 76 | 5.45 to 5.60 | 1.32 | 0.16 | 0.938 | F 82% |
| 77 | 5.49 to 5.65 | 1.14 | 0.12 | 0.936 | F 80% |
| 78 | 5.57 to 5.75 | 1.05 | 0.08 | 0.935 | F 80% |
| 79 | 5.59 to 5.83 | 1.06 | 0.09 | 0.933 | F 80% |
| 80 | 5.66 to 5.90 | 1.09 | 0.10 | 0.932 | F 79% |
| 81 | 5.74 to 5.99 | 1.07 | 0.09 | 0.930 | F 80% |
| 82 | 5.80 to 6.05 | 1.02 | 0.10 | 0.928 | F 79% |
| 83 | 5.87 to 6.13 | 1.02 | 0.09 | 0.926 | F 79% |
| 84 | 6.02 to 6.18 | 1.07 | 0.08 | 0.924 | F 76% |
| 85 | 6.10 to 6.22 | 1.03 | 0.11 | 0.923 | F 79% |
| 86 | 6.15 to 6.29 | 1.04 | 0.11 | 0.921 | F 79% |
| 87 | 6.19 to 6.32 | 1.06 | 0.10 | 0.920 | F 78% |
| 88 | 6.26 to 6.37 | 1.06 | 0.09 | 0.919 | F 79% |
| 89 | 6.28 to 6.43 | 1.10 | 0.11 | 0.918 | F 79% |
| 90 | 6.33 to 6.48 | 1.13 | 0.10 | 0.917 | F 79% |
| 91 | 6.36 to 6.51 | 1.12 | 0.11 | 0.916 | F 79% |
| 92 | 6.41 to 6.55 | 1.08 | 0.11 | 0.915 | F 80% |
| 93 | 6.45 to 6.58 | 1.07 | 0.11 | 0.914 | F 80% |
| 94 | 6.49 to 6.62 | 1.08 | 0.11 | 0.913 | F 80% |
| 95 | 6.52 to 6.68 | 1.02 | 0.12 | 0.912 | F 80% |
| 96 | 6.54 to 6.72 | 0.99 | 0.12 | 0.911 | F 80% |
| 97 | 6.60 to 6.78 | 0.98 | 0.10 | 0.909 | F 80% |
| 98 | 6.70 to 6.85 | 1.06 | 0.15 | 0.908 | F 81% |
| 99 | 6.76 to 6.90 | 1.05 | 0.13 | 0.906 | F 81% |
| 100 | 6.80 to 6.99 | 1.10 | 0.17 | 0.904 | F 81% |
| 101 | 6.85 to 7.05 | 1.15 | 0.16 | 0.903 | F 81% |
| 102 | 6.95 to 7.13 | 1.12 | 0.16 | 0.900 | F 82% |
| 103 | 7.04 to 7.21 | 1.20 | 0.21 | 0.898 | F 85% |
| 104 | 7.11 to 7.25 | 1.33 | 0.30 | 0.896 | F 86% |
| 105 | 7.22 to 7.30 | 1.31 | 0.23 | 0.895 | F 86% |
| 106 | 7.27 to 7.38 | 1.36 | 0.21 | 0.893 | F 86% |
| 107 | 7.30 to 7.44 | 1.43 | 0.26 | 0.892 | F 87% |
| 108 | 7.35 to 7.50 | 1.43 | 0.29 | 0.890 | F 86% |
| 109 | 7.42 to 7.59 | 1.36 | 0.24 | 0.888 | F 86% |
| 110 | 7.47 to 7.65 | 1.28 | 0.19 | 0.886 | F 86% |
| 111 | 7.57 to 7.71 | 1.40 | 0.17 | 0.884 | F 85% |
| 112 | 7.64 to 7.77 | 1.31 | 0.21 | 0.882 | F 85% |
| 113 | 7.71 to 7.82 | 1.28 | 0.19 | 0.881 | F 85% |
| 114 | 7.75 to 7.90 | 1.23 | 0.16 | 0.879 | F 85% |
| 115 | 7.81 to 7.92 | 1.22 | 0.15 | 0.878 | F 85% |
| 116 | 7.86 to 7.99 | 1.23 | 0.14 | 0.877 | F 87% |
| 117 | 7.90 to 8.02 | 1.17 | 0.12 | 0.875 | F 87% |
| 118 | 7.95 to 8.08 | 1.14 | 0.15 | 0.874 | F 86% |
| 119 | 8.02 to 8.13 | 1.12 | 0.14 | 0.872 | F 86% |
| 120 | 8.07 to 8.22 | 1.18 | 0.13 | 0.870 | F 87% |
| 121 | 8.17 to 8.27 | 1.03 | 0.14 | 0.868 | F 85% |
| 122 | 8.22 to 8.34 | 0.91 | 0.13 | 0.866 | F 84% |
| 123 | 8.30 to 8.41 | 0.95 | 0.13 | 0.864 | F 86% |
| 124 | 8.36 to 8.45 | 0.96 | 0.13 | 0.862 | F 87% |
| 125 | 8.39 to 8.53 | 0.82 | 0.10 | 0.860 | F 84% |
| 126 | 8.49 to 8.61 | 0.74 | 0.08 | 0.858 | F 84% |
| 127 | 8.53 to 8.70 | 0.80 | 0.09 | 0.856 | F 87% |
| 128 | 8.90 to 9.02 | 0.73 | 0.07 | 0.845 | F 82% |
| 129 | 8.97 to 9.08 | 0.90 | 0.10 | 0.843 | F 79% |
| 130 | 9.03 to 9.13 | 0.97 | 0.11 | 0.841 | F 83% |
| 131 | 9.10 to 9.23 | 1.19 | 0.17 | 0.839 | F 81% |
| 132 | 9.17 to 9.30 | 1.17 | 0.15 | 0.837 | F 78% |
| 133 | 9.23 to 9.35 | 1.13 | 0.18 | 0.835 | F 77% |
| 134 | 9.29 to 9.43 | 1.31 | 0.26 | 0.832 | F 77% |
| 135 | 9.35 to 9.50 | 1.24 | 0.16 | 0.830 | F 77% |
| 136 | 9.41 to 9.58 | 1.16 | 0.15 | 0.828 | F 79% |
| 137 | 9.48 to 9.63 | 1.16 | 0.16 | 0.826 | F 81% |
| 138 | 9.55 to 9.69 | 1.22 | 0.13 | 0.824 | F 81% |
| 139 | 9.61 to 9.78 | 1.32 | 0.15 | 0.821 | F 77% |
| 140 | 9.72 to 9.89 | 1.25 | 0.17 | 0.818 | F 75% |
| 141 | 9.80 to 10.07 | 1.63 | 0.21 | 0.815 | F 74% |
| 142 | 9.88 to 10.17 | 1.78 | 0.14 | 0.811 | F 75% |
| 143 | 10.01 to 10.26 | 1.83 | 0.11 | 0.807 | F 79% |
| 144 | 10.15 to 10.33 | 1.84 | 0.10 | 0.803 | F 84% |
| 145 | 10.21 to 10.45 | 1.72 | 0.13 | 0.800 | F 82% |
| 146 | 10.33 to 10.55 | 1.66 | 0.10 | 0.797 | F 84% |
| 147 | 10.41 to 10.63 | 1.65 | 0.10 | 0.794 | F 83% |
| 148 | 10.49 to 10.79 | 1.66 | 0.11 | 0.791 | F 80% |
| 149 | 10.61 to 10.87 | 1.68 | 0.19 | 0.786 | F 77% |
| 150 | 10.76 to 11.02 | 1.59 | 0.23 | 0.781 | F 74% |
| 151 | 10.90 to 11.10 | 1.54 | 0.17 | 0.777 | F 70% |
| 152 | 11.01 to 11.19 | 1.63 | 0.18 | 0.773 | F 63% |
| 153 | 11.12 to 11.29 | 1.70 | 0.13 | 0.770 | F 63% |
| 154 | 11.21 to 11.43 | 1.68 | 0.13 | 0.767 | F 62% |
| 155 | 11.23 to 11.54 | 1.62 | 0.13 | 0.763 | F 64% |
| 156 | 11.34 to 11.71 | 1.51 | 0.15 | 0.759 | F 63% |
| 157 | 11.52 to 11.75 | 1.50 | 0.19 | 0.755 | F 68% |
| 158 | 11.58 to 11.86 | 1.53 | 0.19 | 0.752 | F 77% |
| 159 | 11.69 to 11.92 | 1.40 | 0.22 | 0.748 | F 75% |
| 160 | 11.79 to 12.06 | 1.35 | 0.24 | 0.745 | F 67% |
| 161 | 11.96 to 12.17 | 1.23 | 0.21 | 0.741 | F 67% |
| 162 | 12.08 to 12.26 | 1.12 | 0.10 | 0.736 | F 70% |
| 163 | 12.20 to 12.31 | 1.08 | 0.06 | 0.733 | F 65% |
| 164 | 12.27 to 12.37 | 1.09 | 0.04 | 0.731 | F 64% |
| 165 | 12.30 to 12.64 | 1.08 | 0.04 | 0.727 | F 65% |
| 166 | 12.36 to 12.72 | 1.05 | 0.07 | 0.724 | F 67% |
| 167 | 12.49 to 12.80 | 1.05 | 0.06 | 0.719 | F 77% |
| 168 | 12.66 to 12.87 | 1.13 | 0.07 | 0.715 | F 80% |
| 169 | 12.74 to 13.26 | 1.13 | 0.07 | 0.704 | F 70% |
| 170 | 12.93 to 13.48 | 1.10 | 0.08 | 0.699 | F 67% |
| 171 | 12.97 to 13.66 | 1.05 | 0.10 | 0.693 | F 66% |
| 172 | 13.66 to 13.87 | 0.95 | 0.04 | 0.678 | F 71% |
| 173 | 13.80 to 13.93 | 0.92 | 0.06 | 0.674 | F 70% |
| 174 | 13.91 to 14.01 | 0.79 | 0.07 | 0.671 | F 87% |
| 175 | 13.99 to 14.07 | 0.80 | 0.09 | 0.668 | F 85% |
| 176 | 14.02 to 14.16 | 0.77 | 0.19 | 0.666 | F 91% |
| 177 | 14.07 to 14.33 | 1.05 | 0.31 | 0.663 | F 77% |
| 178 | 14.09 to 14.43 | 1.43 | 0.15 | 0.658 | F 72% |
| 179 | 14.30 to 14.53 | 1.34 | 0.14 | 0.654 | F 71% |
| 180 | 14.36 to 14.75 | 1.34 | 0.13 | 0.649 | F 70% |

#### Expansion to first order

Warming at a fixed cell builds up a thermal pressure, positive in compression, whose slope with temperature is Σ c·γᵢ/V over the modes, where c is a mode's heat capacity. Letting the cell yield turns that into α = S·Σ c·γ/V. At 300 K, Cv = 2.6686 k per atom and V = 15.465 Å³ per atom, so Cv/V = 2.3825 MPa/K.

| Direction | γ, weighted by heat capacity | Thermal pressure's slope (MPa/K) | α (10⁻⁶/K) |
| --- | --- | --- | --- |
| xx | 1.462 | 3.483 | 15.91 |
| yy | 1.508 | 3.593 | 21.57 |
| zz | 1.505 | 3.585 | 21.16 |
| yz | −0.002 | −0.004 | −0.53 |
| xz | −0.014 | −0.034 | −3.58 |
| xy | −0.009 | −0.021 | −2.08 |

The first three add up to a volume coefficient of 58.6×10⁻⁶/K, and the shears are engineering strains. The tensor's principal values are 15.2, 21.7, 21.8×10⁻⁶/K. Zero-point motion alone swells the static cell by 0.95% in volume. The heat capacity at constant pressure adds T·V·α·C·α, which is 0.0702 k per atom at 300 K.

| T (K) | γ = αBV/Cv | α along a (10⁻⁶/K) | along b | along c | α volume | Volume over the static one (%) | Cp (J/(K mol of atoms)) |
| --- | --- | --- | --- | --- | --- | --- | --- |
| 30 | 2.010 | 2.45 | 2.96 | 2.94 | 8.29 | 0.955 | 2.334 |
| 40 | 1.948 | 3.67 | 5.00 | 4.97 | 13.48 | 0.966 | 3.919 |
| 50 | 1.879 | 4.67 | 6.95 | 6.91 | 18.26 | 0.982 | 5.507 |
| 75 | 1.736 | 6.80 | 11.04 | 10.98 | 28.30 | 1.041 | 9.254 |
| 100 | 1.648 | 8.72 | 14.06 | 13.98 | 36.11 | 1.122 | 12.464 |
| 125 | 1.595 | 10.41 | 16.25 | 16.17 | 42.11 | 1.220 | 15.055 |
| 150 | 1.562 | 11.81 | 17.84 | 17.76 | 46.67 | 1.331 | 17.085 |
| 200 | 1.525 | 13.83 | 19.88 | 19.79 | 52.77 | 1.581 | 19.891 |
| 250 | 1.506 | 15.10 | 21.05 | 20.96 | 56.39 | 1.855 | 21.632 |
| 300 | 1.495 | 15.91 | 21.76 | 21.68 | 58.64 | 2.143 | 22.772 |
| 350 | 1.488 | 16.45 | 22.23 | 22.14 | 60.12 | 2.440 | 23.566 |
| 400 | 1.484 | 16.82 | 22.54 | 22.45 | 61.13 | 2.743 | 24.150 |
| 450 | 1.480 | 17.09 | 22.77 | 22.68 | 61.85 | 3.050 | 24.602 |
| 500 | 1.478 | 17.29 | 22.93 | 22.84 | 62.38 | 3.361 | 24.966 |
| 600 | 1.475 | 17.55 | 23.15 | 23.06 | 63.08 | 3.989 | 25.534 |
| 700 | 1.473 | 17.72 | 23.28 | 23.19 | 63.52 | 4.622 | 25.977 |
| 800 | 1.472 | 17.82 | 23.37 | 23.28 | 63.80 | 5.259 | 26.351 |
| 900 | 1.471 | 17.90 | 23.43 | 23.34 | 64.00 | 5.898 | 26.684 |

Under 30 K the mesh is too coarse for the few modes that count. By 1000 K the strain from warming has passed 1.7% in the mean or 3% in one direction, and a theory of first order gives no value.

#### The quasi-harmonic approximation over volume

At each of these volumes the cell's shape and the atoms were relaxed in the static potential, and the phonons were calculated again. Energies are in meV per atom, the static one being measured from the static minimum.

| Change (%) | Volume (Å³/atom) | Static energy | Static pressure (GPa) | Lowest mode (THz) | Mean (THz) | Phonons' free energy at 0 K | 300 K | 600 K | 900 K | In the fit |
| --- | --- | --- | --- | --- | --- | --- | --- | --- | --- | --- |
| −3.5 | 14.924 | 3.85 | 2.360 | 0.35 | 7.113 | 44.12 | 2.40 | −110.51 | −262.31 | yes |
| −2.0 | 15.156 | 1.22 | 1.288 | 0.34 | 6.971 | 43.25 | 0.50 | −114.01 | −267.48 | yes |
| −1.0 | 15.310 | 0.30 | 0.625 | 0.33 | 6.879 | 42.67 | −0.76 | −116.34 | −270.92 | yes |
| 0.0 | 15.465 | 0.00 | 0.000 | 0.33 | 6.789 | 42.11 | −2.01 | −118.67 | −274.37 | yes |
| 1.0 | 15.620 | 0.29 | −0.590 | 0.32 | 6.700 | 41.56 | −3.27 | −121.02 | −277.83 | yes |
| 2.0 | 15.774 | 1.13 | −1.145 | 0.32 | 6.613 | 41.02 | −4.53 | −123.37 | −281.33 | yes |
| 3.5 | 16.006 | 3.35 | −1.919 | 0.31 | 6.484 | 40.22 | −6.44 | −126.95 | −286.62 | yes |
| 5.0 | 16.238 | 6.65 | −2.627 | 0.30 | 6.359 | 39.45 | −8.35 | −130.56 | −291.98 | yes |
| 7.0 | 16.547 | 12.56 | −3.475 | 0.28 | 6.194 | 38.43 | −10.99 | −135.55 | −299.38 | yes |
| 9.5 | 16.934 | 22.09 | −4.397 | 0.18 | 5.992 | 37.17 | −14.48 | −142.21 | −309.28 | yes |

The static energy is fitted by a third-order Birch–Murnaghan curve, which gives the calculated pressures within 0.01 GPa, and the phonons' free energy by a parabola, which misses it at 300 K by at most 0.063 meV per atom. Their sum F is least at the equilibrium volume. There B = V·∂²F/∂V², α = (∂s/∂V)/B with s the entropy, and Cp = Cv + T·V·B·α².

| T (K) | Volume (Å³/atom) | B (GPa) | α volume (10⁻⁶/K) | The same to first order | Cp (J/(K mol of atoms)) |
| --- | --- | --- | --- | --- | --- |
| 0 | 15.6137 | 58.7 | 0.0 | 0.0 | 0.000 |
| 50 | 15.6198 | 58.4 | 19.9 | 18.3 | 5.632 |
| 75 | 15.6293 | 58.1 | 30.9 | 28.3 | 9.416 |
| 100 | 15.6434 | 57.6 | 39.6 | 36.1 | 12.653 |
| 125 | 15.6605 | 57.1 | 46.5 | 42.1 | 15.261 |
| 150 | 15.6796 | 56.6 | 52.0 | 46.7 | 17.302 |
| 200 | 15.7238 | 55.4 | 60.0 | 52.8 | 20.126 |
| 250 | 15.7735 | 54.1 | 65.8 | 56.4 | 21.891 |
| 300 | 15.8273 | 52.8 | 70.2 | 58.6 | 23.072 |
| 350 | 15.8846 | 51.5 | 74.1 | 60.1 | 23.922 |
| 400 | 15.9449 | 50.2 | 77.7 | 61.1 | 24.580 |
| 450 | 16.0083 | 48.8 | 81.2 | 61.8 | 25.126 |
| 500 | 16.0751 | 47.4 | 84.7 | 62.4 | 25.607 |
| 600 | 16.2179 | 44.5 | 92.3 | 63.1 | 26.485 |
| 700 | 16.3747 | 41.5 | 100.8 | 63.5 | 27.364 |
| 800 | 16.5491 | 38.3 | 111.1 | 63.8 | 28.348 |
| 900 | 16.7441 | 35.0 | 123.8 | 64.0 | 29.534 |

By 1000 K the least free energy has left the volumes in the fit, and no value is given.

#### Error bars

The first-order calculation was repeated with a supercell of 240 atoms, a mesh of 4×6×6 and strains of ±1.0%. Its lowest mode is 0.32 THz. At 300 K the two runs give the following.

| Run | α along a (10⁻⁶/K) | along b | along c | α volume | γ = αBV/Cv | Static B (GPa) | Cp (J/(K mol of atoms)) | Entropy (J/(K mol of atoms)) |
| --- | --- | --- | --- | --- | --- | --- | --- | --- |
| Main | 15.91 | 21.76 | 21.68 | 58.64 | 1.49 | 60.73 | 22.77 | 28.60 |
| Repeated | 15.90 | 21.74 | 21.77 | 58.73 | 1.50 | 60.75 | 22.78 | 28.60 |

The fit over volume was repeated without an outer volume.

| Fit | B (GPa) | α volume (10⁻⁶/K) |
| --- | --- | --- |
| All volumes | 52.82 | 70.25 |
| Without the smallest | 52.57 | 70.17 |
| Without the largest | 53.49 | 68.86 |

The potential was tested against r²SCAN+rVV10 (with parallel spins, and U = 2.60 eV on Ni, from the calculation of U) in a cell of 60 atoms of ordering F2-55, at rest and with every atom moved at random by about 0.06 Å along each axis, one way and then the opposite way. The part of the forces that changes sign is harmonic, and the part that keeps its sign is anharmonic.

| Part | DFT's rms force (eV/Å) | The potential's over DFT's, by least squares | Rms miss |
| --- | --- | --- | --- |
| Harmonic | 0.5276 | 0.99 | 4% |
| Anharmonic | 0.1201 | 0.99 | 3% |

Scaling each set of constants to match DFT gives a further row. The expansion goes as the cubic constants over the square of the harmonic ones, γ as their plain ratio, B as the harmonic ones, and the entropy as −1.5R times their logarithm.

| Value | Source | Arithmetic | Change |
| --- | --- | --- | --- |
| Volume expansion, first order (10⁻⁶/K) | supercell, mesh and strain | 58.73 − 58.64 | 0.09 |
| Volume expansion, first order (10⁻⁶/K) | the two theories | 70.25 − 58.64 | 11.61 |
| Volume expansion, first order (10⁻⁶/K) | the potential against DFT | 58.64 × (0.99²/0.99 − 1) | −0.59 |
| Volume expansion, quasi-harmonic over volume (10⁻⁶/K) | the two theories | 58.64 − 70.25 | −11.61 |
| Volume expansion, quasi-harmonic over volume (10⁻⁶/K) | the fit's range | 68.86 − 70.25 | −1.39 |
| Volume expansion, quasi-harmonic over volume (10⁻⁶/K) | the potential against DFT | 70.25 × (0.99²/0.99 − 1) | −0.70 |
| Grüneisen parameter, αBV/Cv | supercell, mesh and strain | 1.50 − 1.49 | 0.01 |
| Grüneisen parameter, αBV/Cv | the two theories | 11.61 × 0.0255, which is BV/Cv in 10⁶ K | 0.30 |
| Grüneisen parameter, αBV/Cv | the potential against DFT | 1.49 × (0.99/0.99 − 1) | 0.00 |
| Cp (J/(K mol of atoms)) | supercell, mesh and strain | 22.78 − 22.77 | 0.01 |
| Cp (J/(K mol of atoms)) | the expansion's bar | 2 × 11.63/58.64 × 0.58, which is Cp − Cv | 0.23 |
| Vibrational entropy (J/(K mol of atoms)) | supercell, mesh and strain | 28.60 − 28.60 | 0.00 |
| Vibrational entropy (J/(K mol of atoms)) | the potential against DFT | 1.5R × ln 0.99 | −0.13 |
| Static bulk modulus (GPa) | supercell, mesh and strain | 60.75 − 60.73 | 0.02 |
| Static bulk modulus (GPa) | the potential against DFT | 60.73 × (1/0.99 − 1) | 0.61 |
| Bulk modulus, quasi-harmonic over volume (GPa) | the fit's range | 53.49 − 52.82 | 0.67 |
| Bulk modulus, quasi-harmonic over volume (GPa) | the potential against DFT | 52.82 × (1/0.99 − 1) | 0.53 |

A value's bar is the root of the sum of the squares of its changes, and at least one in the last place that is printed.

### The polymorph's values

| At 300 K | Value | Error bar | The bar covers | Spread among orderings |
| --- | --- | --- | --- | --- |
| Volume expansion, first order (10⁻⁶/K) | 59.0 | ±10.1 | supercell, mesh and strain; the two theories; the potential against DFT | 0.1 |
| Volume expansion, quasi-harmonic over volume (10⁻⁶/K) | 68.8 | ±10.3 | the two theories; the fit's range; the potential against DFT | 0.4 |
| Grüneisen parameter, αBV/Cv | 1.49 | ±0.25 | supercell, mesh and strain; the two theories; the potential against DFT | 0.00 |
| Cp (J/(K mol of atoms)) | 22.80 | ±0.20 | supercell, mesh and strain; the expansion's bar | 0.01 |
| Vibrational entropy (J/(K mol of atoms)) | 28.57 | ±0.36 | supercell, mesh and strain; the potential against DFT | 0.01 |
| Static bulk modulus (GPa) | 60.1 | ±1.8 | supercell, mesh and strain; the potential against DFT | 0.2 |
| Bulk modulus, quasi-harmonic over volume (GPa) | 52.9 | ±1.6 | the fit's range; the potential against DFT | 0.0 |
| Cp (J/(g K)) | 0.476 | ±0.004 | supercell, mesh and strain; the expansion's bar | 0.000 |
| Debye temperature of the hot limit, from the mean square frequency (K) | 473 | not calculated | nothing | 1 |

The linear expansion of ordering F2-1 at 300 K, to first order and in 10⁻⁶/K, is:

| Run | Along a | Along b | Along c | Least principal value | Middle | Greatest |
| --- | --- | --- | --- | --- | --- | --- |
| Main | 16.4 | 21.7 | 21.7 | 15.7 | 21.6 | 21.7 |
| Repeated with other settings | 16.3 | 21.7 | 21.7 | 15.7 | 21.7 | 21.7 |

As a test, six supercells were drawn from the harmonic phonons' own distribution of displacements, with zero-point motion. This is the rms force that the harmonic constants miss in them, as a share of the whole, at the first of 100, 300 and 600 K where it passes 40%. A large share need not shift an element's mean frequency much.

| T (K) | All atoms of ordering F2-1 | F | Mg | Ni | Zn | Cs |
| --- | --- | --- | --- | --- | --- | --- |
| 300 | 33% | 32% | 42% | 29% | 39% | 25% |

| T (K) | All atoms of ordering F2-55 | F | Mg | Zn | Ni | Cs |
| --- | --- | --- | --- | --- | --- | --- |
| 600 | 41% | 39% | 45% | 48% | 41% | 38% |

Each error bar is the weighted mean of the orderings' own. No bar covers anharmonicity beyond the quasi-harmonic level or the functional's error. The test against DFT enters only as overall ratios of the forces in a fixed cell, and strains nothing, so the potential's error can be far over these bars, most of all in the bulk modulus. The potential has no spins, so magnetic order, its heat capacity and its coupling to the lattice are left out. For Mg in ordering F2-1 42% of the rms force isn't harmonic at 300 K, so that element's motion is rough from there. In ordering F2-55 41% of the rms force at 600 K isn't harmonic, so its values at that temperature and above are rough. No separate long-range electric term is added to the phonons, so the splitting of longitudinal from transverse optical modes is missing at Γ and rough near it. Values above room temperature assume that the phase survives.

The route over volume fits a parabola to the phonons' free energy and entropy. On the same volumes, other polynomials give:

| T (K) | Fit | Volume expansion (10⁻⁶/K) | Bulk modulus (GPa) |
| --- | --- | --- | --- |
| 900 | Parabola, as above | 110.6 | 37.4 |
| 900 | Cubic | 128.4 | 33.0 |
| 900 | Quartic | 144.0 | 29.8 |

So these quasi-harmonic values hang on the fit's order, which no bar covers. The higher orders also follow the noise more, so they don't replace the parabola's.

## Thermal conductivity of the lattice of polymorph F2

The phonons here are calculated in the learned interatomic potential that was used for the structure search.

Phonons carry heat in two ways. Each mode travels as a particle until it is scattered, which gives κ = Σ c·v·v·τ/V from its heat capacity c, group velocity v and lifetime τ. Where branches lie closer together than their widths, heat also passes between them like a wave. That second part, the coherence, comes from the terms of the Green–Kubo formula that join two different branches at one wave vector, each weighted by a Lorentzian of their difference in frequency with the sum of their widths. It is negligible in simple crystals, but its share grows with temperature, and it can dominate in large or soft cells. Both need the modes' widths, and so the cubic part of the energy.

Polymorph F2 is an ensemble of orderings. The values are for ordering F2-1 (P1, 60 atoms) and ordering F2-55 (P1, 60 atoms), which stand for 92% and 8% of its weight at 300 K, each for itself and for any uncalculated orderings that are assigned to it. Its values are their averages with those weights, scaled to add up to one, at every temperature, and a spread is their weighted standard deviation. Each is a periodic ordering, so disorder within a crystal isn't included.

### Ordering F2-1

The structure (60 atoms in the primitive cell) is at rest in the potential, and its harmonic constants come from a supercell of 360 atoms.

#### How anharmonic it is

Six supercells were drawn at each temperature from the harmonic phonons' own distribution of displacements, with zero-point motion and without modes under 0.3 THz. The measure is the rms of the force that the harmonic constants miss, over the rms of the whole force. Perturbation theory is taken here to be rough where that passes 0.4.

| T (K) | All atoms | F | Mg | Ni | Zn | Cs |
| --- | --- | --- | --- | --- | --- | --- |
| 100 | 0.226 | 0.217 | 0.242 | 0.230 | 0.282 | 0.161 |
| 300 | 0.328 | 0.315 | 0.421 | 0.293 | 0.390 | 0.245 |
| 600 | 0.384 | 0.369 | 0.438 | 0.355 | 0.465 | 0.342 |

#### Third-order force constants

Each atom of the primitive cell was moved by ±0.03 Å along each axis, together with each atom within 5.59 Å of it, in a supercell of 180 atoms. That took 105,840 supercells. From the force F on a third atom, Φ = −[F(+,+) − F(+,−) − F(−,+) + F(−,−)]/(4h²), where h is the step. The constants were kept for the 70,314 ordered sets of three atoms, the first in the primitive cell, that all lie within that range of one another. They should not depend on the order of the three, and averaging over the orders changed them by 0.74%. They should also sum to zero over any one atom, since moving the whole crystal costs nothing. The cut-off breaks that rule slightly, and restoring it changed them by 0.62%.

#### Widths

A mode decays into two others, or merges with one, at a rate given by the golden rule, and its width is that rate over 2π. The sum runs over a mesh of 64 wave vectors, of which 36 are distinct, with tetrahedra for the conservation of energy. Natural isotopes add a width that doesn't depend on temperature. Widths here are full widths in THz, and a lifetime is τ = 1/(2π × width). These are the optical modes at Γ. The rule fails for a mode that is wider than its frequency, and overstates the isotopes' width in a flat branch. No separate long-range electric term is added to the phonons, so the splitting of longitudinal from transverse optical modes is missing at Γ and rough near it.

| Mode | THz | Width at 100 K | 300 K | 600 K | From isotopes | Lifetime at 300 K (ps) |
| --- | --- | --- | --- | --- | --- | --- |
| 4 | 1.84 | 0.0076 | 0.0333 | 0.0700 | 0.0000 | 4.78 |
| 5 | 1.85 | 0.0077 | 0.0339 | 0.0713 | 0.0000 | 4.69 |
| 6 | 1.91 | 0.0072 | 0.0301 | 0.0629 | 0.0000 | 5.28 |
| 7 | 1.91 | 0.0073 | 0.0301 | 0.0626 | 0.0000 | 5.29 |
| 8 | 2.10 | 0.0064 | 0.0355 | 0.0775 | 0.0000 | 4.48 |
| 9 | 2.11 | 0.0060 | 0.0336 | 0.0737 | 0.0000 | 4.73 |
| 10 | 2.12 | 0.0088 | 0.0431 | 0.0921 | 0.0000 | 3.69 |
| 11 | 2.13 | 0.0082 | 0.0387 | 0.0824 | 0.0000 | 4.11 |
| 12 | 2.14 | 0.0081 | 0.0379 | 0.0807 | 0.0000 | 4.20 |
| 13 | 2.15 | 0.0081 | 0.0372 | 0.0788 | 0.0000 | 4.28 |
| 14 | 2.17 | 0.0055 | 0.0218 | 0.0450 | 0.0000 | 7.32 |
| 15 | 2.19 | 0.0085 | 0.0368 | 0.0772 | 0.0000 | 4.32 |
| 16 | 2.21 | 0.0081 | 0.0361 | 0.0759 | 0.0000 | 4.41 |
| 17 | 2.22 | 0.0063 | 0.0310 | 0.0662 | 0.0000 | 5.14 |
| 18 | 2.22 | 0.0061 | 0.0299 | 0.0639 | 0.0000 | 5.32 |
| 19 | 2.24 | 0.0079 | 0.0356 | 0.0753 | 0.0000 | 4.47 |
| 20 | 2.25 | 0.0079 | 0.0367 | 0.0780 | 0.0000 | 4.34 |
| 21 | 2.29 | 0.0077 | 0.0332 | 0.0697 | 0.0000 | 4.79 |
| 22 | 2.30 | 0.0076 | 0.0342 | 0.0721 | 0.0000 | 4.66 |
| 23 | 2.31 | 0.0076 | 0.0352 | 0.0747 | 0.0000 | 4.52 |
| 24 | 2.40 | 0.0101 | 0.0562 | 0.1217 | 0.0000 | 2.83 |
| 25 | 2.41 | 0.0099 | 0.0552 | 0.1198 | 0.0000 | 2.88 |
| 26 | 2.51 | 0.0078 | 0.0366 | 0.0776 | 0.0000 | 4.34 |
| 27 | 2.51 | 0.0077 | 0.0362 | 0.0766 | 0.0000 | 4.39 |
| 28 | 2.60 | 0.0094 | 0.0538 | 0.1176 | 0.0001 | 2.95 |
| 29 | 2.60 | 0.0098 | 0.0466 | 0.0990 | 0.0001 | 3.41 |
| 30 | 2.62 | 0.0094 | 0.0506 | 0.1096 | 0.0001 | 3.14 |
| 31 | 2.62 | 0.0088 | 0.0464 | 0.1002 | 0.0001 | 3.42 |
| 32 | 2.64 | 0.0091 | 0.0459 | 0.0983 | 0.0001 | 3.46 |
| 33 | 2.68 | 0.0079 | 0.0310 | 0.0642 | 0.0000 | 5.14 |
| 34 | 2.68 | 0.0079 | 0.0310 | 0.0642 | 0.0000 | 5.14 |
| 35 | 2.95 | 0.0070 | 0.0300 | 0.0631 | 0.0000 | 5.30 |
| 36 | 2.96 | 0.0073 | 0.0316 | 0.0667 | 0.0000 | 5.03 |
| 37 | 3.15 | 0.0102 | 0.0463 | 0.0982 | 0.0043 | 3.15 |
| 38 | 3.19 | 0.0107 | 0.0455 | 0.0954 | 0.0015 | 3.39 |
| 39 | 3.26 | 0.0126 | 0.0545 | 0.1148 | 0.0012 | 2.85 |
| 40 | 3.60 | 0.0174 | 0.0662 | 0.1368 | 0.0021 | 2.33 |
| 41 | 3.61 | 0.0162 | 0.0622 | 0.1290 | 0.0031 | 2.44 |
| 42 | 3.68 | 0.0195 | 0.0721 | 0.1481 | 0.0027 | 2.13 |
| 43 | 3.68 | 0.0209 | 0.0776 | 0.1598 | 0.0016 | 2.01 |
| 44 | 3.74 | 0.0221 | 0.0885 | 0.1851 | 0.0044 | 1.71 |
| 45 | 3.77 | 0.0206 | 0.0837 | 0.1756 | 0.0056 | 1.78 |
| 46 | 3.80 | 0.0322 | 0.1286 | 0.2689 | 0.0031 | 1.21 |
| 47 | 3.80 | 0.0350 | 0.1392 | 0.2908 | 0.0031 | 1.12 |
| 48 | 3.88 | 0.0255 | 0.1128 | 0.2391 | 0.0029 | 1.38 |
| 49 | 3.89 | 0.0248 | 0.1121 | 0.2377 | 0.0031 | 1.38 |
| 50 | 3.90 | 0.0289 | 0.1149 | 0.2411 | 0.0024 | 1.36 |
| 51 | 3.97 | 0.0349 | 0.1372 | 0.2881 | 0.0038 | 1.13 |
| 52 | 4.05 | 0.0382 | 0.1388 | 0.2850 | 0.0000 | 1.15 |
| 53 | 4.12 | 0.0300 | 0.1304 | 0.2767 | 0.0037 | 1.19 |
| 54 | 4.13 | 0.0292 | 0.1109 | 0.2305 | 0.0009 | 1.42 |
| 55 | 4.32 | 0.0247 | 0.1137 | 0.2421 | 0.0016 | 1.38 |
| 56 | 4.41 | 0.0276 | 0.0995 | 0.2049 | 0.0000 | 1.60 |
| 57 | 4.44 | 0.0289 | 0.1057 | 0.2182 | 0.0000 | 1.51 |
| 58 | 4.48 | 0.0240 | 0.1014 | 0.2137 | 0.0004 | 1.56 |
| 59 | 4.64 | 0.0308 | 0.1233 | 0.2577 | 0.0008 | 1.28 |
| 60 | 4.65 | 0.0283 | 0.1094 | 0.2273 | 0.0012 | 1.44 |
| 61 | 4.77 | 0.0411 | 0.1580 | 0.3282 | 0.0006 | 1.00 |
| 62 | 4.79 | 0.0377 | 0.1469 | 0.3057 | 0.0007 | 1.08 |
| 63 | 4.83 | 0.0306 | 0.1183 | 0.2462 | 0.0014 | 1.33 |
| 64 | 4.88 | 0.0278 | 0.1024 | 0.2119 | 0.0014 | 1.53 |
| 65 | 4.99 | 0.0358 | 0.1351 | 0.2805 | 0.0002 | 1.18 |
| 66 | 5.00 | 0.0349 | 0.1304 | 0.2703 | 0.0006 | 1.21 |
| 67 | 5.09 | 0.0344 | 0.1205 | 0.2468 | 0.0000 | 1.32 |
| 68 | 5.11 | 0.0284 | 0.1031 | 0.2124 | 0.0004 | 1.54 |
| 69 | 5.13 | 0.0324 | 0.1162 | 0.2389 | 0.0003 | 1.37 |
| 70 | 5.16 | 0.0295 | 0.1067 | 0.2200 | 0.0003 | 1.49 |
| 71 | 5.22 | 0.0282 | 0.1057 | 0.2189 | 0.0004 | 1.50 |
| 72 | 5.28 | 0.0283 | 0.0986 | 0.2018 | 0.0001 | 1.61 |
| 73 | 5.44 | 0.0353 | 0.1409 | 0.2945 | 0.0012 | 1.12 |
| 74 | 5.49 | 0.0382 | 0.1451 | 0.3011 | 0.0005 | 1.09 |
| 75 | 5.61 | 0.0385 | 0.1627 | 0.3428 | 0.0010 | 0.972 |
| 76 | 5.63 | 0.0431 | 0.1796 | 0.3777 | 0.0010 | 0.881 |
| 77 | 5.68 | 0.0431 | 0.1779 | 0.3742 | 0.0005 | 0.892 |
| 78 | 5.73 | 0.0402 | 0.1546 | 0.3222 | 0.0005 | 1.03 |
| 79 | 5.74 | 0.0386 | 0.1473 | 0.3067 | 0.0006 | 1.08 |
| 80 | 5.78 | 0.0467 | 0.1823 | 0.3809 | 0.0004 | 0.871 |
| 81 | 5.79 | 0.0491 | 0.1892 | 0.3949 | 0.0004 | 0.839 |
| 82 | 5.89 | 0.0384 | 0.1364 | 0.2818 | 0.0003 | 1.16 |
| 83 | 5.99 | 0.0391 | 0.1454 | 0.3024 | 0.0011 | 1.09 |
| 84 | 5.99 | 0.0426 | 0.1572 | 0.3267 | 0.0009 | 1.01 |
| 85 | 6.09 | 0.0483 | 0.1625 | 0.3335 | 0.0008 | 0.975 |
| 86 | 6.10 | 0.0605 | 0.2213 | 0.4598 | 0.0008 | 0.717 |
| 87 | 6.14 | 0.0625 | 0.2641 | 0.5586 | 0.0029 | 0.596 |
| 88 | 6.15 | 0.0540 | 0.2069 | 0.4322 | 0.0015 | 0.764 |
| 89 | 6.30 | 0.0490 | 0.1457 | 0.2934 | 0.0003 | 1.09 |
| 90 | 6.33 | 0.0474 | 0.1567 | 0.3209 | 0.0021 | 1.00 |
| 91 | 6.37 | 0.0628 | 0.2107 | 0.4323 | 0.0015 | 0.750 |
| 92 | 6.39 | 0.0596 | 0.2092 | 0.4323 | 0.0013 | 0.756 |
| 93 | 6.44 | 0.0561 | 0.1786 | 0.3637 | 0.0005 | 0.889 |
| 94 | 6.47 | 0.0570 | 0.1961 | 0.4039 | 0.0005 | 0.810 |
| 95 | 6.55 | 0.0494 | 0.1631 | 0.3341 | 0.0024 | 0.961 |
| 96 | 6.74 | 0.0495 | 0.1867 | 0.3887 | 0.0018 | 0.844 |
| 97 | 6.75 | 0.0568 | 0.2265 | 0.4754 | 0.0015 | 0.698 |
| 98 | 6.92 | 0.0652 | 0.2224 | 0.4571 | 0.0003 | 0.715 |
| 99 | 7.06 | 0.0566 | 0.1873 | 0.3833 | 0.0001 | 0.849 |
| 100 | 7.08 | 0.0800 | 0.2988 | 0.6201 | 0.0011 | 0.531 |
| 101 | 7.21 | 0.0566 | 0.1870 | 0.3822 | 0.0003 | 0.850 |
| 102 | 7.32 | 0.0639 | 0.2411 | 0.5020 | 0.0003 | 0.659 |
| 103 | 7.35 | 0.0490 | 0.1778 | 0.3684 | 0.0066 | 0.863 |
| 104 | 7.36 | 0.0461 | 0.1587 | 0.3266 | 0.0134 | 0.925 |
| 105 | 7.42 | 0.0512 | 0.1594 | 0.3232 | 0.0005 | 0.995 |
| 106 | 7.48 | 0.0483 | 0.1485 | 0.3007 | 0.0010 | 1.06 |
| 107 | 7.50 | 0.0580 | 0.1864 | 0.3792 | 0.0001 | 0.853 |
| 108 | 7.51 | 0.0495 | 0.1460 | 0.2935 | 0.0002 | 1.09 |
| 109 | 7.54 | 0.0637 | 0.2108 | 0.4305 | 0.0002 | 0.754 |
| 110 | 7.57 | 0.0709 | 0.2578 | 0.5324 | 0.0003 | 0.617 |
| 111 | 7.61 | 0.0369 | 0.1151 | 0.2332 | 0.0006 | 1.38 |
| 112 | 7.69 | 0.0910 | 0.3413 | 0.7058 | 0.0013 | 0.465 |
| 113 | 7.72 | 0.0657 | 0.2346 | 0.4832 | 0.0007 | 0.676 |
| 114 | 7.77 | 0.0632 | 0.2257 | 0.4651 | 0.0016 | 0.700 |
| 115 | 7.80 | 0.0777 | 0.2830 | 0.5838 | 0.0022 | 0.558 |
| 116 | 7.89 | 0.0743 | 0.2914 | 0.6075 | 0.0017 | 0.543 |
| 117 | 7.92 | 0.0567 | 0.1982 | 0.4075 | 0.0100 | 0.764 |
| 118 | 7.94 | 0.0698 | 0.2709 | 0.5644 | 0.0016 | 0.584 |
| 119 | 8.02 | 0.0597 | 0.2074 | 0.4258 | 0.0015 | 0.762 |
| 120 | 8.03 | 0.0599 | 0.2032 | 0.4160 | 0.0006 | 0.781 |
| 121 | 8.14 | 0.0733 | 0.2712 | 0.5611 | 0.0007 | 0.585 |
| 122 | 8.19 | 0.0626 | 0.2251 | 0.4645 | 0.0007 | 0.705 |
| 123 | 8.34 | 0.0554 | 0.1977 | 0.4069 | 0.0034 | 0.791 |
| 124 | 8.40 | 0.0456 | 0.1597 | 0.3279 | 0.0028 | 0.980 |
| 125 | 8.47 | 0.0467 | 0.1532 | 0.3123 | 0.0009 | 1.03 |
| 126 | 8.56 | 0.0508 | 0.1639 | 0.3331 | 0.0040 | 0.948 |
| 127 | 8.72 | 0.0685 | 0.2016 | 0.4051 | 0.0015 | 0.784 |
| 128 | 9.03 | 0.0414 | 0.1251 | 0.2524 | 0.0024 | 1.25 |
| 129 | 9.09 | 0.0436 | 0.1358 | 0.2753 | 0.0015 | 1.16 |
| 130 | 9.37 | 0.1129 | 0.3463 | 0.7004 | 0.0263 | 0.427 |
| 131 | 9.38 | 0.0974 | 0.3062 | 0.6215 | 0.0335 | 0.468 |
| 132 | 9.40 | 0.1571 | 0.4671 | 0.9414 | 0.0110 | 0.333 |
| 133 | 9.40 | 0.1549 | 0.4460 | 0.8940 | 0.0220 | 0.340 |
| 134 | 9.48 | 0.1338 | 0.4046 | 0.8171 | 0.0211 | 0.374 |
| 135 | 9.49 | 0.1333 | 0.3972 | 0.8004 | 0.0181 | 0.383 |
| 136 | 9.55 | 0.1346 | 0.3787 | 0.7564 | 0.0138 | 0.405 |
| 137 | 9.64 | 0.1343 | 0.3947 | 0.7938 | 0.0106 | 0.393 |
| 138 | 9.68 | 0.1170 | 0.3442 | 0.6926 | 0.0204 | 0.437 |
| 139 | 9.89 | 0.0768 | 0.2124 | 0.4238 | 0.0201 | 0.685 |
| 140 | 9.92 | 0.0869 | 0.2353 | 0.4682 | 0.0126 | 0.642 |
| 141 | 9.96 | 0.1571 | 0.4236 | 0.8414 | 0.0114 | 0.366 |
| 142 | 9.99 | 0.1695 | 0.4668 | 0.9300 | 0.0146 | 0.331 |
| 143 | 10.09 | 0.1880 | 0.5047 | 1.0018 | 0.0086 | 0.310 |
| 144 | 10.12 | 0.1568 | 0.4150 | 0.8224 | 0.0196 | 0.366 |
| 145 | 10.17 | 0.1681 | 0.4583 | 0.9115 | 0.0145 | 0.337 |
| 146 | 10.18 | 0.1699 | 0.4501 | 0.8919 | 0.0033 | 0.351 |
| 147 | 10.21 | 0.1983 | 0.5352 | 1.0624 | 0.0324 | 0.280 |
| 148 | 10.28 | 0.1870 | 0.5078 | 1.0093 | 0.0056 | 0.310 |
| 149 | 10.30 | 0.1709 | 0.4741 | 0.9451 | 0.0044 | 0.333 |
| 150 | 10.34 | 0.1683 | 0.4543 | 0.9022 | 0.0025 | 0.348 |
| 151 | 10.45 | 0.1525 | 0.4084 | 0.8100 | 0.0032 | 0.387 |
| 152 | 10.47 | 0.1554 | 0.4286 | 0.8535 | 0.0015 | 0.370 |
| 153 | 10.68 | 0.2032 | 0.5771 | 1.1539 | 0.0012 | 0.275 |
| 154 | 10.71 | 0.1959 | 0.5581 | 1.1163 | 0.0007 | 0.285 |
| 155 | 10.82 | 0.1246 | 0.3349 | 0.6645 | 0.0001 | 0.475 |
| 156 | 10.86 | 0.1165 | 0.3118 | 0.6180 | 0.0031 | 0.505 |
| 157 | 11.06 | 0.1970 | 0.4892 | 0.9599 | 0.0011 | 0.325 |
| 158 | 11.20 | 0.1604 | 0.4125 | 0.8134 | 0.0147 | 0.373 |
| 159 | 11.21 | 0.1432 | 0.3814 | 0.7559 | 0.0184 | 0.398 |
| 160 | 12.03 | 0.3272 | 0.7195 | 1.3829 | 0.0116 | 0.218 |
| 161 | 12.05 | 0.1869 | 0.4370 | 0.8481 | 0.0388 | 0.335 |
| 162 | 12.07 | 0.2226 | 0.5061 | 0.9782 | 0.0101 | 0.308 |
| 163 | 12.27 | 0.4340 | 0.9652 | 1.8565 | 0.0088 | 0.163 |
| 164 | 12.42 | 0.2943 | 0.6526 | 1.2547 | 0.0014 | 0.243 |
| 165 | 12.53 | 0.2344 | 0.5121 | 0.9823 | 0.0013 | 0.310 |
| 166 | 12.59 | 0.2409 | 0.5268 | 1.0102 | 0.0050 | 0.299 |
| 167 | 12.63 | 0.2998 | 0.6412 | 1.2255 | 0.0020 | 0.247 |
| 168 | 12.69 | 0.3629 | 0.7960 | 1.5263 | 0.0006 | 0.200 |
| 169 | 12.92 | 0.4031 | 0.8561 | 1.6331 | 0.0015 | 0.186 |
| 170 | 12.97 | 0.4462 | 0.9446 | 1.8007 | 0.0010 | 0.168 |
| 171 | 13.09 | 0.4822 | 1.0053 | 1.9120 | 0.0007 | 0.158 |
| 172 | 13.13 | 0.4160 | 0.8819 | 1.6810 | 0.0019 | 0.180 |
| 173 | 13.19 | 0.4178 | 0.8960 | 1.7104 | 0.0065 | 0.176 |
| 174 | 13.48 | 0.3796 | 0.7773 | 1.4730 | 0.0016 | 0.204 |
| 175 | 13.53 | 0.2041 | 0.4198 | 0.7963 | 0.0109 | 0.370 |
| 176 | 13.69 | 0.2070 | 0.4201 | 0.7949 | 0.0044 | 0.375 |
| 177 | 13.84 | 0.1319 | 0.2640 | 0.4983 | 0.0009 | 0.601 |
| 178 | 13.89 | 0.1259 | 0.2535 | 0.4789 | 0.0010 | 0.625 |
| 179 | 14.09 | 0.2118 | 0.4326 | 0.8184 | 0.0039 | 0.365 |
| 180 | 14.19 | 0.3087 | 0.6296 | 1.1908 | 0.0091 | 0.249 |

Over the whole mesh at 300 K, with the branches numbered by frequency and the means weighted by heat capacity:

| Branch | Mean THz | Heat capacity (kJ/(m³ K)) | Mean speed (km/s) | Mean width (THz) | Particle conductivity (mW/(m K)) |
| --- | --- | --- | --- | --- | --- |
| 1 | 1.11 | 14.6 | 1.822 | 0.0169 | 248.0 |
| 2 | 1.19 | 14.6 | 1.804 | 0.0152 | 338.0 |
| 3 | 1.49 | 14.6 | 1.817 | 0.0237 | 287.5 |
| 4 | 1.63 | 14.8 | 1.090 | 0.0288 | 41.3 |
| 5 | 1.74 | 14.8 | 0.817 | 0.0311 | 23.3 |
| 6 | 1.79 | 14.8 | 0.643 | 0.0313 | 16.1 |
| 7 | 1.84 | 14.8 | 0.839 | 0.0327 | 26.9 |
| 8 | 1.89 | 14.8 | 0.491 | 0.0314 | 9.7 |
| 9 | 1.92 | 14.8 | 0.445 | 0.0315 | 8.9 |
| 10 | 1.98 | 14.8 | 0.535 | 0.0328 | 11.1 |
| 11 | 2.03 | 14.8 | 0.411 | 0.0352 | 6.2 |
| 12 | 2.07 | 14.8 | 0.323 | 0.0351 | 3.4 |
| 13 | 2.09 | 14.8 | 0.254 | 0.0341 | 2.5 |
| 14 | 2.12 | 14.8 | 0.435 | 0.0319 | 7.4 |
| 15 | 2.17 | 14.8 | 0.411 | 0.0336 | 5.3 |
| 16 | 2.23 | 14.7 | 0.467 | 0.0344 | 6.9 |
| 17 | 2.28 | 14.7 | 0.379 | 0.0347 | 5.5 |
| 18 | 2.31 | 14.7 | 0.473 | 0.0344 | 10.9 |
| 19 | 2.33 | 14.7 | 0.324 | 0.0352 | 3.0 |
| 20 | 2.36 | 14.7 | 0.262 | 0.0355 | 2.0 |
| 21 | 2.38 | 14.7 | 0.265 | 0.0352 | 2.1 |
| 22 | 2.41 | 14.7 | 0.357 | 0.0368 | 3.9 |
| 23 | 2.43 | 14.7 | 0.311 | 0.0402 | 2.5 |
| 24 | 2.46 | 14.7 | 0.308 | 0.0388 | 2.9 |
| 25 | 2.49 | 14.7 | 0.258 | 0.0397 | 2.2 |
| 26 | 2.51 | 14.7 | 0.197 | 0.0396 | 1.1 |
| 27 | 2.53 | 14.7 | 0.209 | 0.0396 | 1.3 |
| 28 | 2.57 | 14.7 | 0.196 | 0.0430 | 1.0 |
| 29 | 2.59 | 14.7 | 0.145 | 0.0437 | 0.5 |
| 30 | 2.60 | 14.7 | 0.134 | 0.0433 | 0.5 |
| 31 | 2.62 | 14.7 | 0.145 | 0.0426 | 0.5 |
| 32 | 2.64 | 14.7 | 0.136 | 0.0411 | 0.5 |
| 33 | 2.66 | 14.7 | 0.119 | 0.0400 | 0.4 |
| 34 | 2.68 | 14.7 | 0.222 | 0.0425 | 1.2 |
| 35 | 2.80 | 14.7 | 0.754 | 0.0386 | 16.5 |
| 36 | 2.90 | 14.6 | 0.531 | 0.0380 | 10.4 |
| 37 | 3.16 | 14.6 | 0.272 | 0.0499 | 1.6 |
| 38 | 3.23 | 14.6 | 0.274 | 0.0512 | 1.5 |
| 39 | 3.33 | 14.6 | 0.416 | 0.0589 | 3.0 |
| 40 | 3.58 | 14.5 | 0.219 | 0.0705 | 0.7 |
| 41 | 3.62 | 14.5 | 0.233 | 0.0731 | 0.8 |
| 42 | 3.66 | 14.5 | 0.244 | 0.0751 | 0.8 |
| 43 | 3.71 | 14.5 | 0.248 | 0.0787 | 0.9 |
| 44 | 3.74 | 14.5 | 0.206 | 0.0887 | 0.5 |
| 45 | 3.77 | 14.5 | 0.208 | 0.0936 | 0.5 |
| 46 | 3.80 | 14.5 | 0.180 | 0.1048 | 0.3 |
| 47 | 3.83 | 14.4 | 0.173 | 0.1101 | 0.3 |
| 48 | 3.86 | 14.4 | 0.213 | 0.1154 | 0.4 |
| 49 | 3.90 | 14.4 | 0.244 | 0.1206 | 0.5 |
| 50 | 3.94 | 14.4 | 0.252 | 0.1255 | 0.5 |
| 51 | 3.98 | 14.4 | 0.267 | 0.1293 | 0.6 |
| 52 | 4.05 | 14.4 | 0.256 | 0.1272 | 0.5 |
| 53 | 4.10 | 14.4 | 0.197 | 0.1274 | 0.3 |
| 54 | 4.17 | 14.4 | 0.262 | 0.1240 | 0.6 |
| 55 | 4.26 | 14.3 | 0.356 | 0.1134 | 1.1 |
| 56 | 4.30 | 14.3 | 0.352 | 0.1161 | 1.0 |
| 57 | 4.36 | 14.3 | 0.195 | 0.1075 | 0.3 |
| 58 | 4.40 | 14.3 | 0.186 | 0.1126 | 0.3 |
| 59 | 4.52 | 14.3 | 0.577 | 0.1241 | 3.1 |
| 60 | 4.62 | 14.2 | 0.364 | 0.1222 | 1.0 |
| 61 | 4.70 | 14.2 | 0.367 | 0.1268 | 1.2 |
| 62 | 4.77 | 14.2 | 0.268 | 0.1229 | 0.6 |
| 63 | 4.83 | 14.2 | 0.314 | 0.1183 | 0.9 |
| 64 | 4.88 | 14.2 | 0.370 | 0.1193 | 1.3 |
| 65 | 4.93 | 14.2 | 0.358 | 0.1224 | 1.1 |
| 66 | 4.99 | 14.1 | 0.455 | 0.1249 | 1.6 |
| 67 | 5.06 | 14.1 | 0.384 | 0.1233 | 1.2 |
| 68 | 5.12 | 14.1 | 0.292 | 0.1221 | 0.8 |
| 69 | 5.17 | 14.1 | 0.330 | 0.1278 | 0.9 |
| 70 | 5.21 | 14.1 | 0.406 | 0.1388 | 1.1 |
| 71 | 5.25 | 14.1 | 0.434 | 0.1361 | 1.4 |
| 72 | 5.31 | 14.0 | 0.445 | 0.1371 | 1.5 |
| 73 | 5.41 | 14.0 | 0.582 | 0.1399 | 2.3 |
| 74 | 5.47 | 14.0 | 0.503 | 0.1520 | 1.8 |
| 75 | 5.54 | 14.0 | 0.453 | 0.1535 | 1.3 |
| 76 | 5.60 | 13.9 | 0.470 | 0.1529 | 1.4 |
| 77 | 5.65 | 13.9 | 0.352 | 0.1589 | 0.8 |
| 78 | 5.70 | 13.9 | 0.434 | 0.1619 | 1.2 |
| 79 | 5.74 | 13.9 | 0.363 | 0.1620 | 0.9 |
| 80 | 5.81 | 13.9 | 0.446 | 0.1730 | 1.2 |
| 81 | 5.88 | 13.9 | 0.441 | 0.1717 | 1.1 |
| 82 | 5.95 | 13.8 | 0.353 | 0.1664 | 0.8 |
| 83 | 6.00 | 13.8 | 0.320 | 0.1655 | 0.6 |
| 84 | 6.05 | 13.8 | 0.399 | 0.1726 | 1.0 |
| 85 | 6.10 | 13.8 | 0.335 | 0.1820 | 0.7 |
| 86 | 6.15 | 13.8 | 0.331 | 0.1985 | 0.6 |
| 87 | 6.20 | 13.7 | 0.360 | 0.2166 | 0.7 |
| 88 | 6.26 | 13.7 | 0.280 | 0.2064 | 0.4 |
| 89 | 6.32 | 13.7 | 0.294 | 0.1992 | 0.4 |
| 90 | 6.38 | 13.7 | 0.355 | 0.1956 | 0.7 |
| 91 | 6.43 | 13.7 | 0.328 | 0.2018 | 0.5 |
| 92 | 6.48 | 13.6 | 0.373 | 0.1986 | 0.7 |
| 93 | 6.54 | 13.6 | 0.383 | 0.1869 | 0.8 |
| 94 | 6.60 | 13.6 | 0.348 | 0.1812 | 0.7 |
| 95 | 6.68 | 13.6 | 0.350 | 0.1795 | 0.8 |
| 96 | 6.73 | 13.5 | 0.405 | 0.1849 | 0.9 |
| 97 | 6.80 | 13.5 | 0.309 | 0.1918 | 0.5 |
| 98 | 6.87 | 13.5 | 0.336 | 0.1979 | 0.6 |
| 99 | 6.93 | 13.5 | 0.292 | 0.1980 | 0.4 |
| 100 | 7.03 | 13.4 | 0.362 | 0.2094 | 0.6 |
| 101 | 7.09 | 13.4 | 0.414 | 0.2036 | 1.0 |
| 102 | 7.16 | 13.4 | 0.415 | 0.2003 | 1.0 |
| 103 | 7.23 | 13.3 | 0.363 | 0.2161 | 0.7 |
| 104 | 7.30 | 13.3 | 0.315 | 0.2287 | 0.4 |
| 105 | 7.34 | 13.3 | 0.298 | 0.2333 | 0.4 |
| 106 | 7.40 | 13.3 | 0.288 | 0.2163 | 0.4 |
| 107 | 7.46 | 13.3 | 0.319 | 0.2108 | 0.5 |
| 108 | 7.52 | 13.2 | 0.274 | 0.2268 | 0.3 |
| 109 | 7.59 | 13.2 | 0.220 | 0.2499 | 0.2 |
| 110 | 7.64 | 13.2 | 0.277 | 0.2324 | 0.4 |
| 111 | 7.69 | 13.2 | 0.240 | 0.2224 | 0.2 |
| 112 | 7.74 | 13.1 | 0.271 | 0.2328 | 0.3 |
| 113 | 7.78 | 13.1 | 0.284 | 0.2283 | 0.3 |
| 114 | 7.82 | 13.1 | 0.274 | 0.2283 | 0.3 |
| 115 | 7.87 | 13.1 | 0.277 | 0.2370 | 0.3 |
| 116 | 7.93 | 13.1 | 0.239 | 0.2332 | 0.3 |
| 117 | 7.98 | 13.0 | 0.247 | 0.2351 | 0.3 |
| 118 | 8.03 | 13.0 | 0.251 | 0.2340 | 0.3 |
| 119 | 8.08 | 13.0 | 0.189 | 0.2303 | 0.2 |
| 120 | 8.13 | 13.0 | 0.202 | 0.2113 | 0.2 |
| 121 | 8.19 | 12.9 | 0.190 | 0.2119 | 0.2 |
| 122 | 8.26 | 12.9 | 0.341 | 0.1793 | 0.6 |
| 123 | 8.36 | 12.9 | 0.256 | 0.1771 | 0.4 |
| 124 | 8.43 | 12.8 | 0.291 | 0.1608 | 0.5 |
| 125 | 8.52 | 12.8 | 0.223 | 0.1588 | 0.3 |
| 126 | 8.64 | 12.7 | 0.474 | 0.1468 | 1.5 |
| 127 | 8.79 | 12.7 | 0.456 | 0.2022 | 0.9 |
| 128 | 8.98 | 12.6 | 0.570 | 0.1477 | 1.9 |
| 129 | 9.10 | 12.5 | 0.554 | 0.1417 | 1.9 |
| 130 | 9.38 | 12.4 | 0.192 | 0.4332 | 0.1 |
| 131 | 9.41 | 12.4 | 0.161 | 0.3969 | 0.1 |
| 132 | 9.45 | 12.4 | 0.196 | 0.4301 | 0.1 |
| 133 | 9.50 | 12.3 | 0.211 | 0.4360 | 0.1 |
| 134 | 9.54 | 12.3 | 0.300 | 0.4421 | 0.2 |
| 135 | 9.59 | 12.3 | 0.335 | 0.4114 | 0.3 |
| 136 | 9.64 | 12.3 | 0.253 | 0.4055 | 0.1 |
| 137 | 9.68 | 12.3 | 0.251 | 0.4121 | 0.1 |
| 138 | 9.74 | 12.2 | 0.299 | 0.3969 | 0.3 |
| 139 | 9.79 | 12.2 | 0.312 | 0.3676 | 0.2 |
| 140 | 9.85 | 12.2 | 0.406 | 0.3827 | 0.4 |
| 141 | 9.92 | 12.1 | 0.357 | 0.3927 | 0.3 |
| 142 | 9.99 | 12.1 | 0.347 | 0.4022 | 0.3 |
| 143 | 10.06 | 12.1 | 0.249 | 0.4474 | 0.1 |
| 144 | 10.13 | 12.0 | 0.290 | 0.4217 | 0.2 |
| 145 | 10.17 | 12.0 | 0.269 | 0.4256 | 0.2 |
| 146 | 10.22 | 12.0 | 0.315 | 0.4434 | 0.2 |
| 147 | 10.28 | 12.0 | 0.217 | 0.4841 | 0.1 |
| 148 | 10.35 | 11.9 | 0.231 | 0.3982 | 0.1 |
| 149 | 10.40 | 11.9 | 0.233 | 0.4171 | 0.1 |
| 150 | 10.44 | 11.9 | 0.229 | 0.4387 | 0.1 |
| 151 | 10.50 | 11.8 | 0.267 | 0.4465 | 0.1 |
| 152 | 10.58 | 11.8 | 0.343 | 0.5721 | 0.2 |
| 153 | 10.66 | 11.8 | 0.270 | 0.5517 | 0.1 |
| 154 | 10.75 | 11.7 | 0.264 | 0.4860 | 0.1 |
| 155 | 10.85 | 11.7 | 0.213 | 0.4368 | 0.1 |
| 156 | 10.94 | 11.6 | 0.245 | 0.3916 | 0.1 |
| 157 | 11.12 | 11.5 | 0.348 | 0.4226 | 0.2 |
| 158 | 11.26 | 11.5 | 0.609 | 0.4139 | 0.7 |
| 159 | 11.52 | 11.3 | 0.703 | 0.8539 | 0.5 |
| 160 | 11.97 | 11.1 | 0.317 | 0.8720 | 0.1 |
| 161 | 12.03 | 11.0 | 0.130 | 0.5214 | 0.0 |
| 162 | 12.10 | 11.0 | 0.349 | 0.5838 | 0.2 |
| 163 | 12.17 | 11.0 | 0.422 | 0.6259 | 0.2 |
| 164 | 12.24 | 10.9 | 0.510 | 0.6822 | 0.3 |
| 165 | 12.34 | 10.9 | 0.584 | 0.7344 | 0.4 |
| 166 | 12.54 | 10.8 | 0.632 | 0.7640 | 0.5 |
| 167 | 12.71 | 10.7 | 0.656 | 0.8092 | 0.4 |
| 168 | 12.84 | 10.6 | 0.627 | 0.8041 | 0.5 |
| 169 | 13.00 | 10.5 | 0.718 | 0.7542 | 1.0 |
| 170 | 13.14 | 10.4 | 0.531 | 0.8011 | 0.2 |
| 171 | 13.23 | 10.4 | 0.430 | 0.8495 | 0.2 |
| 172 | 13.35 | 10.3 | 0.510 | 0.8461 | 0.2 |
| 173 | 13.45 | 10.3 | 0.529 | 0.7733 | 0.3 |
| 174 | 13.56 | 10.2 | 0.399 | 0.7502 | 0.2 |
| 175 | 13.72 | 10.1 | 0.490 | 0.5030 | 0.3 |
| 176 | 13.79 | 10.1 | 0.304 | 0.4191 | 0.2 |
| 177 | 13.86 | 10.0 | 0.187 | 0.3687 | 0.1 |
| 178 | 13.91 | 10.0 | 0.170 | 0.3533 | 0.1 |
| 179 | 14.00 | 10.0 | 0.190 | 0.3792 | 0.1 |
| 180 | 14.12 | 9.9 | 0.492 | 0.5218 | 0.3 |

The heat capacity comes to 2.39 MJ/(m³ K), and the last column to 1.20 W/(m K). The mean mode moves at 0.37 km/s and has a width of 0.22 THz, against a mean spacing between branches of 14.30/180 = 0.079 THz. Weighted by the particle conductivity, the median speed is 2.32 km/s, the median lifetime 12 ps and the median mean free path 33 nm.

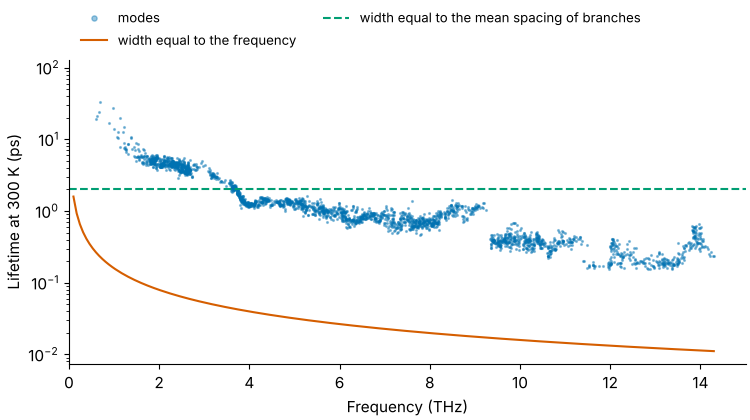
The lifetimes at 300 K of 2,500 modes of ordering F2-1, picked at random from the mesh's distinct wave vectors. Modes below the dashed line overlap their neighbours, as do some above it where branches crowd. Below the solid line a mode would hardly oscillate, and none of those drawn lies there.

#### The conductivity

Conductivities are in W/(m K). x, y and z are the Cartesian axes in which the conventional cell's unit vectors are a = (1.000, 0.000, 0.000), b = (−0.168, −0.471, 0.866), c = (−0.168, −0.471, −0.866).

| T (K) | xx | yy | zz | yz | xz | xy | Mean as particles | Mean between branches | Mean in total | Width ÷ frequency, capped at 100%, mean by heat capacity |
| --- | --- | --- | --- | --- | --- | --- | --- | --- | --- | --- |
| 50 | 21.588 | 18.940 | 17.679 | 0.219 | 0.129 | 0.929 | 19.313 | 0.089 | 19.402 | 0.2% |
| 100 | 6.205 | 5.467 | 5.080 | 0.062 | 0.027 | 0.184 | 5.301 | 0.283 | 5.584 | 0.7% |
| 150 | 3.613 | 3.182 | 2.970 | 0.023 | 0.012 | 0.067 | 2.855 | 0.400 | 3.255 | 1.2% |
| 200 | 2.676 | 2.345 | 2.197 | 0.010 | 0.007 | 0.025 | 1.945 | 0.461 | 2.406 | 1.8% |
| 300 | 1.918 | 1.655 | 1.556 | 0.004 | 0.005 | −0.012 | 1.198 | 0.511 | 1.710 | 2.9% |
| 400 | 1.584 | 1.344 | 1.268 | 0.003 | 0.004 | −0.029 | 0.872 | 0.526 | 1.399 | 3.9% |
| 500 | 1.390 | 1.164 | 1.100 | 0.002 | 0.003 | −0.038 | 0.688 | 0.530 | 1.218 | 4.9% |
| 600 | 1.262 | 1.044 | 0.989 | 0.002 | 0.003 | −0.044 | 0.569 | 0.529 | 1.098 | 6.0% |
| 750 | 1.131 | 0.924 | 0.877 | 0.002 | 0.002 | −0.049 | 0.452 | 0.525 | 0.978 | 7.5% |
| 900 | 1.042 | 0.844 | 0.802 | 0.002 | 0.002 | −0.052 | 0.376 | 0.520 | 0.896 | 9.0% |

At 300 K the principal values are 1.56, 1.65 and 1.92, and the terms between branches give 30% of the mean. From 300 to 600 K the mean goes as T to the power −0.64, where particles with a classical heat capacity would give −1. The value at 50 K hangs on few modes, and is the least sure.

With the heat capacity C, the mean conductivity gives the diffusivity κ/C, which sets how fast a change of temperature spreads, and the effusivity √(κC), which sets how much heat a surface takes up.

| T (K) | κ (W/(m K)) | C (MJ/(m³ K)) | Diffusivity (mm²/s) | Effusivity (W √s/(m² K)) |
| --- | --- | --- | --- | --- |
| 100 | 5.58 | 1.33 | 4.19 | 2730 |
| 300 | 1.71 | 2.39 | 0.716 | 2020 |
| 600 | 1.10 | 2.60 | 0.422 | 1690 |

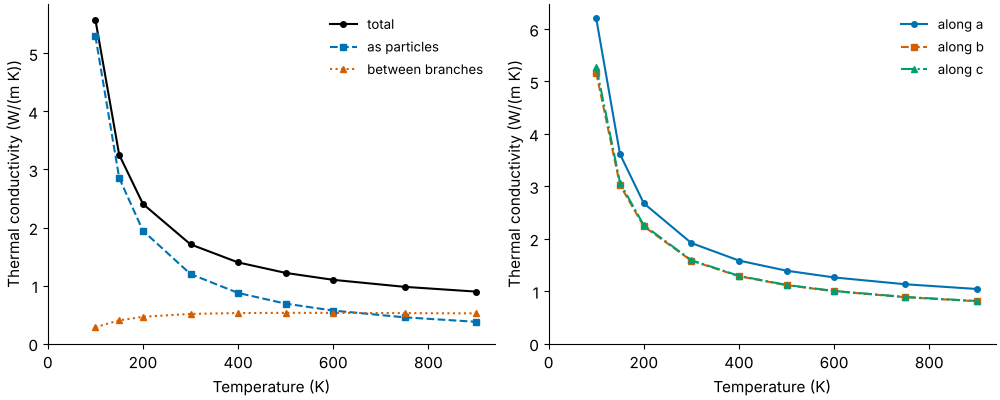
The lattice's thermal conductivity of ordering F2-1, from the first run (on a mesh, with Lorentzian lines), as the mean over directions with its two parts (left), and in total along the conventional cell's axes (right).

#### Which phonons carry it

| Frequency (THz) | Particle conductivity at 300 K (mW/(m K)) |
| --- | --- |
| 0.00 to 0.71 | 147.8 |
| 0.71 to 1.43 | 645.0 |
| 1.43 to 2.14 | 238.1 |
| 2.14 to 2.86 | 77.0 |
| 2.86 to 3.57 | 9.9 |
| 3.57 to 4.29 | 9.6 |
| 4.29 to 5.00 | 11.7 |
| 5.00 to 5.72 | 16.5 |
| 5.72 to 6.43 | 9.0 |
| 6.43 to 7.15 | 7.8 |
| 7.15 to 7.86 | 4.9 |
| 7.86 to 8.58 | 3.4 |
| 8.58 to 9.29 | 6.1 |
| 9.29 to 10.01 | 2.5 |
| 10.01 to 10.72 | 1.6 |
| 10.72 to 11.44 | 1.5 |
| 11.44 to 12.15 | 0.6 |
| 12.15 to 12.87 | 2.0 |
| 12.87 to 13.58 | 2.2 |
| 13.58 to 14.30 | 1.1 |

| Mean free path up to (nm) | Share of the particle conductivity |
| --- | --- |
| 0.24 | 0.9% |
| 0.48 | 2.8% |
| 0.96 | 6.4% |
| 1.9 | 9.0% |
| 3.9 | 13.1% |
| 7.7 | 23.6% |
| 15 | 33.2% |
| 31 | 47.5% |
| 62 | 74.3% |

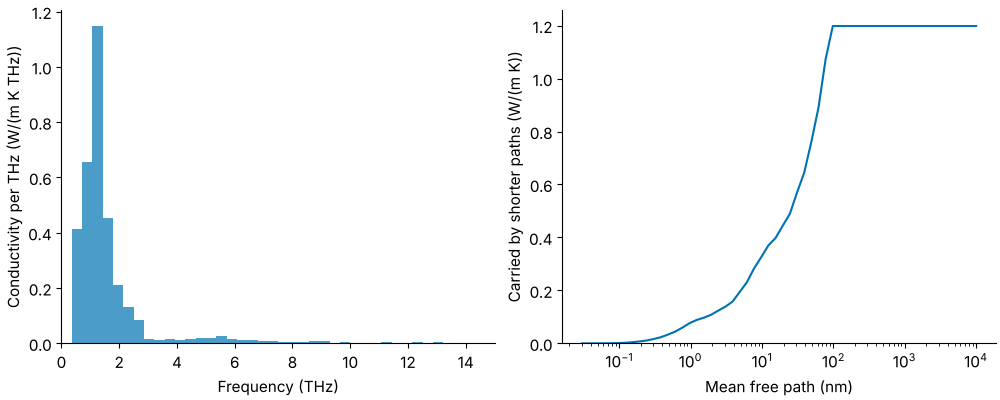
Which phonons of ordering F2-1 carry the particle part of the conductivity at 300 K, by frequency (left) and accumulated over mean free path (right). Half of it comes from under 1.2 THz, and half from paths shorter than 33 nm.

Walls a distance L apart add a rate of about v/L to each mode. This is the mean conductivity with them, taking the terms between branches as unchanged, beside that of an isotopically pure crystal.

| T (K) | Large crystal | L = 10 nm | L = 30 nm | L = 100 nm | L = 1,000 nm | No isotopes |
| --- | --- | --- | --- | --- | --- | --- |
| 100 | 5.58 | 0.978 | 1.61 | 2.65 | 4.79 | 5.60 |
| 300 | 1.71 | 0.932 | 1.16 | 1.42 | 1.67 | 1.71 |
| 600 | 1.10 | 0.806 | 0.921 | 1.02 | 1.09 | 1.10 |

#### Convergence

At 300 K, as means over directions in W/(m K):

| Run | Wave vectors | Range of the constants (Å) | As particles | Between branches | Total |
| --- | --- | --- | --- | --- | --- |
| Main | 64 | 5.59 | 1.198 | 0.511 | 1.710 |
| Coarser mesh | 27 | 5.59 | 1.049 | 0.517 | 1.566 |
| Coarser mesh and shorter range | 27 | 4.59 | 1.072 | 0.517 | 1.589 |

The bar below also uses the test against r²SCAN+rVV10 that was made for the thermal expansion, in which the potential's harmonic forces were 0.97 times DFT's, and its anharmonic ones 0.99 times.

The runs' differences give an error bar on the mean at 300 K. Where the finer mesh gives more, what a mesh misses is taken to go as its spacing. The particle part goes as the harmonic constants to the power 3.5, over the square of the cubic ones, and the coherence roughly as the root of the harmonic ones. Scaling each set to match DFT's forces gives the last two rows.

| Source | Arithmetic | Change (W/(m K)) |
| --- | --- | --- |
| Mesh, carried on to an endless one | (1.710 − 1.566)/(∛(64/27) − 1) | 0.432 |
| Range of the constants | 1.589 − 1.566 | 0.023 |
| The potential against DFT, in the particle part | 1.198 × (0.99²/0.97^3.5 − 1) | 0.108 |
| The potential against DFT, in the coherence | 0.511 × (1/√0.97 − 1) | 0.008 |

The root of the sum of their squares is 0.446 W/(m K).

A finite mesh misses the longest sound waves, and relaxation times treat collisions that keep the crystal momentum as if they resisted the flow. Both tend to make the value too low, and leaving out four-phonon scattering and defects makes it too high.

### Ordering F2-55

The structure (60 atoms in the primitive cell) is at rest in the potential, and its harmonic constants come from a supercell of 360 atoms.

#### How anharmonic it is

Six supercells were drawn at each temperature from the harmonic phonons' own distribution of displacements, with zero-point motion and without modes under 0.3 THz. The measure is the rms of the force that the harmonic constants miss, over the rms of the whole force. Perturbation theory is taken here to be rough where that passes 0.4.

| T (K) | All atoms | F | Mg | Zn | Ni | Cs |
| --- | --- | --- | --- | --- | --- | --- |
| 100 | 0.216 | 0.210 | 0.218 | 0.294 | 0.217 | 0.156 |
| 300 | 0.300 | 0.291 | 0.357 | 0.348 | 0.276 | 0.258 |
| 600 | 0.412 | 0.393 | 0.454 | 0.484 | 0.409 | 0.384 |

#### Third-order force constants

Each atom of the primitive cell was moved by ±0.03 Å along each axis, together with each atom within 5.60 Å of it, in a supercell of 180 atoms. That took 105,840 supercells. From the force F on a third atom, Φ = −[F(+,+) − F(+,−) − F(−,+) + F(−,−)]/(4h²), where h is the step. The constants were kept for the 70,314 ordered sets of three atoms, the first in the primitive cell, that all lie within that range of one another. They should not depend on the order of the three, and averaging over the orders changed them by 0.75%. They should also sum to zero over any one atom, since moving the whole crystal costs nothing. The cut-off breaks that rule slightly, and restoring it changed them by 0.62%.

#### Widths

A mode decays into two others, or merges with one, at a rate given by the golden rule, and its width is that rate over 2π. The sum runs over a mesh of 64 wave vectors, of which 36 are distinct, with tetrahedra for the conservation of energy. Natural isotopes add a width that doesn't depend on temperature. Widths here are full widths in THz, and a lifetime is τ = 1/(2π × width). These are the optical modes at Γ. The rule fails for a mode that is wider than its frequency, and overstates the isotopes' width in a flat branch. No separate long-range electric term is added to the phonons, so the splitting of longitudinal from transverse optical modes is missing at Γ and rough near it.

| Mode | THz | Width at 100 K | 300 K | 600 K | From isotopes | Lifetime at 300 K (ps) |
| --- | --- | --- | --- | --- | --- | --- |
| 4 | 1.80 | 0.0097 | 0.0403 | 0.0841 | 0.0000 | 3.95 |
| 5 | 1.81 | 0.0092 | 0.0385 | 0.0803 | 0.0000 | 4.14 |
| 6 | 1.87 | 0.0087 | 0.0339 | 0.0701 | 0.0000 | 4.69 |
| 7 | 1.88 | 0.0088 | 0.0342 | 0.0706 | 0.0000 | 4.65 |
| 8 | 2.07 | 0.0087 | 0.0408 | 0.0868 | 0.0000 | 3.90 |
| 9 | 2.07 | 0.0077 | 0.0361 | 0.0768 | 0.0000 | 4.41 |
| 10 | 2.10 | 0.0105 | 0.0470 | 0.0990 | 0.0000 | 3.38 |
| 11 | 2.11 | 0.0116 | 0.0528 | 0.1113 | 0.0000 | 3.01 |
| 12 | 2.13 | 0.0084 | 0.0328 | 0.0678 | 0.0000 | 4.85 |
| 13 | 2.15 | 0.0101 | 0.0439 | 0.0928 | 0.0000 | 3.62 |
| 14 | 2.15 | 0.0090 | 0.0407 | 0.0867 | 0.0000 | 3.91 |
| 15 | 2.19 | 0.0114 | 0.0473 | 0.0982 | 0.0000 | 3.37 |
| 16 | 2.20 | 0.0108 | 0.0449 | 0.0933 | 0.0000 | 3.55 |
| 17 | 2.22 | 0.0081 | 0.0361 | 0.0760 | 0.0000 | 4.41 |
| 18 | 2.23 | 0.0071 | 0.0322 | 0.0678 | 0.0000 | 4.95 |
| 19 | 2.23 | 0.0095 | 0.0407 | 0.0853 | 0.0000 | 3.91 |
| 20 | 2.24 | 0.0096 | 0.0419 | 0.0882 | 0.0000 | 3.80 |
| 21 | 2.25 | 0.0095 | 0.0414 | 0.0871 | 0.0000 | 3.84 |
| 22 | 2.29 | 0.0092 | 0.0421 | 0.0890 | 0.0000 | 3.78 |
| 23 | 2.30 | 0.0083 | 0.0389 | 0.0826 | 0.0000 | 4.09 |
| 24 | 2.39 | 0.0110 | 0.0561 | 0.1204 | 0.0000 | 2.83 |
| 25 | 2.40 | 0.0112 | 0.0571 | 0.1225 | 0.0000 | 2.79 |
| 26 | 2.48 | 0.0109 | 0.0505 | 0.1064 | 0.0000 | 3.15 |
| 27 | 2.49 | 0.0103 | 0.0474 | 0.0999 | 0.0000 | 3.36 |
| 28 | 2.59 | 0.0105 | 0.0495 | 0.1048 | 0.0000 | 3.21 |
| 29 | 2.61 | 0.0108 | 0.0512 | 0.1086 | 0.0000 | 3.11 |
| 30 | 2.64 | 0.0088 | 0.0439 | 0.0940 | 0.0000 | 3.62 |
| 31 | 2.65 | 0.0087 | 0.0412 | 0.0877 | 0.0000 | 3.86 |
| 32 | 2.66 | 0.0088 | 0.0430 | 0.0918 | 0.0000 | 3.70 |
| 33 | 2.67 | 0.0093 | 0.0345 | 0.0707 | 0.0000 | 4.62 |
| 34 | 2.69 | 0.0095 | 0.0389 | 0.0810 | 0.0000 | 4.09 |
| 35 | 2.88 | 0.0093 | 0.0409 | 0.0863 | 0.0000 | 3.89 |
| 36 | 2.89 | 0.0094 | 0.0417 | 0.0879 | 0.0000 | 3.81 |
| 37 | 3.15 | 0.0128 | 0.0524 | 0.1090 | 0.0023 | 2.91 |
| 38 | 3.18 | 0.0127 | 0.0532 | 0.1114 | 0.0011 | 2.93 |
| 39 | 3.28 | 0.0141 | 0.0590 | 0.1236 | 0.0007 | 2.67 |
| 40 | 3.48 | 0.0167 | 0.0646 | 0.1338 | 0.0021 | 2.39 |
| 41 | 3.51 | 0.0188 | 0.0726 | 0.1505 | 0.0017 | 2.14 |
| 42 | 3.65 | 0.0168 | 0.0633 | 0.1301 | 0.0016 | 2.45 |
| 43 | 3.68 | 0.0203 | 0.0760 | 0.1563 | 0.0011 | 2.06 |
| 44 | 3.76 | 0.0217 | 0.0887 | 0.1862 | 0.0036 | 1.72 |
| 45 | 3.81 | 0.0200 | 0.0845 | 0.1788 | 0.0057 | 1.76 |
| 46 | 3.85 | 0.0296 | 0.1322 | 0.2816 | 0.0056 | 1.16 |
| 47 | 3.85 | 0.0301 | 0.1303 | 0.2759 | 0.0044 | 1.18 |
| 48 | 3.90 | 0.0506 | 0.1947 | 0.4031 | 0.0012 | 0.812 |
| 49 | 3.91 | 0.0500 | 0.1936 | 0.4017 | 0.0017 | 0.815 |
| 50 | 3.98 | 0.0348 | 0.1378 | 0.2887 | 0.0027 | 1.13 |
| 51 | 4.04 | 0.0504 | 0.1830 | 0.3749 | 0.0000 | 0.870 |
| 52 | 4.05 | 0.0379 | 0.1514 | 0.3167 | 0.0037 | 1.03 |
| 53 | 4.16 | 0.0309 | 0.1193 | 0.2485 | 0.0031 | 1.30 |
| 54 | 4.23 | 0.0340 | 0.1322 | 0.2756 | 0.0045 | 1.16 |
| 55 | 4.27 | 0.0350 | 0.1454 | 0.3068 | 0.0016 | 1.08 |
| 56 | 4.30 | 0.0386 | 0.1531 | 0.3205 | 0.0025 | 1.02 |
| 57 | 4.38 | 0.0326 | 0.1153 | 0.2366 | 0.0001 | 1.38 |
| 58 | 4.40 | 0.0324 | 0.1152 | 0.2363 | 0.0001 | 1.38 |
| 59 | 4.59 | 0.0465 | 0.1954 | 0.4120 | 0.0016 | 0.808 |
| 60 | 4.65 | 0.0449 | 0.1903 | 0.4021 | 0.0009 | 0.832 |
| 61 | 4.71 | 0.0391 | 0.1733 | 0.3682 | 0.0007 | 0.915 |
| 62 | 4.74 | 0.0409 | 0.1777 | 0.3763 | 0.0007 | 0.892 |
| 63 | 4.85 | 0.0342 | 0.1291 | 0.2677 | 0.0001 | 1.23 |
| 64 | 4.86 | 0.0348 | 0.1344 | 0.2798 | 0.0006 | 1.18 |
| 65 | 4.95 | 0.0467 | 0.1796 | 0.3741 | 0.0007 | 0.883 |
| 66 | 4.98 | 0.0438 | 0.1637 | 0.3395 | 0.0010 | 0.966 |
| 67 | 5.03 | 0.0463 | 0.1812 | 0.3787 | 0.0017 | 0.870 |
| 68 | 5.06 | 0.0278 | 0.0958 | 0.1956 | 0.0000 | 1.66 |
| 69 | 5.07 | 0.0332 | 0.1290 | 0.2700 | 0.0005 | 1.23 |
| 70 | 5.13 | 0.0396 | 0.1526 | 0.3178 | 0.0005 | 1.04 |
| 71 | 5.18 | 0.0383 | 0.1441 | 0.3006 | 0.0003 | 1.10 |
| 72 | 5.28 | 0.0414 | 0.1603 | 0.3343 | 0.0002 | 0.992 |
| 73 | 5.31 | 0.0300 | 0.1023 | 0.2082 | 0.0000 | 1.56 |
| 74 | 5.41 | 0.0351 | 0.1340 | 0.2787 | 0.0007 | 1.18 |
| 75 | 5.45 | 0.0414 | 0.1406 | 0.2871 | 0.0005 | 1.13 |
| 76 | 5.48 | 0.0415 | 0.1459 | 0.2999 | 0.0008 | 1.09 |
| 77 | 5.49 | 0.0405 | 0.1382 | 0.2827 | 0.0007 | 1.15 |
| 78 | 5.57 | 0.0467 | 0.1726 | 0.3565 | 0.0008 | 0.918 |
| 79 | 5.58 | 0.0476 | 0.1771 | 0.3657 | 0.0008 | 0.895 |
| 80 | 5.74 | 0.0452 | 0.1566 | 0.3217 | 0.0008 | 1.01 |
| 81 | 5.81 | 0.0448 | 0.1491 | 0.3049 | 0.0006 | 1.06 |
| 82 | 6.03 | 0.0527 | 0.1684 | 0.3423 | 0.0008 | 0.940 |
| 83 | 6.12 | 0.0619 | 0.1879 | 0.3792 | 0.0006 | 0.845 |
| 84 | 6.16 | 0.0395 | 0.1220 | 0.2462 | 0.0000 | 1.30 |
| 85 | 6.17 | 0.0677 | 0.2223 | 0.4538 | 0.0019 | 0.710 |
| 86 | 6.19 | 0.0626 | 0.2013 | 0.4099 | 0.0016 | 0.785 |
| 87 | 6.22 | 0.0759 | 0.2584 | 0.5300 | 0.0030 | 0.609 |
| 88 | 6.26 | 0.0630 | 0.2028 | 0.4127 | 0.0026 | 0.775 |
| 89 | 6.27 | 0.0851 | 0.2958 | 0.6078 | 0.0059 | 0.527 |
| 90 | 6.32 | 0.0826 | 0.2864 | 0.5887 | 0.0033 | 0.549 |
| 91 | 6.36 | 0.0754 | 0.2646 | 0.5457 | 0.0013 | 0.598 |
| 92 | 6.51 | 0.0719 | 0.2362 | 0.4821 | 0.0014 | 0.670 |
| 93 | 6.53 | 0.0590 | 0.1810 | 0.3667 | 0.0008 | 0.875 |
| 94 | 6.55 | 0.0739 | 0.2500 | 0.5122 | 0.0010 | 0.634 |
| 95 | 6.59 | 0.0718 | 0.2386 | 0.4876 | 0.0008 | 0.665 |
| 96 | 6.64 | 0.0802 | 0.2587 | 0.5268 | 0.0006 | 0.614 |
| 97 | 6.68 | 0.0737 | 0.2408 | 0.4921 | 0.0008 | 0.659 |
| 98 | 6.75 | 0.0604 | 0.1932 | 0.3938 | 0.0007 | 0.821 |
| 99 | 6.85 | 0.0502 | 0.1679 | 0.3443 | 0.0020 | 0.937 |
| 100 | 6.91 | 0.0849 | 0.3401 | 0.7125 | 0.0007 | 0.467 |
| 101 | 6.94 | 0.0608 | 0.2193 | 0.4543 | 0.0005 | 0.724 |
| 102 | 7.11 | 0.0632 | 0.1906 | 0.3848 | 0.0001 | 0.835 |
| 103 | 7.16 | 0.0533 | 0.1907 | 0.3949 | 0.0010 | 0.830 |
| 104 | 7.20 | 0.0561 | 0.1872 | 0.3835 | 0.0020 | 0.841 |
| 105 | 7.23 | 0.0617 | 0.1957 | 0.3977 | 0.0004 | 0.812 |
| 106 | 7.31 | 0.0580 | 0.1962 | 0.4023 | 0.0011 | 0.807 |
| 107 | 7.34 | 0.0574 | 0.1839 | 0.3744 | 0.0001 | 0.865 |
| 108 | 7.39 | 0.0471 | 0.1378 | 0.2769 | 0.0002 | 1.15 |
| 109 | 7.44 | 0.0656 | 0.2455 | 0.5104 | 0.0004 | 0.647 |
| 110 | 7.47 | 0.0703 | 0.2577 | 0.5346 | 0.0002 | 0.617 |
| 111 | 7.62 | 0.0848 | 0.3126 | 0.6482 | 0.0005 | 0.508 |
| 112 | 7.66 | 0.0735 | 0.2597 | 0.5360 | 0.0005 | 0.612 |
| 113 | 7.69 | 0.0866 | 0.2839 | 0.5798 | 0.0005 | 0.560 |
| 114 | 7.74 | 0.0709 | 0.2387 | 0.4895 | 0.0010 | 0.664 |
| 115 | 7.80 | 0.0930 | 0.3195 | 0.6571 | 0.0013 | 0.496 |
| 116 | 7.93 | 0.0554 | 0.1767 | 0.3598 | 0.0013 | 0.894 |
| 117 | 7.97 | 0.0743 | 0.2571 | 0.5287 | 0.0005 | 0.618 |
| 118 | 8.01 | 0.0877 | 0.3223 | 0.6679 | 0.0004 | 0.493 |
| 119 | 8.02 | 0.0674 | 0.2470 | 0.5114 | 0.0002 | 0.644 |
| 120 | 8.14 | 0.0719 | 0.2511 | 0.5169 | 0.0010 | 0.631 |
| 121 | 8.23 | 0.0637 | 0.2212 | 0.4551 | 0.0007 | 0.717 |
| 122 | 8.25 | 0.0630 | 0.2136 | 0.4380 | 0.0007 | 0.743 |
| 123 | 8.35 | 0.0445 | 0.1408 | 0.2861 | 0.0013 | 1.12 |
| 124 | 8.37 | 0.0497 | 0.1632 | 0.3333 | 0.0004 | 0.973 |
| 125 | 8.38 | 0.0626 | 0.2243 | 0.4629 | 0.0001 | 0.709 |
| 126 | 8.59 | 0.0529 | 0.1569 | 0.3162 | 0.0010 | 1.01 |
| 127 | 8.63 | 0.0525 | 0.1573 | 0.3174 | 0.0011 | 1.00 |
| 128 | 8.95 | 0.0776 | 0.2174 | 0.4343 | 0.0055 | 0.714 |
| 129 | 9.01 | 0.0988 | 0.2864 | 0.5749 | 0.0075 | 0.542 |
| 130 | 9.08 | 0.0980 | 0.2732 | 0.5453 | 0.0016 | 0.579 |
| 131 | 9.19 | 0.1305 | 0.3894 | 0.7851 | 0.0014 | 0.407 |
| 132 | 9.21 | 0.1420 | 0.4084 | 0.8195 | 0.0027 | 0.387 |
| 133 | 9.33 | 0.0857 | 0.2365 | 0.4717 | 0.0022 | 0.667 |
| 134 | 9.42 | 0.1522 | 0.4555 | 0.9195 | 0.0018 | 0.348 |
| 135 | 9.46 | 0.1133 | 0.3340 | 0.6723 | 0.0066 | 0.467 |
| 136 | 9.50 | 0.1118 | 0.3189 | 0.6391 | 0.0029 | 0.495 |
| 137 | 9.56 | 0.1331 | 0.3827 | 0.7681 | 0.0017 | 0.414 |
| 138 | 9.58 | 0.1211 | 0.3501 | 0.7030 | 0.0043 | 0.449 |
| 139 | 9.62 | 0.1059 | 0.2963 | 0.5920 | 0.0031 | 0.532 |
| 140 | 9.72 | 0.0970 | 0.2791 | 0.5600 | 0.0033 | 0.564 |
| 141 | 9.82 | 0.1779 | 0.5043 | 1.0108 | 0.0027 | 0.314 |
| 142 | 9.94 | 0.1842 | 0.5340 | 1.0744 | 0.0041 | 0.296 |
| 143 | 10.09 | 0.1807 | 0.5416 | 1.0947 | 0.0030 | 0.292 |
| 144 | 10.19 | 0.1885 | 0.5401 | 1.0841 | 0.0029 | 0.293 |
| 145 | 10.22 | 0.1912 | 0.5461 | 1.0961 | 0.0032 | 0.290 |
| 146 | 10.33 | 0.1584 | 0.4517 | 0.9060 | 0.0040 | 0.349 |
| 147 | 10.42 | 0.1463 | 0.4041 | 0.8061 | 0.0012 | 0.393 |
| 148 | 10.66 | 0.1553 | 0.4163 | 0.8262 | 0.0015 | 0.381 |
| 149 | 10.75 | 0.1687 | 0.4362 | 0.8610 | 0.0042 | 0.361 |
| 150 | 10.90 | 0.1194 | 0.3018 | 0.5933 | 0.0069 | 0.516 |
| 151 | 10.97 | 0.1643 | 0.4242 | 0.8368 | 0.0066 | 0.369 |
| 152 | 11.07 | 0.1174 | 0.3032 | 0.5981 | 0.0104 | 0.508 |
| 153 | 11.16 | 0.1254 | 0.3163 | 0.6219 | 0.0301 | 0.459 |
| 154 | 11.21 | 0.1279 | 0.3288 | 0.6482 | 0.0222 | 0.454 |
| 155 | 11.24 | 0.1005 | 0.2482 | 0.4864 | 0.0177 | 0.599 |
| 156 | 11.40 | 0.1201 | 0.3122 | 0.6167 | 0.0160 | 0.485 |
| 157 | 11.59 | 0.1477 | 0.3602 | 0.7042 | 0.0285 | 0.409 |
| 158 | 11.80 | 0.2760 | 0.6117 | 1.1782 | 0.0440 | 0.243 |
| 159 | 11.82 | 0.4880 | 1.1075 | 2.1416 | 0.0033 | 0.143 |
| 160 | 11.95 | 0.4525 | 1.0944 | 2.1389 | 0.0067 | 0.145 |
| 161 | 11.97 | 0.3319 | 0.7806 | 1.5187 | 0.0253 | 0.197 |
| 162 | 12.17 | 0.3051 | 0.6884 | 1.3294 | 0.0027 | 0.230 |
| 163 | 12.25 | 0.1608 | 0.3796 | 0.7381 | 0.0137 | 0.405 |
| 164 | 12.30 | 0.3454 | 0.7502 | 1.4395 | 0.0261 | 0.205 |
| 165 | 12.32 | 0.1744 | 0.4147 | 0.8072 | 0.0203 | 0.366 |
| 166 | 12.73 | 0.3708 | 0.7910 | 1.5114 | 0.0019 | 0.201 |
| 167 | 12.76 | 0.3855 | 0.8086 | 1.5412 | 0.0031 | 0.196 |
| 168 | 12.86 | 0.1739 | 0.3789 | 0.7260 | 0.0007 | 0.419 |
| 169 | 12.88 | 0.1657 | 0.3663 | 0.7035 | 0.0014 | 0.433 |
| 170 | 12.91 | 0.1656 | 0.3600 | 0.6896 | 0.0013 | 0.441 |
| 171 | 13.00 | 0.1198 | 0.2649 | 0.5086 | 0.0023 | 0.596 |
| 172 | 13.67 | 0.2793 | 0.5733 | 1.0866 | 0.0014 | 0.277 |
| 173 | 13.84 | 0.2198 | 0.4498 | 0.8518 | 0.0342 | 0.329 |
| 174 | 13.94 | 0.1448 | 0.2949 | 0.5580 | 0.0046 | 0.531 |
| 175 | 14.00 | 0.3835 | 0.7875 | 1.4915 | 0.0009 | 0.202 |
| 176 | 14.03 | 0.3194 | 0.6530 | 1.2359 | 0.0058 | 0.242 |
| 177 | 14.07 | 0.1176 | 0.2382 | 0.4501 | 0.0005 | 0.667 |
| 178 | 14.08 | 0.5043 | 1.0359 | 1.9617 | 0.0023 | 0.153 |
| 179 | 14.32 | 0.2728 | 0.5498 | 1.0377 | 0.0112 | 0.284 |
| 180 | 14.62 | 0.4936 | 0.9705 | 1.8230 | 0.0027 | 0.164 |

Over the whole mesh at 300 K, with the branches numbered by frequency and the means weighted by heat capacity:

| Branch | Mean THz | Heat capacity (kJ/(m³ K)) | Mean speed (km/s) | Mean width (THz) | Particle conductivity (mW/(m K)) |
| --- | --- | --- | --- | --- | --- |
| 1 | 1.08 | 14.6 | 1.869 | 0.0187 | 249.2 |
| 2 | 1.19 | 14.6 | 1.771 | 0.0162 | 309.4 |
| 3 | 1.44 | 14.6 | 1.789 | 0.0267 | 258.8 |
| 4 | 1.61 | 14.8 | 1.070 | 0.0317 | 36.6 |
| 5 | 1.71 | 14.8 | 0.815 | 0.0360 | 20.6 |
| 6 | 1.76 | 14.8 | 0.594 | 0.0357 | 11.7 |
| 7 | 1.82 | 14.8 | 0.598 | 0.0346 | 16.4 |
| 8 | 1.86 | 14.8 | 0.510 | 0.0347 | 10.4 |
| 9 | 1.89 | 14.8 | 0.515 | 0.0357 | 10.7 |
| 10 | 1.95 | 14.8 | 0.616 | 0.0371 | 14.7 |
| 11 | 1.99 | 14.8 | 0.374 | 0.0395 | 5.1 |
| 12 | 2.04 | 14.7 | 0.364 | 0.0390 | 4.0 |
| 13 | 2.07 | 14.7 | 0.263 | 0.0377 | 2.3 |
| 14 | 2.10 | 14.7 | 0.453 | 0.0361 | 6.6 |
| 15 | 2.15 | 14.7 | 0.457 | 0.0362 | 6.9 |
| 16 | 2.22 | 14.7 | 0.436 | 0.0389 | 5.3 |
| 17 | 2.27 | 14.7 | 0.378 | 0.0398 | 3.8 |
| 18 | 2.29 | 14.7 | 0.480 | 0.0397 | 11.0 |
| 19 | 2.32 | 14.7 | 0.306 | 0.0409 | 2.3 |
| 20 | 2.35 | 14.7 | 0.269 | 0.0407 | 2.0 |
| 21 | 2.37 | 14.7 | 0.257 | 0.0416 | 1.7 |
| 22 | 2.40 | 14.7 | 0.343 | 0.0420 | 3.1 |
| 23 | 2.43 | 14.7 | 0.324 | 0.0438 | 2.6 |
| 24 | 2.45 | 14.7 | 0.283 | 0.0429 | 1.9 |
| 25 | 2.47 | 14.7 | 0.291 | 0.0421 | 2.3 |
| 26 | 2.50 | 14.7 | 0.238 | 0.0437 | 1.4 |
| 27 | 2.52 | 14.7 | 0.291 | 0.0428 | 2.6 |
| 28 | 2.56 | 14.7 | 0.191 | 0.0454 | 1.0 |
| 29 | 2.58 | 14.7 | 0.123 | 0.0485 | 0.3 |
| 30 | 2.60 | 14.7 | 0.136 | 0.0429 | 0.5 |
| 31 | 2.62 | 14.7 | 0.135 | 0.0422 | 0.4 |
| 32 | 2.64 | 14.7 | 0.127 | 0.0422 | 0.4 |
| 33 | 2.66 | 14.7 | 0.153 | 0.0412 | 0.8 |
| 34 | 2.69 | 14.7 | 0.266 | 0.0424 | 1.9 |
| 35 | 2.77 | 14.6 | 0.631 | 0.0434 | 10.3 |
| 36 | 2.85 | 14.6 | 0.529 | 0.0451 | 7.9 |
| 37 | 3.17 | 14.6 | 0.326 | 0.0556 | 2.2 |
| 38 | 3.25 | 14.5 | 0.409 | 0.0560 | 3.2 |
| 39 | 3.37 | 14.5 | 0.533 | 0.0601 | 5.3 |
| 40 | 3.49 | 14.5 | 0.291 | 0.0682 | 1.4 |
| 41 | 3.56 | 14.5 | 0.286 | 0.0726 | 1.3 |
| 42 | 3.62 | 14.5 | 0.314 | 0.0789 | 1.4 |
| 43 | 3.70 | 14.5 | 0.291 | 0.0944 | 1.0 |
| 44 | 3.74 | 14.4 | 0.283 | 0.0972 | 0.9 |
| 45 | 3.78 | 14.4 | 0.251 | 0.1040 | 0.7 |
| 46 | 3.82 | 14.4 | 0.215 | 0.1142 | 0.5 |
| 47 | 3.85 | 14.4 | 0.280 | 0.1169 | 0.7 |
| 48 | 3.89 | 14.4 | 0.284 | 0.1309 | 0.7 |
| 49 | 3.92 | 14.4 | 0.356 | 0.1382 | 1.0 |
| 50 | 3.99 | 14.4 | 0.408 | 0.1496 | 1.3 |
| 51 | 4.05 | 14.4 | 0.417 | 0.1584 | 1.3 |
| 52 | 4.11 | 14.4 | 0.398 | 0.1680 | 1.2 |
| 53 | 4.16 | 14.3 | 0.399 | 0.1723 | 1.0 |
| 54 | 4.20 | 14.3 | 0.337 | 0.1642 | 0.7 |
| 55 | 4.24 | 14.3 | 0.332 | 0.1548 | 0.8 |
| 56 | 4.29 | 14.3 | 0.405 | 0.1555 | 1.4 |
| 57 | 4.34 | 14.3 | 0.288 | 0.1519 | 0.6 |
| 58 | 4.37 | 14.3 | 0.241 | 0.1430 | 0.4 |
| 59 | 4.42 | 14.3 | 0.444 | 0.1504 | 1.9 |
| 60 | 4.48 | 14.3 | 0.431 | 0.1658 | 1.1 |
| 61 | 4.56 | 14.2 | 0.469 | 0.1628 | 1.3 |
| 62 | 4.64 | 14.2 | 0.525 | 0.1624 | 1.6 |
| 63 | 4.74 | 14.2 | 0.526 | 0.1593 | 1.7 |
| 64 | 4.87 | 14.1 | 0.433 | 0.1466 | 1.3 |
| 65 | 4.95 | 14.1 | 0.334 | 0.1460 | 0.8 |
| 66 | 5.00 | 14.1 | 0.444 | 0.1543 | 1.2 |
| 67 | 5.07 | 14.1 | 0.425 | 0.1499 | 1.2 |
| 68 | 5.11 | 14.1 | 0.400 | 0.1517 | 1.1 |
| 69 | 5.16 | 14.1 | 0.488 | 0.1454 | 1.6 |
| 70 | 5.21 | 14.0 | 0.550 | 0.1443 | 2.2 |
| 71 | 5.26 | 14.0 | 0.486 | 0.1448 | 1.9 |
| 72 | 5.33 | 14.0 | 0.348 | 0.1405 | 0.9 |
| 73 | 5.39 | 14.0 | 0.331 | 0.1425 | 0.9 |
| 74 | 5.43 | 14.0 | 0.421 | 0.1492 | 1.5 |
| 75 | 5.47 | 14.0 | 0.307 | 0.1506 | 0.8 |
| 76 | 5.51 | 14.0 | 0.316 | 0.1473 | 1.0 |
| 77 | 5.57 | 13.9 | 0.362 | 0.1409 | 1.0 |
| 78 | 5.65 | 13.9 | 0.428 | 0.1503 | 1.4 |
| 79 | 5.71 | 13.9 | 0.386 | 0.1542 | 1.0 |
| 80 | 5.77 | 13.9 | 0.450 | 0.1610 | 1.5 |
| 81 | 5.84 | 13.8 | 0.531 | 0.1697 | 1.7 |
| 82 | 5.95 | 13.8 | 0.542 | 0.1770 | 1.7 |
| 83 | 6.03 | 13.8 | 0.464 | 0.1872 | 1.2 |
| 84 | 6.10 | 13.8 | 0.374 | 0.1985 | 0.7 |
| 85 | 6.16 | 13.7 | 0.265 | 0.2149 | 0.4 |
| 86 | 6.22 | 13.7 | 0.351 | 0.2142 | 0.6 |
| 87 | 6.27 | 13.7 | 0.299 | 0.2200 | 0.4 |
| 88 | 6.31 | 13.7 | 0.244 | 0.2178 | 0.3 |
| 89 | 6.36 | 13.7 | 0.228 | 0.2265 | 0.2 |
| 90 | 6.40 | 13.6 | 0.288 | 0.2383 | 0.3 |
| 91 | 6.43 | 13.6 | 0.276 | 0.2351 | 0.3 |
| 92 | 6.47 | 13.6 | 0.207 | 0.2293 | 0.2 |
| 93 | 6.51 | 13.6 | 0.265 | 0.2281 | 0.3 |
| 94 | 6.54 | 13.6 | 0.252 | 0.2342 | 0.3 |
| 95 | 6.60 | 13.6 | 0.268 | 0.2215 | 0.3 |
| 96 | 6.65 | 13.6 | 0.305 | 0.2184 | 0.4 |
| 97 | 6.70 | 13.5 | 0.329 | 0.2121 | 0.5 |
| 98 | 6.77 | 13.5 | 0.286 | 0.2182 | 0.4 |
| 99 | 6.83 | 13.5 | 0.349 | 0.2036 | 0.6 |
| 100 | 6.90 | 13.5 | 0.403 | 0.2197 | 0.7 |
| 101 | 6.97 | 13.4 | 0.348 | 0.2253 | 0.6 |
| 102 | 7.05 | 13.4 | 0.363 | 0.2177 | 0.6 |
| 103 | 7.14 | 13.4 | 0.335 | 0.2393 | 0.5 |
| 104 | 7.20 | 13.3 | 0.321 | 0.2535 | 0.4 |
| 105 | 7.26 | 13.3 | 0.258 | 0.2415 | 0.3 |
| 106 | 7.32 | 13.3 | 0.275 | 0.2415 | 0.3 |
| 107 | 7.38 | 13.3 | 0.316 | 0.2554 | 0.4 |
| 108 | 7.44 | 13.2 | 0.312 | 0.2505 | 0.3 |
| 109 | 7.51 | 13.2 | 0.381 | 0.2458 | 0.6 |
| 110 | 7.57 | 13.2 | 0.302 | 0.2428 | 0.4 |
| 111 | 7.64 | 13.2 | 0.292 | 0.2677 | 0.4 |
| 112 | 7.71 | 13.1 | 0.319 | 0.2635 | 0.3 |
| 113 | 7.77 | 13.1 | 0.234 | 0.2592 | 0.2 |
| 114 | 7.81 | 13.1 | 0.248 | 0.2443 | 0.3 |
| 115 | 7.86 | 13.1 | 0.251 | 0.2526 | 0.2 |
| 116 | 7.91 | 13.0 | 0.257 | 0.2467 | 0.2 |
| 117 | 7.95 | 13.0 | 0.261 | 0.2485 | 0.2 |
| 118 | 8.01 | 13.0 | 0.245 | 0.2382 | 0.2 |
| 119 | 8.07 | 13.0 | 0.291 | 0.2311 | 0.4 |
| 120 | 8.14 | 12.9 | 0.328 | 0.2363 | 0.4 |
| 121 | 8.22 | 12.9 | 0.219 | 0.2104 | 0.2 |
| 122 | 8.28 | 12.9 | 0.271 | 0.1887 | 0.3 |
| 123 | 8.34 | 12.9 | 0.206 | 0.1876 | 0.2 |
| 124 | 8.41 | 12.8 | 0.200 | 0.1856 | 0.2 |
| 125 | 8.47 | 12.8 | 0.202 | 0.1699 | 0.2 |
| 126 | 8.55 | 12.8 | 0.256 | 0.1571 | 0.4 |
| 127 | 8.62 | 12.7 | 0.310 | 0.1659 | 0.5 |
| 128 | 8.96 | 12.6 | 0.192 | 0.2157 | 0.2 |
| 129 | 9.02 | 12.5 | 0.198 | 0.2693 | 0.1 |
| 130 | 9.09 | 12.5 | 0.177 | 0.2676 | 0.1 |
| 131 | 9.15 | 12.5 | 0.221 | 0.3153 | 0.2 |
| 132 | 9.22 | 12.4 | 0.300 | 0.3226 | 0.2 |
| 133 | 9.29 | 12.4 | 0.263 | 0.3292 | 0.2 |
| 134 | 9.36 | 12.4 | 0.288 | 0.3605 | 0.2 |
| 135 | 9.43 | 12.4 | 0.304 | 0.3440 | 0.2 |
| 136 | 9.49 | 12.3 | 0.294 | 0.3339 | 0.2 |
| 137 | 9.56 | 12.3 | 0.263 | 0.3533 | 0.2 |
| 138 | 9.62 | 12.3 | 0.296 | 0.3862 | 0.2 |
| 139 | 9.70 | 12.2 | 0.332 | 0.3776 | 0.3 |
| 140 | 9.80 | 12.2 | 0.328 | 0.3754 | 0.3 |
| 141 | 9.90 | 12.1 | 0.431 | 0.4644 | 0.3 |
| 142 | 10.00 | 12.1 | 0.446 | 0.4933 | 0.4 |
| 143 | 10.14 | 12.0 | 0.433 | 0.5017 | 0.3 |
| 144 | 10.25 | 12.0 | 0.408 | 0.5068 | 0.3 |
| 145 | 10.34 | 11.9 | 0.392 | 0.4543 | 0.3 |
| 146 | 10.44 | 11.9 | 0.381 | 0.4418 | 0.3 |
| 147 | 10.51 | 11.8 | 0.418 | 0.4167 | 0.3 |
| 148 | 10.62 | 11.8 | 0.508 | 0.4160 | 0.5 |
| 149 | 10.75 | 11.7 | 0.516 | 0.4023 | 0.6 |
| 150 | 10.89 | 11.6 | 0.428 | 0.3667 | 0.4 |
| 151 | 11.01 | 11.6 | 0.455 | 0.3552 | 0.5 |
| 152 | 11.12 | 11.5 | 0.451 | 0.3549 | 0.5 |
| 153 | 11.22 | 11.5 | 0.361 | 0.3878 | 0.3 |
| 154 | 11.30 | 11.4 | 0.386 | 0.3973 | 0.3 |
| 155 | 11.41 | 11.4 | 0.547 | 0.4419 | 0.6 |
| 156 | 11.53 | 11.3 | 0.671 | 0.4880 | 0.8 |
| 157 | 11.63 | 11.2 | 0.461 | 0.5983 | 0.3 |
| 158 | 11.73 | 11.2 | 0.451 | 0.7977 | 0.2 |
| 159 | 11.83 | 11.1 | 0.432 | 0.8372 | 0.2 |
| 160 | 11.92 | 11.1 | 0.462 | 0.8167 | 0.2 |
| 161 | 12.04 | 11.0 | 0.368 | 0.7748 | 0.2 |
| 162 | 12.17 | 11.0 | 0.449 | 0.6778 | 0.3 |
| 163 | 12.26 | 10.9 | 0.261 | 0.5293 | 0.1 |
| 164 | 12.31 | 10.9 | 0.251 | 0.4980 | 0.1 |
| 165 | 12.41 | 10.8 | 0.532 | 0.4564 | 0.5 |
| 166 | 12.50 | 10.8 | 0.525 | 0.4977 | 0.5 |
| 167 | 12.64 | 10.7 | 0.496 | 0.6385 | 0.3 |
| 168 | 12.76 | 10.6 | 0.506 | 0.6372 | 0.4 |
| 169 | 13.04 | 10.5 | 0.819 | 0.5667 | 1.0 |
| 170 | 13.19 | 10.4 | 0.752 | 0.5002 | 0.8 |
| 171 | 13.34 | 10.3 | 1.019 | 0.4739 | 1.6 |
| 172 | 13.75 | 10.1 | 0.378 | 0.5118 | 0.2 |
| 173 | 13.87 | 10.0 | 0.239 | 0.4539 | 0.1 |
| 174 | 13.95 | 10.0 | 0.172 | 0.3553 | 0.1 |
| 175 | 14.02 | 9.9 | 0.128 | 0.3695 | 0.0 |
| 176 | 14.09 | 9.9 | 0.199 | 0.3088 | 0.1 |
| 177 | 14.18 | 9.9 | 0.573 | 0.6373 | 0.4 |
| 178 | 14.30 | 9.8 | 0.557 | 0.9155 | 0.3 |
| 179 | 14.40 | 9.7 | 0.562 | 0.8797 | 0.4 |
| 180 | 14.54 | 9.7 | 0.751 | 0.9017 | 0.4 |

The heat capacity comes to 2.38 MJ/(m³ K), and the last column to 1.12 W/(m K). The mean mode moves at 0.39 km/s and has a width of 0.22 THz, against a mean spacing between branches of 14.75/180 = 0.082 THz. Weighted by the particle conductivity, the median speed is 2.32 km/s, the median lifetime 11 ps and the median mean free path 34 nm.

#### The conductivity

Conductivities are in W/(m K). x, y and z are the Cartesian axes in which the conventional cell's unit vectors are a = (1.000, 0.000, 0.000), b = (0.337, −0.450, −0.827), c = (0.169, 0.536, −0.827).

| T (K) | xx | yy | zz | yz | xz | xy | Mean as particles | Mean between branches | Mean in total | Width ÷ frequency, capped at 100%, mean by heat capacity |
| --- | --- | --- | --- | --- | --- | --- | --- | --- | --- | --- |
| 50 | 18.044 | 16.480 | 17.456 | −0.902 | 1.225 | 1.152 | 17.239 | 0.088 | 17.327 | 0.2% |
| 100 | 5.396 | 4.744 | 4.975 | −0.208 | 0.427 | 0.348 | 4.738 | 0.300 | 5.038 | 0.7% |
| 150 | 3.321 | 2.838 | 2.957 | −0.112 | 0.285 | 0.215 | 2.608 | 0.431 | 3.039 | 1.3% |
| 200 | 2.562 | 2.129 | 2.213 | −0.073 | 0.231 | 0.167 | 1.801 | 0.501 | 2.301 | 1.9% |
| 300 | 1.926 | 1.532 | 1.591 | −0.039 | 0.185 | 0.125 | 1.124 | 0.559 | 1.683 | 3.0% |
| 400 | 1.630 | 1.260 | 1.308 | −0.024 | 0.161 | 0.104 | 0.823 | 0.577 | 1.399 | 4.1% |
| 500 | 1.449 | 1.100 | 1.143 | −0.015 | 0.145 | 0.091 | 0.650 | 0.580 | 1.231 | 5.2% |
| 600 | 1.324 | 0.994 | 1.033 | −0.010 | 0.133 | 0.082 | 0.539 | 0.578 | 1.117 | 6.2% |
| 750 | 1.193 | 0.887 | 0.921 | −0.006 | 0.120 | 0.072 | 0.429 | 0.572 | 1.000 | 7.8% |
| 900 | 1.099 | 0.814 | 0.845 | −0.003 | 0.110 | 0.065 | 0.356 | 0.563 | 0.919 | 9.4% |

At 300 K the principal values are 1.43, 1.59 and 2.03, and the terms between branches give 33% of the mean. From 300 to 600 K the mean goes as T to the power −0.59, where particles with a classical heat capacity would give −1. The value at 50 K hangs on few modes, and is the least sure.

With the heat capacity C, the mean conductivity gives the diffusivity κ/C, which sets how fast a change of temperature spreads, and the effusivity √(κC), which sets how much heat a surface takes up.

| T (K) | κ (W/(m K)) | C (MJ/(m³ K)) | Diffusivity (mm²/s) | Effusivity (W √s/(m² K)) |
| --- | --- | --- | --- | --- |
| 100 | 5.04 | 1.33 | 3.79 | 2590 |
| 300 | 1.68 | 2.38 | 0.707 | 2000 |
| 600 | 1.12 | 2.60 | 0.430 | 1700 |

#### Which phonons carry it

| Frequency (THz) | Particle conductivity at 300 K (mW/(m K)) |
| --- | --- |
| 0.00 to 0.74 | 100.9 |
| 0.74 to 1.48 | 672.8 |
| 1.48 to 2.22 | 192.3 |
| 2.22 to 2.96 | 60.6 |
| 2.96 to 3.70 | 15.3 |
| 3.70 to 4.44 | 14.9 |
| 4.44 to 5.18 | 14.1 |
| 5.18 to 5.92 | 16.3 |
| 5.92 to 6.66 | 6.8 |
| 6.66 to 7.40 | 5.5 |
| 7.40 to 8.14 | 4.1 |
| 8.14 to 8.88 | 2.3 |
| 8.88 to 9.63 | 1.9 |
| 9.63 to 10.37 | 2.2 |
| 10.37 to 11.11 | 3.0 |
| 11.11 to 11.85 | 2.9 |
| 11.85 to 12.59 | 2.0 |
| 12.59 to 13.33 | 2.8 |
| 13.33 to 14.07 | 1.7 |
| 14.07 to 14.81 | 1.5 |

| Mean free path up to (nm) | Share of the particle conductivity |
| --- | --- |
| 0.24 | 1.1% |
| 0.48 | 3.4% |
| 0.96 | 6.8% |
| 1.9 | 10.7% |
| 3.9 | 15.9% |
| 7.7 | 25.2% |
| 15 | 33.4% |
| 31 | 48.9% |
| 62 | 78.4% |

Walls a distance L apart add a rate of about v/L to each mode. This is the mean conductivity with them, taking the terms between branches as unchanged, beside that of an isotopically pure crystal.

| T (K) | Large crystal | L = 10 nm | L = 30 nm | L = 100 nm | L = 1,000 nm | No isotopes |
| --- | --- | --- | --- | --- | --- | --- |
| 100 | 5.04 | 0.985 | 1.57 | 2.53 | 4.39 | 5.05 |
| 300 | 1.68 | 0.970 | 1.19 | 1.42 | 1.65 | 1.68 |
| 600 | 1.12 | 0.847 | 0.955 | 1.05 | 1.11 | 1.12 |

#### Convergence

At 300 K, as means over directions in W/(m K):

| Run | Wave vectors | Range of the constants (Å) | As particles | Between branches | Total |
| --- | --- | --- | --- | --- | --- |
| Main | 64 | 5.60 | 1.124 | 0.559 | 1.683 |
| Coarser mesh | 27 | 5.60 | 0.972 | 0.557 | 1.530 |
| Coarser mesh and shorter range | 27 | 4.59 | 0.979 | 0.556 | 1.536 |

The bar below also uses the test against r²SCAN+rVV10 that was made for the thermal expansion, in which the potential's harmonic forces were 0.99 times DFT's, and its anharmonic ones 0.99 times.

The runs' differences give an error bar on the mean at 300 K. Where the finer mesh gives more, what a mesh misses is taken to go as its spacing. The particle part goes as the harmonic constants to the power 3.5, over the square of the cubic ones, and the coherence roughly as the root of the harmonic ones. Scaling each set to match DFT's forces gives the last two rows.

| Source | Arithmetic | Change (W/(m K)) |
| --- | --- | --- |
| Mesh, carried on to an endless one | (1.683 − 1.530)/(∛(64/27) − 1) | 0.459 |
| Range of the constants | 1.536 − 1.530 | 0.006 |
| The potential against DFT, in the particle part | 1.124 × (0.99²/0.99^3.5 − 1) | 0.017 |
| The potential against DFT, in the coherence | 0.559 × (1/√0.99 − 1) | 0.003 |

The root of the sum of their squares is 0.459 W/(m K).

A finite mesh misses the longest sound waves, and relaxation times treat collisions that keep the crystal momentum as if they resisted the flow. Both tend to make the value too low, and leaving out four-phonon scattering and defects makes it too high.

### The polymorph's values

| T (K) | Mean over directions (W/(m K)) | Share from coherence between branches | Spread among orderings |
| --- | --- | --- | --- |
| 100 | 5.54 | 5% | 0.15 |
| 200 | 2.40 | 19% | 0.028 |
| 300 | 1.71 | 30% | 0.0071 |
| 600 | 1.10 | 48% | 0.0050 |
| 900 | 0.898 | 58% | 0.0063 |

At 300 K the mean is 1.7 ± 0.4 W/(m K). That bar is the mean's alone, and covers the mesh and the range of the third-order constants, and the potential's difference from DFT. It doesn't cover the harmonic supercell's size, four-phonon scattering, the shift of frequencies with temperature or defects, which may matter more.

At 300 K ordering F2-1 conducts 1.92, 1.58 and 1.59 W/(m K) along its conventional axes a, b and c. Half of its particle part comes from mean free paths under 33 nm, and grains of 30 nm would bring the average over the orderings down to 1.16 W/(m K).

The error bar is the weighted mean of the orderings' own, which are 0.446 for ordering F2-1 and 0.459 for ordering F2-55. The potential has no spins, so magnetic order, its heat capacity and its coupling to the lattice are left out. For Mg in ordering F2-1 42% of the rms force isn't harmonic at 300 K, so that element's motion is rough from there. In ordering F2-55 41% of the rms force at 600 K isn't harmonic, so its values at that temperature and above are rough. No separate long-range electric term is added to the phonons, so the splitting of longitudinal from transverse optical modes is missing at Γ and rough near it. The values are for a perfect crystal, and assume that the phase survives at each temperature.



## Powder patterns and thermal motion of polymorph F2

DFT here is VASP in r²SCAN+rVV10.

The phonons here are calculated in the learned interatomic potential that was used for the structure search.

A powder pattern is how a laboratory would recognise the phase. The lines' places follow from the cell by Bragg's law, λ = 2d sin θ, and their strengths from the structure factor F = Σ f·exp(−2π² g·U·g)·exp(2πi g·r), summed over the atoms. Here g is the reciprocal vector of length 1/d, r an atom's place, U its tensor of mean square displacements, and f its scattering strength. For X-rays f starts at the atomic number and falls with sin θ/λ, and for neutrons it's a fixed length, which doesn't grow with the atomic number. Both come from standard tables for neutral, natural atoms. The wavelength is set to λ = 1.5406 Å (copper Kα₁) throughout.

Polymorph F2 is an ensemble of orderings. Patterns were simulated for ordering F2-1 (P1, 60 atoms) and ordering F2-55 (P1, 60 atoms), which stand for 92% and 8% of its weight at 300 K, each for itself and for any uncalculated orderings that are assigned to it. The drawn pattern is their sum with those weights. Each is a periodic ordering, so disorder within a crystal isn't included.

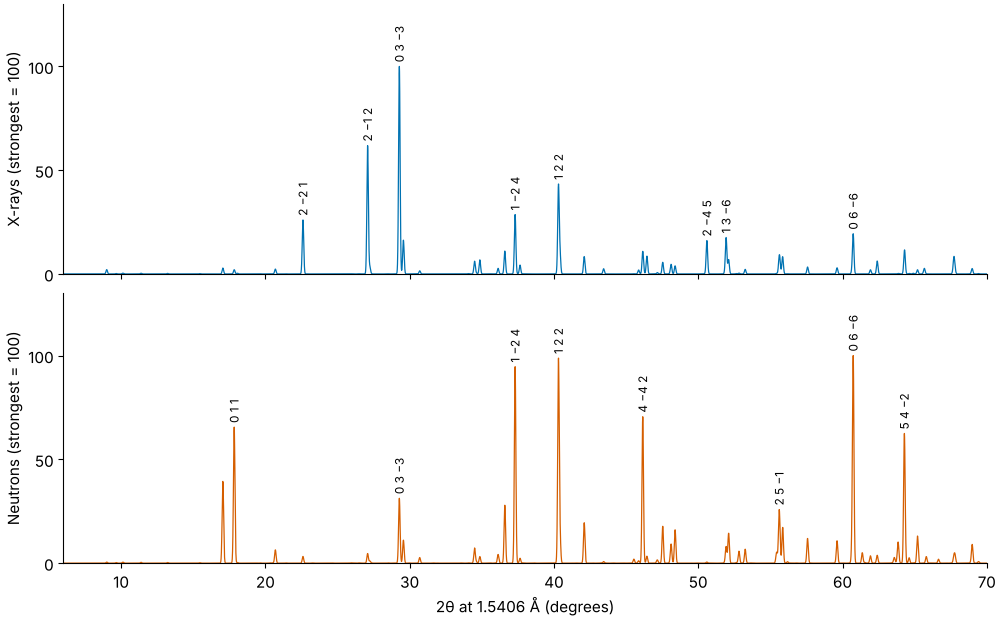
The calculated powder pattern of ordering F2-1 and ordering F2-55, added by their weights as separate crystallites, for X-rays (top) and neutrons (bottom). Lines are given a full width of 0.12°, and some strong peaks are labelled, in the conventional cell of ordering F2-1, by the reflection that adds the most at their top.

### Ordering F2-1

DFT's static cell, in P1, has a = 10.361, b = 10.474 and c = 10.475 Å, with α = 120.0°, β = 99.7° and γ = 99.7°. The thermal strain comes from the learned potential's phonons in twelve strained cells. To first order it is the elastic compliance times Σ E·γ/V, where E is a mode's energy with its zero-point part, γ its Grüneisen tensor and V the volume. At 300 K that gives 0.63%, 0.77% and 0.77% along a, b and c. The cell then has a = 10.427, b = 10.555 and c = 10.556 Å, with α = 120.0°, β = 99.7° and γ = 99.7°, which is 2.2% larger in volume. The fractional coordinates are left as DFT's.

#### Thermal motion

An atom of mass m has U = Σ E·e·e*/(m·ω²), averaged over the mesh's wave vectors and summed over the branches, where E is a mode's energy with its zero-point part and e the atom's part of its eigenvector. These come from the learned potential's harmonic phonons, on a mesh of 6×6×6. A finite mesh misses a little of the longest waves' motion. At 300 K the distinct sites have the following, in Å², with B = 8π²U for the mean.

| Element and Wyckoff letter | x | y | z | Least U | Middle | Greatest | Mean U | B |
| --- | --- | --- | --- | --- | --- | --- | --- | --- |
| F a | 0.8831 | 0.9616 | 0.1288 | 0.0073 | 0.0118 | 0.0134 | 0.0108 | 0.86 |
| F a | 0.1147 | 0.0387 | 0.8778 | 0.0076 | 0.0122 | 0.0141 | 0.0113 | 0.89 |
| F a | 0.6377 | 0.0213 | 0.2138 | 0.0082 | 0.0099 | 0.0139 | 0.0107 | 0.84 |
| F a | 0.6377 | 0.8797 | 0.3557 | 0.0081 | 0.0100 | 0.0140 | 0.0107 | 0.84 |
| F a | 0.3648 | 0.9784 | 0.7900 | 0.0082 | 0.0108 | 0.0145 | 0.0112 | 0.88 |
| F a | 0.6356 | 0.0697 | 0.7376 | 0.0083 | 0.0095 | 0.0138 | 0.0105 | 0.83 |
| F a | 0.8831 | 0.7944 | 0.2956 | 0.0073 | 0.0118 | 0.0135 | 0.0109 | 0.86 |
| F a | 0.3658 | 0.9324 | 0.2666 | 0.0083 | 0.0108 | 0.0143 | 0.0111 | 0.88 |
| F a | 0.1147 | 0.8686 | 0.5359 | 0.0075 | 0.0121 | 0.0143 | 0.0113 | 0.89 |
| F a | 0.3652 | 0.1222 | 0.6466 | 0.0080 | 0.0110 | 0.0145 | 0.0112 | 0.88 |
| F a | 0.1149 | 0.2089 | 0.7060 | 0.0074 | 0.0121 | 0.0142 | 0.0112 | 0.89 |
| F a | 0.8830 | 0.1285 | 0.4629 | 0.0073 | 0.0117 | 0.0135 | 0.0108 | 0.86 |
| F a | 0.8827 | 0.2938 | 0.7924 | 0.0074 | 0.0119 | 0.0139 | 0.0110 | 0.87 |
| F a | 0.1145 | 0.3719 | 0.5433 | 0.0075 | 0.0121 | 0.0142 | 0.0113 | 0.89 |
| F a | 0.6356 | 0.3550 | 0.8800 | 0.0082 | 0.0095 | 0.0139 | 0.0105 | 0.83 |
| F a | 0.6357 | 0.2126 | 0.0231 | 0.0081 | 0.0096 | 0.0139 | 0.0105 | 0.83 |
| F a | 0.3647 | 0.3122 | 0.4566 | 0.0082 | 0.0108 | 0.0144 | 0.0112 | 0.88 |
| F a | 0.6334 | 0.4015 | 0.4021 | 0.0083 | 0.0107 | 0.0143 | 0.0111 | 0.88 |
| F a | 0.8827 | 0.1258 | 0.9634 | 0.0073 | 0.0118 | 0.0139 | 0.0110 | 0.87 |
| F a | 0.3647 | 0.2657 | 0.9336 | 0.0083 | 0.0108 | 0.0143 | 0.0112 | 0.88 |
| F a | 0.1147 | 0.2018 | 0.2031 | 0.0074 | 0.0120 | 0.0142 | 0.0112 | 0.88 |
| F a | 0.3642 | 0.4556 | 0.3126 | 0.0082 | 0.0108 | 0.0144 | 0.0111 | 0.88 |
| F a | 0.1145 | 0.5439 | 0.3732 | 0.0075 | 0.0121 | 0.0141 | 0.0113 | 0.89 |
| F a | 0.8827 | 0.4648 | 0.1314 | 0.0074 | 0.0118 | 0.0140 | 0.0110 | 0.87 |
| F a | 0.8827 | 0.6291 | 0.4584 | 0.0075 | 0.0121 | 0.0143 | 0.0113 | 0.89 |
| F a | 0.1151 | 0.7061 | 0.2102 | 0.0075 | 0.0121 | 0.0141 | 0.0112 | 0.89 |
| F a | 0.6335 | 0.6891 | 0.5462 | 0.0083 | 0.0107 | 0.0144 | 0.0111 | 0.88 |
| F a | 0.6335 | 0.5450 | 0.6897 | 0.0082 | 0.0108 | 0.0143 | 0.0111 | 0.88 |
| F a | 0.3652 | 0.6451 | 0.1229 | 0.0083 | 0.0107 | 0.0143 | 0.0111 | 0.88 |
| F a | 0.6377 | 0.7378 | 0.0722 | 0.0082 | 0.0100 | 0.0138 | 0.0107 | 0.84 |
| F a | 0.8826 | 0.4565 | 0.6281 | 0.0074 | 0.0121 | 0.0143 | 0.0112 | 0.89 |
| F a | 0.3644 | 0.5996 | 0.6002 | 0.0083 | 0.0107 | 0.0143 | 0.0111 | 0.88 |
| F a | 0.1149 | 0.5342 | 0.8682 | 0.0076 | 0.0120 | 0.0141 | 0.0112 | 0.89 |
| F a | 0.3655 | 0.7889 | 0.9794 | 0.0082 | 0.0108 | 0.0144 | 0.0111 | 0.88 |
| F a | 0.1150 | 0.8761 | 0.0401 | 0.0075 | 0.0121 | 0.0142 | 0.0113 | 0.89 |
| F a | 0.8828 | 0.7988 | 0.8006 | 0.0075 | 0.0120 | 0.0143 | 0.0112 | 0.89 |
| Mg a | 0.7811 | 0.9275 | 0.2618 | 0.0064 | 0.0076 | 0.0077 | 0.0072 | 0.57 |
| Mg a | 0.9976 | 0.0005 | 0.0030 | 0.0069 | 0.0070 | 0.0072 | 0.0070 | 0.55 |
| Mg a | 0.9975 | 0.3308 | 0.6658 | 0.0068 | 0.0070 | 0.0072 | 0.0070 | 0.55 |
| Mg a | 0.9975 | 0.6680 | 0.3332 | 0.0069 | 0.0070 | 0.0071 | 0.0070 | 0.55 |
| Ni a | 0.4987 | 0.1668 | 0.8347 | 0.0053 | 0.0081 | 0.0082 | 0.0072 | 0.57 |
| Ni a | 0.7776 | 0.2598 | 0.9275 | 0.0057 | 0.0069 | 0.0070 | 0.0065 | 0.51 |
| Ni a | 0.4989 | 0.5005 | 0.5012 | 0.0053 | 0.0082 | 0.0083 | 0.0073 | 0.57 |
| Ni a | 0.5004 | 0.8337 | 0.1681 | 0.0053 | 0.0081 | 0.0082 | 0.0072 | 0.57 |
| Zn a | 0.2149 | 0.0722 | 0.7404 | 0.0062 | 0.0076 | 0.0077 | 0.0072 | 0.57 |
| Zn a | 0.2151 | 0.4065 | 0.4067 | 0.0062 | 0.0076 | 0.0076 | 0.0071 | 0.56 |
| Zn a | 0.7826 | 0.5948 | 0.5957 | 0.0063 | 0.0076 | 0.0077 | 0.0072 | 0.57 |
| Zn a | 0.2159 | 0.7386 | 0.0727 | 0.0062 | 0.0076 | 0.0077 | 0.0072 | 0.57 |
| Cs a | 0.3901 | 0.7970 | 0.4642 | 0.0106 | 0.0108 | 0.0142 | 0.0119 | 0.94 |
| Cs a | 0.8559 | 0.9534 | 0.6222 | 0.0088 | 0.0089 | 0.0098 | 0.0092 | 0.72 |
| Cs a | 0.6088 | 0.2034 | 0.5374 | 0.0106 | 0.0107 | 0.0136 | 0.0116 | 0.92 |
| Cs a | 0.1449 | 0.0488 | 0.3830 | 0.0088 | 0.0089 | 0.0097 | 0.0092 | 0.72 |
| Cs a | 0.3901 | 0.1306 | 0.1320 | 0.0106 | 0.0107 | 0.0142 | 0.0118 | 0.93 |
| Cs a | 0.8560 | 0.2872 | 0.2861 | 0.0088 | 0.0089 | 0.0098 | 0.0092 | 0.72 |
| Cs a | 0.6084 | 0.5371 | 0.2046 | 0.0105 | 0.0107 | 0.0138 | 0.0117 | 0.92 |
| Cs a | 0.1404 | 0.3808 | 0.0483 | 0.0089 | 0.0090 | 0.0101 | 0.0093 | 0.74 |
| Cs a | 0.3901 | 0.4643 | 0.7984 | 0.0106 | 0.0107 | 0.0142 | 0.0118 | 0.94 |
| Cs a | 0.8562 | 0.6171 | 0.9522 | 0.0088 | 0.0089 | 0.0098 | 0.0092 | 0.72 |
| Cs a | 0.6088 | 0.8698 | 0.8712 | 0.0105 | 0.0107 | 0.0137 | 0.0116 | 0.92 |
| Cs a | 0.1424 | 0.7147 | 0.7157 | 0.0089 | 0.0090 | 0.0100 | 0.0093 | 0.73 |

| T (K) | Mean U of F | Mean U of Mg | Mean U of Ni | Mean U of Zn | Mean U of Cs |
| --- | --- | --- | --- | --- | --- |
| 0 | 0.0040 | 0.0027 | 0.0017 | 0.0017 | 0.0017 |
| 100 | 0.0052 | 0.0035 | 0.0029 | 0.0029 | 0.0038 |
| 200 | 0.0079 | 0.0051 | 0.0049 | 0.0049 | 0.0071 |
| 300 | 0.0111 | 0.0071 | 0.0070 | 0.0072 | 0.0105 |
| 400 | 0.0143 | 0.0091 | 0.0093 | 0.0094 | 0.0139 |
| 600 | 0.0211 | 0.0133 | 0.0138 | 0.0140 | 0.0208 |
| 900 | 0.0313 | 0.0198 | 0.0205 | 0.0209 | 0.0312 |

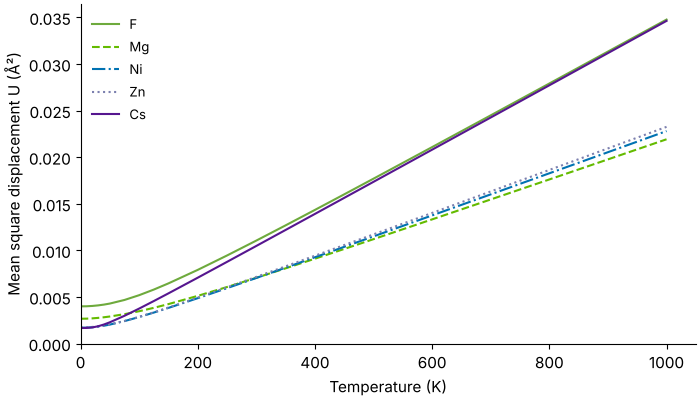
The harmonic mean square displacement along one direction in ordering F2-1, averaged over directions and over each element's atoms. What remains at 0 K is zero-point motion.

#### The strongest X-ray line, worked through

For 0 3 −3, d = 3.0471 Å, so 2θ = 29.29° and sin θ/λ = 0.1641 per Å. Each element's sum is over its atoms in the calculated cell of 60, and holds their phases and thermal factors.

| Element | f (electrons) | Sum, real part | Imaginary part |
| --- | --- | --- | --- |
| F | 7.33 | −10.648 | 0.179 |
| Mg | 9.25 | 3.938 | −0.067 |
| Ni | 23.44 | 3.933 | −0.075 |
| Zn | 25.59 | 3.935 | −0.065 |
| Cs | 46.34 | 11.751 | −0.204 |

Adding f times each sum gives |F| = 696.0 electrons. The line's strength is |F|² times the number of equivalent reflections, 2, times the Lorentz and polarisation factor (1 + cos²2θ)/(sin²θ·cos θ) = 28.5. Neutrons have the same form without the factor 1 + cos²2θ.

#### Lines

From 2θ = 3.1° to 70°, 219 distinct reflections reach 1% of the strongest for X-rays or for neutrons. These are the 150 strongest. Reflections that overlap are listed apart.

| h k l | d (Å) | 2θ (°) | Equivalents | X-ray F (electrons) | X-ray strength (strongest = 100) | Neutron F (fm) | Neutron strength (strongest = 100) |
| --- | --- | --- | --- | --- | --- | --- | --- |
| 1 0 0 | 9.8148 | 9.00 | 2 | 53.4 | 6.7 | 6.1 | 1.5 |
| −1 1 1 | 5.1951 | 17.05 | 2 | 68.7 | 3.0 | 57.9 | 37.4 |
| 0 1 −2 | 5.1950 | 17.05 | 2 | 68.7 | 3.0 | 57.9 | 37.4 |
| 0 2 −1 | 5.1949 | 17.05 | 2 | 68.7 | 3.0 | 57.9 | 37.4 |
| 1 1 −2 | 4.9682 | 17.84 | 2 | 60.0 | 2.1 | 78.1 | 62.3 |
| 1 −2 1 | 4.9682 | 17.84 | 2 | 60.0 | 2.1 | 78.1 | 62.2 |
| 0 1 1 | 4.9681 | 17.84 | 2 | 60.0 | 2.1 | 78.1 | 62.3 |
| −2 1 1 | 4.2894 | 20.69 | 2 | 76.5 | 2.5 | 28.3 | 6.1 |
| 1 −1 2 | 4.2892 | 20.69 | 2 | 76.5 | 2.5 | 28.3 | 6.1 |
| 1 2 −1 | 4.2891 | 20.69 | 2 | 76.2 | 2.5 | 28.3 | 6.1 |
| 2 −2 1 | 3.9304 | 22.60 | 2 | 268.2 | 25.7 | 21.8 | 3.1 |
| 2 1 −2 | 3.9304 | 22.60 | 2 | 268.1 | 25.6 | 21.8 | 3.1 |
| 1 1 1 | 3.9302 | 22.61 | 2 | 268.1 | 25.6 | 21.8 | 3.1 |
| −3 1 1 | 3.2896 | 27.08 | 2 | 497.7 | 60.4 | 30.9 | 4.4 |
| 2 −1 2 | 3.2894 | 27.09 | 2 | 497.8 | 60.4 | 30.9 | 4.3 |
| 2 2 −1 | 3.2893 | 27.09 | 2 | 497.9 | 60.4 | 30.9 | 4.3 |
| 3 0 0 | 3.2716 | 27.24 | 2 | 209.3 | 10.6 | 25.4 | 2.9 |
| 1 0 −3 | 3.0472 | 29.29 | 2 | 695.9 | 100.0 | 87.5 | 30.0 |
| 0 3 −3 | 3.0471 | 29.29 | 2 | 696.0 | 100.0 | 87.5 | 30.1 |
| 1 −3 0 | 3.0471 | 29.29 | 2 | 695.9 | 100.0 | 87.5 | 30.0 |
| 3 −2 1 | 3.0190 | 29.56 | 2 | 278.5 | 15.7 | 52.3 | 10.5 |
| 3 1 −2 | 3.0190 | 29.57 | 2 | 278.3 | 15.7 | 52.2 | 10.5 |
| 2 1 1 | 3.0188 | 29.57 | 2 | 278.3 | 15.7 | 52.3 | 10.5 |
| −2 2 2 | 2.5975 | 34.50 | 2 | 207.4 | 6.2 | 49.3 | 7.0 |
| 0 2 −4 | 2.5975 | 34.50 | 2 | 207.5 | 6.2 | 49.4 | 7.0 |
| 0 4 −2 | 2.5974 | 34.50 | 2 | 207.7 | 6.3 | 49.4 | 7.1 |
| −4 1 1 | 2.5714 | 34.86 | 2 | 216.5 | 6.6 | 32.4 | 3.0 |
| 3 −1 2 | 2.5713 | 34.86 | 2 | 216.6 | 6.6 | 32.4 | 3.0 |
| 3 2 −1 | 2.5713 | 34.86 | 2 | 216.3 | 6.6 | 32.4 | 3.0 |
| 2 2 −4 | 2.4841 | 36.13 | 2 | 146.8 | 2.8 | 39.2 | 4.1 |
| 2 −4 2 | 2.4841 | 36.13 | 2 | 147.3 | 2.8 | 39.4 | 4.1 |
| 0 2 2 | 2.4840 | 36.13 | 2 | 146.7 | 2.8 | 39.2 | 4.1 |
| 4 0 0 | 2.4537 | 36.59 | 2 | 507.6 | 32.8 | 175.5 | 79.8 |
| −3 2 2 | 2.4082 | 37.31 | 2 | 483.8 | 28.6 | 190.7 | 91.0 |
| 1 −2 4 | 2.4082 | 37.31 | 2 | 484.0 | 28.6 | 190.8 | 91.0 |
| 1 4 −2 | 2.4081 | 37.31 | 2 | 483.6 | 28.6 | 190.6 | 90.9 |
| 4 −2 1 | 2.3873 | 37.65 | 2 | 192.7 | 4.4 | 30.2 | 2.3 |
| 4 1 −2 | 2.3873 | 37.65 | 2 | 192.7 | 4.4 | 30.3 | 2.3 |
| 3 1 1 | 2.3872 | 37.65 | 2 | 192.8 | 4.4 | 30.4 | 2.3 |
| 3 −4 2 | 2.2355 | 40.31 | 2 | 637.4 | 41.8 | 206.7 | 93.0 |
| 3 2 −4 | 2.2354 | 40.31 | 2 | 637.7 | 41.8 | 206.9 | 93.1 |
| 1 2 2 | 2.2353 | 40.32 | 2 | 637.9 | 41.8 | 206.9 | 93.2 |
| 4 −3 0 | 2.2299 | 40.42 | 2 | 218.5 | 4.9 | 52.8 | 6.0 |
| 4 0 −3 | 2.2299 | 40.42 | 2 | 218.4 | 4.9 | 52.7 | 6.0 |
| 3 −3 3 | 2.2298 | 40.42 | 2 | 218.6 | 4.9 | 52.8 | 6.0 |
| 3 3 −3 | 2.2297 | 40.42 | 2 | 218.5 | 4.9 | 52.8 | 6.0 |
| 2 0 3 | 2.2297 | 40.42 | 2 | 218.6 | 4.9 | 52.8 | 6.0 |
| 2 3 0 | 2.2297 | 40.42 | 2 | 218.5 | 4.9 | 52.7 | 6.0 |
| −4 2 2 | 2.1447 | 42.10 | 2 | 295.7 | 8.2 | 96.0 | 18.6 |
| 2 −2 4 | 2.1446 | 42.10 | 2 | 295.9 | 8.2 | 96.1 | 18.6 |
| 2 4 −2 | 2.1445 | 42.10 | 2 | 295.8 | 8.2 | 96.1 | 18.6 |
| 4 −4 2 | 1.9652 | 46.15 | 2 | 368.4 | 10.3 | 198.0 | 67.3 |
| 4 2 −4 | 1.9652 | 46.15 | 2 | 367.7 | 10.3 | 197.8 | 67.1 |
| 2 2 2 | 1.9651 | 46.16 | 2 | 367.8 | 10.3 | 197.8 | 67.1 |
| 5 −2 1 | 1.9538 | 46.44 | 2 | 331.9 | 8.2 | 43.0 | 3.1 |
| 5 1 −2 | 1.9538 | 46.44 | 2 | 332.1 | 8.3 | 43.0 | 3.1 |
| 4 1 1 | 1.9537 | 46.44 | 2 | 332.2 | 8.3 | 43.0 | 3.1 |
| 5 −3 0 | 1.9112 | 47.54 | 2 | 198.7 | 2.8 | 71.6 | 8.4 |
| 5 0 −3 | 1.9112 | 47.54 | 2 | 198.5 | 2.8 | 71.6 | 8.4 |
| 4 −3 3 | 1.9111 | 47.54 | 2 | 198.8 | 2.8 | 71.6 | 8.4 |
| 4 3 −3 | 1.9111 | 47.54 | 2 | 198.3 | 2.8 | 71.7 | 8.4 |
| 3 0 3 | 1.9111 | 47.54 | 2 | 198.5 | 2.8 | 71.7 | 8.4 |
| 3 3 0 | 1.9110 | 47.54 | 2 | 198.3 | 2.8 | 71.8 | 8.4 |
| 3 1 −5 | 1.8894 | 48.12 | 2 | 184.5 | 2.4 | 53.1 | 4.5 |
| 3 −5 1 | 1.8894 | 48.12 | 2 | 184.7 | 2.4 | 53.0 | 4.5 |
| 2 −5 4 | 1.8894 | 48.12 | 2 | 184.7 | 2.4 | 53.1 | 4.5 |
| 2 4 −5 | 1.8894 | 48.12 | 2 | 184.5 | 2.3 | 53.1 | 4.5 |
| 0 1 4 | 1.8893 | 48.12 | 2 | 184.5 | 2.3 | 53.1 | 4.5 |
| 0 4 1 | 1.8893 | 48.12 | 2 | 184.3 | 2.3 | 53.1 | 4.5 |
| −5 2 2 | 1.8793 | 48.40 | 2 | 242.6 | 4.0 | 98.7 | 15.4 |
| 3 −2 4 | 1.8792 | 48.40 | 2 | 242.8 | 4.0 | 98.8 | 15.4 |
| 3 4 −2 | 1.8791 | 48.40 | 2 | 242.6 | 4.0 | 98.7 | 15.4 |
| −4 1 4 | 1.8025 | 50.60 | 2 | 361.1 | 8.0 | 12.8 | 0.2 |
| −4 4 1 | 1.8025 | 50.60 | 2 | 360.9 | 8.0 | 12.9 | 0.2 |
| 2 −4 5 | 1.8024 | 50.60 | 2 | 361.2 | 8.0 | 12.9 | 0.2 |
| 1 −1 5 | 1.8024 | 50.60 | 2 | 361.3 | 8.0 | 12.8 | 0.2 |
| 2 5 −4 | 1.8024 | 50.60 | 2 | 361.5 | 8.0 | 12.8 | 0.2 |
| 1 5 −1 | 1.8023 | 50.60 | 2 | 361.6 | 8.1 | 12.7 | 0.2 |
| 1 3 −6 | 1.7593 | 51.93 | 2 | 557.0 | 18.0 | 74.9 | 7.9 |
| −2 3 3 | 1.7593 | 51.93 | 2 | 556.8 | 18.0 | 74.9 | 7.9 |
| 1 −6 3 | 1.7592 | 51.93 | 2 | 556.9 | 18.0 | 74.9 | 7.9 |
| 4 1 −5 | 1.7538 | 52.11 | 2 | 243.3 | 3.4 | 70.8 | 7.0 |
| 4 −5 1 | 1.7538 | 52.11 | 2 | 243.5 | 3.4 | 70.9 | 7.0 |
| 3 −5 4 | 1.7538 | 52.11 | 2 | 243.7 | 3.4 | 71.0 | 7.1 |
| 3 4 −5 | 1.7538 | 52.11 | 2 | 243.3 | 3.4 | 70.8 | 7.0 |
| 1 1 4 | 1.7538 | 52.11 | 2 | 243.4 | 3.4 | 70.8 | 7.0 |
| 1 4 1 | 1.7537 | 52.11 | 2 | 243.3 | 3.4 | 70.8 | 7.0 |
| −3 3 3 | 1.7317 | 52.82 | 2 | 83.8 | 0.4 | 54.8 | 4.1 |
| 0 3 −6 | 1.7317 | 52.82 | 2 | 83.8 | 0.4 | 54.8 | 4.1 |
| 0 6 −3 | 1.7316 | 52.83 | 2 | 84.5 | 0.4 | 54.9 | 4.1 |
| 5 −4 2 | 1.7188 | 53.25 | 2 | 201.3 | 2.2 | 68.1 | 6.3 |
| 5 2 −4 | 1.7187 | 53.25 | 2 | 201.6 | 2.2 | 68.3 | 6.3 |
| 3 2 2 | 1.7186 | 53.26 | 2 | 201.7 | 2.2 | 68.3 | 6.3 |
| −5 1 4 | 1.6516 | 55.60 | 2 | 234.3 | 2.7 | 88.2 | 9.8 |
| −5 4 1 | 1.6516 | 55.60 | 2 | 234.6 | 2.7 | 88.3 | 9.8 |
| 3 −4 5 | 1.6515 | 55.60 | 2 | 234.8 | 2.7 | 88.4 | 9.8 |
| 2 −1 5 | 1.6515 | 55.61 | 2 | 234.5 | 2.7 | 88.3 | 9.8 |
| 3 5 −4 | 1.6514 | 55.61 | 2 | 234.1 | 2.7 | 88.2 | 9.8 |
| 2 5 −1 | 1.6514 | 55.61 | 2 | 234.1 | 2.7 | 88.2 | 9.8 |
| −6 2 2 | 1.6448 | 55.85 | 2 | 368.0 | 6.7 | 113.2 | 16.0 |
| 4 −2 4 | 1.6447 | 55.85 | 2 | 368.4 | 6.7 | 113.3 | 16.1 |
| 4 4 −2 | 1.6447 | 55.86 | 2 | 368.7 | 6.7 | 113.5 | 16.1 |
| 5 −5 1 | 1.5996 | 57.58 | 2 | 194.1 | 1.7 | 68.7 | 5.6 |
| 5 1 −5 | 1.5995 | 57.58 | 2 | 194.0 | 1.7 | 68.7 | 5.6 |
| 4 −5 4 | 1.5995 | 57.58 | 2 | 194.1 | 1.7 | 68.7 | 5.6 |
| 4 4 −5 | 1.5995 | 57.58 | 2 | 194.0 | 1.7 | 68.6 | 5.6 |
| 2 1 4 | 1.5995 | 57.58 | 2 | 194.1 | 1.7 | 68.7 | 5.6 |
| 2 4 1 | 1.5994 | 57.58 | 2 | 194.0 | 1.7 | 68.6 | 5.6 |
| −5 3 3 | 1.5495 | 59.62 | 2 | 215.9 | 2.0 | 92.9 | 9.8 |
| 2 −3 6 | 1.5495 | 59.62 | 2 | 216.3 | 2.0 | 93.0 | 9.8 |
| 2 6 −3 | 1.5494 | 59.63 | 2 | 216.1 | 2.0 | 92.8 | 9.7 |
| 2 0 −6 | 1.5236 | 60.74 | 2 | 702.5 | 20.1 | 301.4 | 99.9 |
| 0 6 −6 | 1.5236 | 60.74 | 2 | 702.9 | 20.1 | 301.6 | 100.0 |
| 2 −6 0 | 1.5235 | 60.74 | 2 | 702.5 | 20.1 | 301.4 | 99.9 |
| 6 −4 2 | 1.5095 | 61.37 | 2 | 11.2 | 0.0 | 66.6 | 4.8 |
| 6 2 −4 | 1.5095 | 61.37 | 2 | 10.8 | 0.0 | 66.5 | 4.8 |
| 4 2 2 | 1.5094 | 61.37 | 2 | 10.9 | 0.0 | 66.5 | 4.8 |
| −7 1 1 | 1.4870 | 62.40 | 2 | 406.3 | 6.3 | 58.9 | 3.7 |
| 6 −1 2 | 1.4869 | 62.40 | 2 | 406.4 | 6.3 | 58.9 | 3.7 |
| 6 2 −1 | 1.4869 | 62.40 | 2 | 406.1 | 6.3 | 58.8 | 3.7 |
| −3 2 5 | 1.4566 | 63.85 | 2 | 56.2 | 0.1 | 70.2 | 5.0 |
| 1 2 −7 | 1.4566 | 63.85 | 2 | 56.3 | 0.1 | 70.1 | 5.0 |
| 0 5 −7 | 1.4566 | 63.85 | 2 | 56.3 | 0.1 | 70.2 | 5.0 |
| −3 5 2 | 1.4566 | 63.85 | 2 | 56.3 | 0.1 | 70.1 | 5.0 |
| 0 7 −5 | 1.4566 | 63.85 | 2 | 56.4 | 0.1 | 70.3 | 5.0 |
| 1 −7 2 | 1.4566 | 63.85 | 2 | 56.3 | 0.1 | 70.3 | 5.1 |
| −7 2 2 | 1.4481 | 64.28 | 2 | 339.7 | 4.1 | 208.0 | 43.8 |
| 5 −2 4 | 1.4480 | 64.28 | 2 | 340.0 | 4.2 | 208.2 | 43.9 |
| 5 4 −2 | 1.4479 | 64.28 | 2 | 339.6 | 4.1 | 208.1 | 43.8 |
| 6 −5 1 | 1.4474 | 64.31 | 2 | 324.3 | 3.8 | 93.3 | 8.8 |
| 6 1 −5 | 1.4474 | 64.31 | 2 | 324.5 | 3.8 | 93.4 | 8.8 |
| 5 −5 4 | 1.4474 | 64.31 | 2 | 324.5 | 3.8 | 93.4 | 8.8 |
| 5 4 −5 | 1.4473 | 64.31 | 2 | 324.7 | 3.8 | 93.3 | 8.8 |
| 3 1 4 | 1.4473 | 64.31 | 2 | 324.8 | 3.8 | 93.4 | 8.8 |
| 3 4 1 | 1.4473 | 64.31 | 2 | 324.8 | 3.8 | 93.4 | 8.8 |
| −6 3 3 | 1.4298 | 65.20 | 2 | 181.2 | 1.1 | 65.0 | 4.2 |
| 5 −6 3 | 1.4298 | 65.20 | 2 | 160.9 | 0.9 | 91.7 | 8.3 |
| 5 3 −6 | 1.4298 | 65.20 | 2 | 160.4 | 0.9 | 91.8 | 8.3 |
| 3 −3 6 | 1.4297 | 65.20 | 2 | 181.3 | 1.1 | 65.2 | 4.2 |
| 2 3 3 | 1.4297 | 65.20 | 2 | 160.4 | 0.9 | 91.8 | 8.4 |
| 3 6 −3 | 1.4297 | 65.20 | 2 | 180.7 | 1.1 | 65.3 | 4.2 |
| 7 0 0 | 1.4021 | 66.65 | 2 | 12.4 | 0.0 | 75.8 | 5.5 |
| 3 5 −7 | 1.3825 | 67.72 | 2 | 355.1 | 4.1 | 39.1 | 1.4 |
| 0 5 2 | 1.3824 | 67.73 | 2 | 355.0 | 4.1 | 39.0 | 1.4 |
| −5 2 5 | 1.3602 | 68.99 | 2 | 207.3 | 1.3 | 69.9 | 4.5 |
| −5 5 2 | 1.3602 | 68.99 | 2 | 207.5 | 1.3 | 70.0 | 4.5 |
| 2 −5 7 | 1.3602 | 68.99 | 2 | 207.6 | 1.3 | 70.1 | 4.5 |
| 1 −2 7 | 1.3602 | 68.99 | 2 | 207.6 | 1.3 | 70.0 | 4.5 |
| 2 7 −5 | 1.3601 | 68.99 | 2 | 207.3 | 1.3 | 69.8 | 4.5 |
| 1 7 −2 | 1.3601 | 68.99 | 2 | 207.2 | 1.3 | 69.8 | 4.5 |

### Ordering F2-55

DFT's static cell, in P1, has a = 10.358, b = 10.486 and c = 10.486 Å, with α = 60.0°, β = 80.3° and γ = 70.3°. The thermal strain comes from the learned potential's phonons in twelve strained cells. To first order it is the elastic compliance times Σ E·γ/V, where E is a mode's energy with its zero-point part, γ its Grüneisen tensor and V the volume. At 300 K that gives 0.62%, 0.77% and 0.77% along a, b and c. The cell then has a = 10.422, b = 10.567 and c = 10.567 Å, with α = 60.0°, β = 80.3° and γ = 70.2°, which is 2.2% larger in volume. The fractional coordinates are left as DFT's.

#### Thermal motion

An atom of mass m has U = Σ E·e·e*/(m·ω²), averaged over the mesh's wave vectors and summed over the branches, where E is a mode's energy with its zero-point part and e the atom's part of its eigenvector. These come from the learned potential's harmonic phonons, on a mesh of 6×6×6. A finite mesh misses a little of the longest waves' motion. At 300 K the distinct sites have the following, in Å², with B = 8π²U for the mean.

| Element and Wyckoff letter | x | y | z | Least U | Middle | Greatest | Mean U | B |
| --- | --- | --- | --- | --- | --- | --- | --- | --- |
| F a | 0.8816 | 0.0402 | 0.8314 | 0.0078 | 0.0122 | 0.0141 | 0.0114 | 0.90 |
| F a | 0.1164 | 0.9614 | 0.1656 | 0.0078 | 0.0123 | 0.0142 | 0.0114 | 0.90 |
| F a | 0.6364 | 0.9788 | 0.8077 | 0.0084 | 0.0100 | 0.0141 | 0.0108 | 0.85 |
| F a | 0.6362 | 0.1204 | 0.5242 | 0.0083 | 0.0101 | 0.0141 | 0.0108 | 0.85 |
| F a | 0.3611 | 0.0205 | 0.1906 | 0.0082 | 0.0101 | 0.0142 | 0.0108 | 0.86 |
| F a | 0.6316 | 0.9323 | 0.3321 | 0.0083 | 0.0108 | 0.0146 | 0.0112 | 0.89 |
| F a | 0.8815 | 0.2034 | 0.5004 | 0.0076 | 0.0123 | 0.0143 | 0.0114 | 0.90 |
| F a | 0.3623 | 0.0703 | 0.6657 | 0.0082 | 0.0101 | 0.0142 | 0.0108 | 0.85 |
| F a | 0.1167 | 0.1249 | 0.3333 | 0.0075 | 0.0124 | 0.0143 | 0.0114 | 0.90 |
| F a | 0.3612 | 0.8783 | 0.4743 | 0.0084 | 0.0101 | 0.0141 | 0.0108 | 0.86 |
| F a | 0.1164 | 0.7938 | 0.4984 | 0.0077 | 0.0124 | 0.0141 | 0.0114 | 0.90 |
| F a | 0.8815 | 0.8724 | 0.6665 | 0.0078 | 0.0123 | 0.0141 | 0.0114 | 0.90 |
| F a | 0.8807 | 0.7058 | 0.5017 | 0.0079 | 0.0125 | 0.0152 | 0.0119 | 0.94 |
| F a | 0.1177 | 0.6269 | 0.8319 | 0.0077 | 0.0123 | 0.0148 | 0.0116 | 0.91 |
| F a | 0.6320 | 0.6451 | 0.4757 | 0.0083 | 0.0108 | 0.0146 | 0.0112 | 0.89 |
| F a | 0.6323 | 0.7885 | 0.1883 | 0.0085 | 0.0107 | 0.0144 | 0.0112 | 0.88 |
| F a | 0.3645 | 0.6874 | 0.8568 | 0.0082 | 0.0097 | 0.0141 | 0.0106 | 0.84 |
| F a | 0.6371 | 0.5959 | 0.9993 | 0.0082 | 0.0101 | 0.0142 | 0.0108 | 0.86 |
| F a | 0.8807 | 0.8765 | 0.1622 | 0.0080 | 0.0125 | 0.0150 | 0.0118 | 0.93 |
| F a | 0.3609 | 0.7367 | 0.3321 | 0.0083 | 0.0100 | 0.0142 | 0.0108 | 0.85 |
| F a | 0.1172 | 0.7957 | 0.9990 | 0.0079 | 0.0123 | 0.0146 | 0.0116 | 0.92 |
| F a | 0.3644 | 0.5448 | 0.1424 | 0.0084 | 0.0096 | 0.0139 | 0.0106 | 0.84 |
| F a | 0.1174 | 0.4584 | 0.1677 | 0.0079 | 0.0123 | 0.0146 | 0.0116 | 0.92 |
| F a | 0.8810 | 0.5352 | 0.3328 | 0.0080 | 0.0125 | 0.0149 | 0.0118 | 0.93 |
| F a | 0.8819 | 0.3710 | 0.1659 | 0.0078 | 0.0122 | 0.0142 | 0.0114 | 0.90 |
| F a | 0.1170 | 0.2928 | 0.4999 | 0.0079 | 0.0122 | 0.0142 | 0.0114 | 0.90 |
| F a | 0.6368 | 0.3123 | 0.1409 | 0.0082 | 0.0101 | 0.0143 | 0.0109 | 0.86 |
| F a | 0.6366 | 0.4543 | 0.8574 | 0.0083 | 0.0101 | 0.0141 | 0.0109 | 0.86 |
| F a | 0.3622 | 0.3539 | 0.5235 | 0.0084 | 0.0100 | 0.0141 | 0.0108 | 0.85 |
| F a | 0.6361 | 0.2624 | 0.6658 | 0.0082 | 0.0101 | 0.0142 | 0.0108 | 0.85 |
| F a | 0.8819 | 0.5387 | 0.8332 | 0.0077 | 0.0123 | 0.0141 | 0.0114 | 0.90 |
| F a | 0.3646 | 0.4020 | 0.9995 | 0.0082 | 0.0097 | 0.0141 | 0.0107 | 0.84 |
| F a | 0.1170 | 0.4605 | 0.6650 | 0.0078 | 0.0123 | 0.0141 | 0.0114 | 0.90 |
| F a | 0.3624 | 0.2125 | 0.8070 | 0.0083 | 0.0101 | 0.0140 | 0.0108 | 0.85 |
| F a | 0.1173 | 0.1294 | 0.8309 | 0.0076 | 0.0124 | 0.0143 | 0.0114 | 0.90 |
| F a | 0.8818 | 0.2078 | 0.9981 | 0.0076 | 0.0123 | 0.0143 | 0.0114 | 0.90 |
| Mg a | 0.7789 | 0.0726 | 0.6664 | 0.0066 | 0.0077 | 0.0078 | 0.0073 | 0.58 |
| Zn a | 0.9999 | 0.0035 | 0.9966 | 0.0067 | 0.0069 | 0.0072 | 0.0069 | 0.55 |
| Zn a | 0.9999 | 0.6662 | 0.6667 | 0.0067 | 0.0068 | 0.0073 | 0.0069 | 0.55 |
| Zn a | 0.9999 | 0.3290 | 0.3340 | 0.0067 | 0.0069 | 0.0072 | 0.0069 | 0.55 |
| Ni a | 0.4977 | 0.8331 | 0.3321 | 0.0055 | 0.0081 | 0.0083 | 0.0073 | 0.58 |
| Zn a | 0.7799 | 0.7395 | 0.3317 | 0.0064 | 0.0076 | 0.0078 | 0.0072 | 0.57 |
| Ni a | 0.5009 | 0.4995 | 0.9994 | 0.0054 | 0.0080 | 0.0082 | 0.0072 | 0.57 |
| Ni a | 0.4993 | 0.1663 | 0.6656 | 0.0055 | 0.0081 | 0.0082 | 0.0072 | 0.57 |
| Mg a | 0.2188 | 0.9256 | 0.3324 | 0.0065 | 0.0076 | 0.0078 | 0.0073 | 0.58 |
| Ni a | 0.2231 | 0.5919 | 0.9999 | 0.0058 | 0.0069 | 0.0071 | 0.0066 | 0.52 |
| Mg a | 0.7797 | 0.4068 | 0.9991 | 0.0065 | 0.0076 | 0.0078 | 0.0073 | 0.58 |
| Mg a | 0.2197 | 0.2603 | 0.6650 | 0.0066 | 0.0076 | 0.0078 | 0.0073 | 0.58 |
| Cs a | 0.3893 | 0.2026 | 0.3327 | 0.0107 | 0.0109 | 0.0145 | 0.0120 | 0.95 |
| Cs a | 0.8555 | 0.0461 | 0.3325 | 0.0090 | 0.0091 | 0.0099 | 0.0093 | 0.74 |
| Cs a | 0.6087 | 0.7969 | 0.6654 | 0.0106 | 0.0109 | 0.0147 | 0.0121 | 0.95 |
| Cs a | 0.1424 | 0.9498 | 0.6680 | 0.0090 | 0.0091 | 0.0099 | 0.0093 | 0.74 |
| Cs a | 0.3899 | 0.8700 | 0.9987 | 0.0107 | 0.0108 | 0.0146 | 0.0120 | 0.95 |
| Cs a | 0.8603 | 0.7128 | 0.0005 | 0.0090 | 0.0092 | 0.0103 | 0.0095 | 0.75 |
| Cs a | 0.6087 | 0.4630 | 0.3329 | 0.0108 | 0.0108 | 0.0146 | 0.0121 | 0.95 |
| Cs a | 0.1396 | 0.6194 | 0.3303 | 0.0091 | 0.0093 | 0.0101 | 0.0095 | 0.75 |
| Cs a | 0.3894 | 0.5360 | 0.6657 | 0.0106 | 0.0109 | 0.0145 | 0.0120 | 0.95 |
| Cs a | 0.8558 | 0.3823 | 0.6643 | 0.0090 | 0.0091 | 0.0100 | 0.0093 | 0.74 |
| Cs a | 0.6088 | 0.1294 | 0.9990 | 0.0107 | 0.0108 | 0.0146 | 0.0121 | 0.95 |
| Cs a | 0.1427 | 0.2874 | 0.9991 | 0.0090 | 0.0091 | 0.0098 | 0.0093 | 0.73 |

| T (K) | Mean U of F | Mean U of Mg | Mean U of Zn | Mean U of Ni | Mean U of Cs |
| --- | --- | --- | --- | --- | --- |
| 0 | 0.0040 | 0.0026 | 0.0018 | 0.0017 | 0.0017 |
| 100 | 0.0052 | 0.0035 | 0.0028 | 0.0029 | 0.0038 |
| 200 | 0.0080 | 0.0053 | 0.0048 | 0.0049 | 0.0072 |
| 300 | 0.0112 | 0.0073 | 0.0070 | 0.0071 | 0.0107 |
| 400 | 0.0145 | 0.0095 | 0.0092 | 0.0093 | 0.0142 |
| 600 | 0.0213 | 0.0139 | 0.0137 | 0.0139 | 0.0213 |
| 900 | 0.0317 | 0.0206 | 0.0205 | 0.0207 | 0.0319 |

#### The strongest X-ray line, worked through

For 1 3 0, d = 3.0509 Å, so 2θ = 29.25° and sin θ/λ = 0.1639 per Å. Each element's sum is over its atoms in the calculated cell of 60, and holds their phases and thermal factors.

| Element | f (electrons) | Sum, real part | Imaginary part |
| --- | --- | --- | --- |
| F | 7.33 | −10.575 | 0.113 |
| Mg | 9.26 | 3.935 | −0.044 |
| Zn | 25.60 | 3.936 | −0.038 |
| Ni | 23.45 | 3.934 | −0.043 |
| Cs | 46.35 | 11.748 | −0.131 |

Adding f times each sum gives |F| = 696.5 electrons. The line's strength is |F|² times the number of equivalent reflections, 2, times the Lorentz and polarisation factor (1 + cos²2θ)/(sin²θ·cos θ) = 28.6. Neutrons have the same form without the factor 1 + cos²2θ.

#### Lines

From 2θ = 3.1° to 70°, 223 distinct reflections reach 1% of the strongest for X-rays or for neutrons. These are the 150 strongest. Reflections that overlap are listed apart.

| h k l | d (Å) | 2θ (°) | Equivalents | X-ray F (electrons) | X-ray strength (strongest = 100) | Neutron F (fm) | Neutron strength (strongest = 100) |
| --- | --- | --- | --- | --- | --- | --- | --- |
| 0 1 −1 | 5.2014 | 17.03 | 2 | 22.0 | 0.3 | 59.6 | 40.1 |
| 1 2 1 | 5.2004 | 17.04 | 2 | 21.9 | 0.3 | 59.6 | 40.1 |
| 0 1 2 | 5.2001 | 17.04 | 2 | 22.2 | 0.3 | 59.6 | 40.0 |
| 1 1 −1 | 4.9736 | 17.82 | 2 | 23.7 | 0.3 | 78.5 | 63.7 |
| 1 1 2 | 4.9726 | 17.82 | 2 | 23.2 | 0.3 | 78.6 | 63.8 |
| 0 2 1 | 4.9723 | 17.82 | 2 | 23.7 | 0.3 | 78.5 | 63.7 |
| 1 −1 1 | 4.2919 | 20.68 | 2 | 8.3 | 0.0 | 27.3 | 5.8 |
| 2 2 1 | 4.2916 | 20.68 | 2 | 8.2 | 0.0 | 27.3 | 5.8 |
| −1 1 2 | 4.2911 | 20.68 | 2 | 8.0 | 0.0 | 27.3 | 5.7 |
| 2 1 −1 | 3.9321 | 22.59 | 2 | 269.7 | 25.9 | 21.6 | 3.0 |
| 2 1 2 | 3.9317 | 22.60 | 2 | 269.7 | 25.9 | 21.6 | 3.0 |
| −1 2 1 | 3.9313 | 22.60 | 2 | 269.7 | 25.8 | 21.6 | 3.0 |
| 2 −1 1 | 3.2898 | 27.08 | 2 | 522.7 | 66.3 | 32.3 | 4.8 |
| 3 2 1 | 3.2897 | 27.08 | 2 | 522.8 | 66.4 | 32.4 | 4.8 |
| −2 1 2 | 3.2893 | 27.09 | 2 | 522.5 | 66.3 | 32.3 | 4.8 |
| 3 0 0 | 3.2695 | 27.25 | 2 | 125.2 | 3.8 | 23.4 | 2.5 |
| 1 3 0 | 3.0509 | 29.25 | 2 | 696.5 | 100.0 | 87.9 | 30.7 |
| 0 0 3 | 3.0508 | 29.25 | 2 | 696.4 | 100.0 | 87.9 | 30.7 |
| 1 3 3 | 3.0501 | 29.26 | 2 | 696.3 | 99.9 | 87.9 | 30.6 |
| 3 1 −1 | 3.0190 | 29.57 | 2 | 316.2 | 20.1 | 51.6 | 10.3 |
| 3 1 2 | 3.0188 | 29.57 | 2 | 315.9 | 20.1 | 51.5 | 10.3 |
| −2 2 1 | 3.0185 | 29.57 | 2 | 316.2 | 20.1 | 51.6 | 10.3 |
| 0 2 −2 | 2.6007 | 34.46 | 2 | 176.0 | 4.5 | 48.3 | 6.8 |
| 2 4 2 | 2.6002 | 34.46 | 2 | 175.8 | 4.5 | 48.2 | 6.8 |
| 0 2 4 | 2.6000 | 34.47 | 2 | 176.8 | 4.5 | 48.4 | 6.9 |
| 4 2 1 | 2.5709 | 34.87 | 2 | 222.9 | 7.0 | 32.2 | 3.0 |
| 3 −1 1 | 2.5709 | 34.87 | 2 | 223.0 | 7.0 | 32.3 | 3.0 |
| −3 1 2 | 2.5706 | 34.87 | 2 | 223.2 | 7.0 | 32.3 | 3.0 |
| 4 0 0 | 2.4521 | 36.62 | 2 | 491.0 | 30.5 | 173.9 | 79.0 |
| 1 −2 2 | 2.4105 | 37.27 | 2 | 485.2 | 28.7 | 190.9 | 92.2 |
| 3 4 2 | 2.4102 | 37.28 | 2 | 485.2 | 28.7 | 191.0 | 92.2 |
| −1 2 4 | 2.4099 | 37.28 | 2 | 484.8 | 28.6 | 190.8 | 92.1 |
| 3 2 −2 | 2.2371 | 40.28 | 2 | 659.8 | 44.7 | 208.2 | 95.3 |
| 3 2 4 | 2.2368 | 40.29 | 2 | 660.1 | 44.7 | 208.3 | 95.4 |
| −1 4 2 | 2.2366 | 40.29 | 2 | 659.8 | 44.6 | 208.3 | 95.4 |
| 4 3 0 | 2.2307 | 40.40 | 2 | 140.2 | 2.0 | 48.2 | 5.1 |
| 3 0 3 | 2.2306 | 40.40 | 2 | 139.6 | 2.0 | 48.1 | 5.1 |
| 3 0 −3 | 2.2305 | 40.41 | 2 | 140.6 | 2.0 | 48.2 | 5.1 |
| 2 −3 0 | 2.2305 | 40.41 | 2 | 140.2 | 2.0 | 48.2 | 5.1 |
| 4 3 3 | 2.2304 | 40.41 | 2 | 139.5 | 2.0 | 48.0 | 5.0 |
| −2 3 3 | 2.2302 | 40.41 | 2 | 140.7 | 2.0 | 48.3 | 5.1 |
| 2 −2 2 | 2.1460 | 42.07 | 2 | 330.1 | 10.1 | 96.1 | 18.8 |
| 4 4 2 | 2.1458 | 42.08 | 2 | 329.8 | 10.1 | 96.0 | 18.7 |
| −2 2 4 | 2.1455 | 42.08 | 2 | 330.7 | 10.2 | 96.3 | 18.9 |
| 4 2 −2 | 1.9660 | 46.13 | 2 | 374.1 | 10.6 | 197.8 | 67.8 |
| 4 2 4 | 1.9658 | 46.14 | 2 | 373.7 | 10.6 | 197.7 | 67.7 |
| −2 4 2 | 1.9656 | 46.14 | 2 | 373.9 | 10.6 | 197.7 | 67.7 |
| 5 1 −1 | 1.9531 | 46.46 | 2 | 395.9 | 11.7 | 47.8 | 3.9 |
| 5 1 2 | 1.9530 | 46.46 | 2 | 395.9 | 11.7 | 47.9 | 3.9 |
| −4 2 1 | 1.9529 | 46.46 | 2 | 395.9 | 11.7 | 47.8 | 3.9 |
| 5 3 0 | 1.9114 | 47.53 | 2 | 183.4 | 2.4 | 73.2 | 8.8 |
| 4 0 3 | 1.9113 | 47.53 | 2 | 182.8 | 2.4 | 73.3 | 8.9 |
| 4 0 −3 | 1.9112 | 47.54 | 2 | 183.6 | 2.4 | 73.2 | 8.8 |
| 5 3 3 | 1.9112 | 47.54 | 2 | 182.8 | 2.4 | 73.3 | 8.9 |
| 3 −3 0 | 1.9112 | 47.54 | 2 | 183.3 | 2.4 | 73.3 | 8.8 |
| −3 3 3 | 1.9110 | 47.54 | 2 | 183.5 | 2.4 | 73.2 | 8.8 |
| 3 4 −1 | 1.8914 | 48.07 | 2 | 186.3 | 2.4 | 52.2 | 4.4 |
| 2 1 −4 | 1.8913 | 48.07 | 2 | 186.0 | 2.4 | 52.2 | 4.4 |
| 2 1 5 | 1.8912 | 48.07 | 2 | 186.0 | 2.4 | 52.2 | 4.4 |
| 0 5 1 | 1.8912 | 48.07 | 2 | 186.1 | 2.4 | 52.3 | 4.4 |
| 3 4 5 | 1.8910 | 48.08 | 2 | 186.0 | 2.4 | 52.3 | 4.4 |
| 0 5 4 | 1.8908 | 48.08 | 2 | 186.0 | 2.4 | 52.2 | 4.4 |
| 3 −2 2 | 1.8798 | 48.38 | 2 | 161.6 | 1.8 | 92.0 | 13.5 |
| 5 4 2 | 1.8798 | 48.38 | 2 | 161.7 | 1.8 | 91.9 | 13.5 |
| −3 2 4 | 1.8795 | 48.39 | 2 | 161.1 | 1.8 | 91.8 | 13.5 |
| 2 −1 4 | 1.8040 | 50.55 | 2 | 382.3 | 9.0 | 10.5 | 0.2 |
| 1 −4 1 | 1.8040 | 50.55 | 2 | 382.2 | 9.0 | 10.6 | 0.2 |
| 4 5 1 | 1.8040 | 50.55 | 2 | 382.1 | 9.0 | 10.6 | 0.2 |
| −2 1 5 | 1.8038 | 50.56 | 2 | 381.8 | 9.0 | 10.7 | 0.2 |
| 4 5 4 | 1.8037 | 50.56 | 2 | 382.4 | 9.0 | 10.4 | 0.2 |
| −1 4 5 | 1.8036 | 50.57 | 2 | 381.8 | 9.0 | 10.7 | 0.2 |
| 1 3 −3 | 1.7615 | 51.86 | 2 | 556.5 | 18.0 | 74.5 | 7.9 |
| 2 6 3 | 1.7611 | 51.87 | 2 | 556.4 | 17.9 | 74.6 | 7.9 |
| 1 3 6 | 1.7611 | 51.88 | 2 | 556.3 | 17.9 | 74.6 | 7.9 |
| 4 4 −1 | 1.7553 | 52.06 | 2 | 269.9 | 4.2 | 65.7 | 6.1 |
| 3 1 −4 | 1.7552 | 52.06 | 2 | 270.3 | 4.2 | 65.8 | 6.1 |
| 3 1 5 | 1.7551 | 52.07 | 2 | 269.5 | 4.2 | 65.6 | 6.1 |
| −1 5 1 | 1.7550 | 52.07 | 2 | 270.0 | 4.2 | 65.6 | 6.1 |
| 4 4 5 | 1.7550 | 52.07 | 2 | 269.4 | 4.2 | 65.6 | 6.1 |
| −1 5 4 | 1.7548 | 52.08 | 2 | 270.3 | 4.2 | 65.7 | 6.1 |
| 0 3 −3 | 1.7338 | 52.76 | 2 | 48.9 | 0.1 | 51.0 | 3.6 |
| 3 6 3 | 1.7335 | 52.77 | 2 | 48.8 | 0.1 | 51.1 | 3.6 |
| 0 3 6 | 1.7334 | 52.77 | 2 | 47.6 | 0.1 | 50.6 | 3.5 |
| 5 2 −2 | 1.7190 | 53.24 | 2 | 162.2 | 1.4 | 73.8 | 7.4 |
| 5 2 4 | 1.7189 | 53.25 | 2 | 162.7 | 1.4 | 73.8 | 7.4 |
| −3 4 2 | 1.7187 | 53.25 | 2 | 162.5 | 1.4 | 73.9 | 7.4 |
| 1 −3 3 | 1.6578 | 55.37 | 2 | 93.1 | 0.4 | 65.4 | 5.5 |
| 4 6 3 | 1.6576 | 55.38 | 2 | 93.4 | 0.4 | 65.4 | 5.5 |
| −1 3 6 | 1.6574 | 55.39 | 2 | 93.8 | 0.4 | 65.5 | 5.5 |
| 3 −1 4 | 1.6526 | 55.57 | 2 | 239.0 | 2.8 | 87.5 | 9.7 |
| 5 5 1 | 1.6526 | 55.57 | 2 | 239.2 | 2.8 | 87.5 | 9.7 |
| 2 −4 1 | 1.6525 | 55.57 | 2 | 239.1 | 2.8 | 87.5 | 9.7 |
| −3 1 5 | 1.6524 | 55.57 | 2 | 239.5 | 2.8 | 87.5 | 9.8 |
| 5 5 4 | 1.6524 | 55.57 | 2 | 238.9 | 2.8 | 87.3 | 9.7 |
| −2 4 5 | 1.6522 | 55.58 | 2 | 239.5 | 2.8 | 87.5 | 9.7 |
| 4 −2 2 | 1.6449 | 55.85 | 2 | 426.9 | 8.9 | 118.7 | 17.8 |
| 6 4 2 | 1.6449 | 55.85 | 2 | 426.7 | 8.9 | 118.6 | 17.8 |
| −4 2 4 | 1.6447 | 55.86 | 2 | 426.8 | 8.9 | 118.6 | 17.8 |
| 5 4 −1 | 1.6005 | 57.54 | 2 | 132.7 | 0.8 | 76.0 | 7.0 |
| 4 1 −4 | 1.6004 | 57.54 | 2 | 132.3 | 0.8 | 75.9 | 6.9 |
| 4 1 5 | 1.6004 | 57.54 | 2 | 132.3 | 0.8 | 75.8 | 6.9 |
| −2 5 1 | 1.6003 | 57.55 | 2 | 132.3 | 0.8 | 75.9 | 6.9 |
| 5 4 5 | 1.6002 | 57.55 | 2 | 132.5 | 0.8 | 75.8 | 6.9 |
| −2 5 4 | 1.6001 | 57.56 | 2 | 132.0 | 0.8 | 75.8 | 6.9 |
| 2 −3 3 | 1.5508 | 59.57 | 2 | 147.1 | 0.9 | 83.7 | 8.0 |
| 5 6 3 | 1.5506 | 59.57 | 2 | 146.9 | 0.9 | 83.7 | 8.0 |
| −2 3 6 | 1.5504 | 59.58 | 2 | 148.1 | 0.9 | 83.9 | 8.0 |
| 2 6 0 | 1.5254 | 60.66 | 2 | 701.5 | 20.0 | 299.9 | 100.0 |
| 0 0 6 | 1.5254 | 60.66 | 2 | 701.3 | 20.0 | 299.8 | 100.0 |
| 2 6 6 | 1.5251 | 60.68 | 2 | 701.1 | 20.0 | 299.8 | 99.9 |
| 6 2 −2 | 1.5095 | 61.37 | 2 | 77.9 | 0.2 | 61.8 | 4.2 |
| 6 2 4 | 1.5094 | 61.37 | 2 | 78.6 | 0.2 | 62.1 | 4.2 |
| −4 4 2 | 1.5093 | 61.38 | 2 | 77.8 | 0.2 | 61.9 | 4.2 |
| 7 2 1 | 1.4862 | 62.44 | 2 | 354.1 | 4.8 | 53.2 | 3.0 |
| 6 −1 1 | 1.4862 | 62.44 | 2 | 354.0 | 4.8 | 53.1 | 3.0 |
| −6 1 2 | 1.4861 | 62.44 | 2 | 354.6 | 4.8 | 53.3 | 3.0 |
| 1 5 −2 | 1.4584 | 63.76 | 2 | 31.7 | 0.0 | 70.8 | 5.2 |
| 0 2 −5 | 1.4584 | 63.76 | 2 | 31.1 | 0.0 | 70.9 | 5.2 |
| 3 7 2 | 1.4583 | 63.77 | 2 | 31.7 | 0.0 | 70.7 | 5.2 |
| 0 2 7 | 1.4582 | 63.78 | 2 | 32.4 | 0.0 | 70.6 | 5.2 |
| 3 7 5 | 1.4581 | 63.78 | 2 | 31.0 | 0.0 | 71.0 | 5.2 |
| 1 5 7 | 1.4580 | 63.78 | 2 | 32.4 | 0.0 | 70.6 | 5.2 |
| 6 4 −1 | 1.4479 | 64.28 | 2 | 374.6 | 5.0 | 93.8 | 9.0 |
| 7 4 2 | 1.4479 | 64.28 | 2 | 358.2 | 4.6 | 212.0 | 45.9 |
| 5 −2 2 | 1.4479 | 64.28 | 2 | 358.2 | 4.6 | 212.0 | 45.9 |
| 5 1 −4 | 1.4478 | 64.29 | 2 | 374.6 | 5.0 | 93.8 | 9.0 |
| 5 1 5 | 1.4478 | 64.29 | 2 | 374.6 | 5.0 | 93.9 | 9.0 |
| −5 2 4 | 1.4477 | 64.29 | 2 | 358.1 | 4.6 | 212.0 | 45.9 |
| 6 4 5 | 1.4477 | 64.29 | 2 | 374.6 | 5.0 | 93.9 | 9.0 |
| −3 5 1 | 1.4477 | 64.29 | 2 | 374.6 | 5.0 | 93.9 | 9.0 |
| −3 5 4 | 1.4476 | 64.30 | 2 | 374.5 | 5.0 | 93.8 | 9.0 |
| 5 3 −3 | 1.4307 | 65.15 | 2 | 147.8 | 0.8 | 93.5 | 8.8 |
| 3 −3 3 | 1.4306 | 65.15 | 2 | 167.1 | 1.0 | 67.7 | 4.6 |
| 6 6 3 | 1.4305 | 65.16 | 2 | 167.2 | 1.0 | 67.6 | 4.6 |
| 5 3 6 | 1.4305 | 65.16 | 2 | 146.6 | 0.7 | 93.6 | 8.8 |
| −2 6 3 | 1.4304 | 65.17 | 2 | 147.7 | 0.8 | 93.5 | 8.8 |
| −3 3 6 | 1.4304 | 65.17 | 2 | 167.8 | 1.0 | 67.4 | 4.6 |
| 7 0 0 | 1.4012 | 66.70 | 2 | 83.0 | 0.2 | 68.0 | 4.5 |
| 4 5 −2 | 1.3840 | 67.64 | 2 | 371.6 | 4.4 | 40.4 | 1.6 |
| 3 2 −5 | 1.3839 | 67.64 | 2 | 371.3 | 4.4 | 40.3 | 1.5 |
| 3 2 7 | 1.3838 | 67.65 | 2 | 371.7 | 4.4 | 40.4 | 1.6 |
| 0 7 2 | 1.3837 | 67.65 | 2 | 371.4 | 4.4 | 40.3 | 1.5 |
| 4 5 7 | 1.3837 | 67.66 | 2 | 371.6 | 4.4 | 40.4 | 1.5 |
| 0 7 5 | 1.3836 | 67.66 | 2 | 371.2 | 4.4 | 40.2 | 1.5 |
| 2 −2 5 | 1.3615 | 68.91 | 2 | 234.1 | 1.7 | 70.9 | 4.7 |
| 1 −5 2 | 1.3615 | 68.91 | 2 | 234.3 | 1.7 | 70.9 | 4.7 |
| 5 7 2 | 1.3614 | 68.92 | 2 | 234.0 | 1.7 | 70.9 | 4.7 |
| −2 2 7 | 1.3613 | 68.92 | 2 | 234.9 | 1.7 | 71.1 | 4.7 |
| 5 7 5 | 1.3613 | 68.92 | 2 | 233.8 | 1.7 | 70.8 | 4.6 |
| −1 5 7 | 1.3612 | 68.93 | 2 | 235.0 | 1.7 | 71.1 | 4.7 |

### Limits

As a test, six supercells were drawn from the harmonic phonons' own distribution of displacements, with zero-point motion. This is the rms force that the harmonic constants miss in them, as a share of the whole, at the first of 100, 300 and 600 K where it passes 40%. A large share need not shift an element's mean frequency much.

| T (K) | All atoms of ordering F2-1 | F | Mg | Ni | Zn | Cs |
| --- | --- | --- | --- | --- | --- | --- |
| 300 | 33% | 32% | 42% | 29% | 39% | 25% |

| T (K) | All atoms of ordering F2-55 | F | Mg | Zn | Ni | Cs |
| --- | --- | --- | --- | --- | --- | --- |
| 600 | 41% | 39% | 45% | 48% | 41% | 38% |

Texture, absorption, anomalous scattering and diffuse scattering are left out. Each ordering is periodic, so lines that come only from its order would be weaker, broader or absent in a disordered sample. The neutron pattern is the nuclei's alone, with no magnetic lines. For Mg in ordering F2-1 42% of the rms force isn't harmonic at 300 K, so that element's motion is rough from there. In ordering F2-55 41% of the rms force at 600 K isn't harmonic, so its values at that temperature and above are rough. No separate long-range electric term is added to the phonons, so the splitting of longitudinal from transverse optical modes is missing at Γ and rough near it.

## Local structure and the atoms' vibrations of polymorph F2

The phonons here are calculated in the learned interatomic potential that was used for the structure search.

Total scattering and X-ray absorption fine structure see distances between atoms, blurred by vibration. Neighbours tend to move together, so the blur is less than their separate motions would give. For two atoms joined by the unit vector d, the mean square relative displacement is σ² = d·U₁·d + d·U₂·d − 2⟨(d·u₁)(d·u₂)⟩, where U is an atom's own mean square displacement and the last term is summed over all the phonons with their phases.

Polymorph F2 is an ensemble of orderings. This covers ordering F2-1 (P1, 60 atoms) and ordering F2-55 (P1, 60 atoms), which stand for 92% and 8% of its weight at 300 K, each for itself and for any uncalculated orderings that are assigned to it.

### Ordering F2-1

The phonons are the learned potential's, from a supercell of 360 atoms and a mesh of 6×6×6 wave vectors. Distances are those of its static structure, with no thermal expansion.

#### Near contacts

Each row is a set of contacts that symmetry makes equal, in the first shell of its two elements. Two elements are listed if their shortest distance is within 1.25 times the larger of their nearest-neighbour distances. A shell ends at the widest gap in their distances that begins within 1.35 times the shortest. σ² is in Å². The last column is the share of the two atoms' separate motion at 300 K that their moving together removes.

| Pair | Length (Å) | In the primitive cell | σ² at 20 K | σ² at 100 K | σ² at 200 K | σ² at 300 K | σ² at 450 K | σ² at 600 K | Correlation |
| --- | --- | --- | --- | --- | --- | --- | --- | --- | --- |
| Mg–F | 2.011 | 1 | 0.0043 | 0.0045 | 0.0053 | 0.0066 | 0.0090 | 0.0115 | 55% |
| Mg–F | 2.011 | 1 | 0.0043 | 0.0045 | 0.0053 | 0.0066 | 0.0090 | 0.0115 | 55% |
| Mg–F | 2.011 | 1 | 0.0043 | 0.0045 | 0.0053 | 0.0066 | 0.0090 | 0.0115 | 55% |
| Mg–F | 2.043 | 1 | 0.0048 | 0.0050 | 0.0062 | 0.0079 | 0.0108 | 0.0140 | 53% |
| Mg–F | 2.043 | 1 | 0.0048 | 0.0050 | 0.0062 | 0.0079 | 0.0108 | 0.0140 | 54% |
| Mg–F | 2.043 | 1 | 0.0048 | 0.0050 | 0.0062 | 0.0079 | 0.0109 | 0.0140 | 53% |
| Mg–F | 2.047 | 1 | 0.0047 | 0.0050 | 0.0062 | 0.0079 | 0.0109 | 0.0140 | 45% |
| Mg–F | 2.049 | 1 | 0.0047 | 0.0050 | 0.0062 | 0.0080 | 0.0110 | 0.0142 | 44% |
| Mg–F | 2.050 | 1 | 0.0048 | 0.0051 | 0.0063 | 0.0081 | 0.0111 | 0.0143 | 44% |
| Mg–F | 2.053 | 1 | 0.0048 | 0.0051 | 0.0064 | 0.0082 | 0.0113 | 0.0146 | 44% |
| Mg–F | 2.053 | 1 | 0.0048 | 0.0051 | 0.0064 | 0.0082 | 0.0113 | 0.0146 | 43% |
| Mg–F | 2.053 | 1 | 0.0048 | 0.0051 | 0.0063 | 0.0081 | 0.0112 | 0.0145 | 43% |
| Mg–F | 2.054 | 1 | 0.0048 | 0.0051 | 0.0064 | 0.0082 | 0.0113 | 0.0146 | 44% |
| Mg–F | 2.056 | 1 | 0.0048 | 0.0051 | 0.0063 | 0.0081 | 0.0112 | 0.0144 | 44% |
| Mg–F | 2.056 | 1 | 0.0048 | 0.0051 | 0.0063 | 0.0081 | 0.0112 | 0.0144 | 44% |
| Mg–F | 2.056 | 1 | 0.0048 | 0.0052 | 0.0064 | 0.0083 | 0.0114 | 0.0148 | 43% |
| Mg–F | 2.057 | 1 | 0.0048 | 0.0051 | 0.0064 | 0.0082 | 0.0112 | 0.0145 | 44% |
| Mg–F | 2.057 | 1 | 0.0049 | 0.0052 | 0.0065 | 0.0084 | 0.0116 | 0.0150 | 42% |
| Mg–F | 2.058 | 1 | 0.0049 | 0.0052 | 0.0065 | 0.0084 | 0.0116 | 0.0150 | 42% |
| Mg–F | 2.058 | 1 | 0.0049 | 0.0052 | 0.0065 | 0.0084 | 0.0116 | 0.0150 | 42% |
| Mg–F | 2.059 | 1 | 0.0049 | 0.0052 | 0.0065 | 0.0084 | 0.0117 | 0.0151 | 41% |
| Mg–F | 2.062 | 1 | 0.0049 | 0.0053 | 0.0066 | 0.0086 | 0.0119 | 0.0154 | 41% |
| Mg–F | 2.064 | 1 | 0.0050 | 0.0053 | 0.0067 | 0.0087 | 0.0120 | 0.0156 | 41% |
| Mg–F | 2.066 | 1 | 0.0050 | 0.0053 | 0.0068 | 0.0087 | 0.0121 | 0.0157 | 41% |
| Ni–F | 1.985 | 1 | 0.0030 | 0.0031 | 0.0036 | 0.0044 | 0.0058 | 0.0074 | 71% |
| Ni–F | 1.987 | 1 | 0.0030 | 0.0031 | 0.0036 | 0.0044 | 0.0059 | 0.0075 | 71% |
| Ni–F | 1.987 | 1 | 0.0030 | 0.0031 | 0.0036 | 0.0044 | 0.0059 | 0.0075 | 71% |
| Ni–F | 1.991 | 1 | 0.0031 | 0.0031 | 0.0037 | 0.0045 | 0.0060 | 0.0077 | 70% |
| Ni–F | 1.991 | 1 | 0.0031 | 0.0031 | 0.0036 | 0.0045 | 0.0060 | 0.0076 | 71% |
| Ni–F | 1.993 | 1 | 0.0031 | 0.0032 | 0.0037 | 0.0045 | 0.0061 | 0.0078 | 71% |
| Ni–F | 1.993 | 1 | 0.0031 | 0.0032 | 0.0037 | 0.0045 | 0.0061 | 0.0078 | 70% |
| Ni–F | 1.993 | 1 | 0.0031 | 0.0032 | 0.0037 | 0.0045 | 0.0061 | 0.0077 | 70% |
| Ni–F | 1.993 | 1 | 0.0031 | 0.0032 | 0.0037 | 0.0045 | 0.0061 | 0.0077 | 71% |
| Ni–F | 1.994 | 1 | 0.0031 | 0.0031 | 0.0036 | 0.0045 | 0.0060 | 0.0077 | 70% |
| Ni–F | 1.994 | 1 | 0.0031 | 0.0032 | 0.0037 | 0.0045 | 0.0061 | 0.0078 | 70% |
| Ni–F | 1.994 | 1 | 0.0031 | 0.0032 | 0.0037 | 0.0046 | 0.0061 | 0.0078 | 70% |
| Ni–F | 1.994 | 1 | 0.0031 | 0.0031 | 0.0036 | 0.0045 | 0.0060 | 0.0076 | 71% |
| Ni–F | 1.994 | 1 | 0.0031 | 0.0032 | 0.0037 | 0.0046 | 0.0061 | 0.0078 | 70% |
| Ni–F | 1.995 | 1 | 0.0031 | 0.0031 | 0.0036 | 0.0045 | 0.0060 | 0.0077 | 70% |
| Ni–F | 1.999 | 1 | 0.0031 | 0.0032 | 0.0037 | 0.0046 | 0.0062 | 0.0079 | 69% |
| Ni–F | 2.000 | 1 | 0.0031 | 0.0032 | 0.0037 | 0.0046 | 0.0062 | 0.0079 | 70% |
| Ni–F | 2.000 | 1 | 0.0031 | 0.0032 | 0.0037 | 0.0046 | 0.0062 | 0.0079 | 70% |
| Ni–F | 2.039 | 1 | 0.0037 | 0.0038 | 0.0047 | 0.0060 | 0.0083 | 0.0108 | 62% |
| Ni–F | 2.039 | 1 | 0.0037 | 0.0038 | 0.0047 | 0.0060 | 0.0083 | 0.0108 | 61% |
| Ni–F | 2.040 | 1 | 0.0037 | 0.0038 | 0.0047 | 0.0061 | 0.0084 | 0.0108 | 62% |
| Ni–F | 2.042 | 1 | 0.0036 | 0.0038 | 0.0047 | 0.0060 | 0.0083 | 0.0107 | 57% |
| Ni–F | 2.042 | 1 | 0.0036 | 0.0038 | 0.0047 | 0.0060 | 0.0083 | 0.0107 | 58% |
| Ni–F | 2.043 | 1 | 0.0036 | 0.0038 | 0.0047 | 0.0060 | 0.0083 | 0.0107 | 58% |
| Zn–F | 2.030 | 1 | 0.0036 | 0.0038 | 0.0048 | 0.0062 | 0.0086 | 0.0111 | 58% |
| Zn–F | 2.031 | 1 | 0.0036 | 0.0038 | 0.0048 | 0.0062 | 0.0086 | 0.0112 | 58% |
| Zn–F | 2.032 | 1 | 0.0036 | 0.0039 | 0.0049 | 0.0063 | 0.0088 | 0.0113 | 58% |
| Zn–F | 2.032 | 1 | 0.0036 | 0.0038 | 0.0048 | 0.0063 | 0.0087 | 0.0112 | 58% |
| Zn–F | 2.033 | 1 | 0.0036 | 0.0039 | 0.0049 | 0.0063 | 0.0088 | 0.0113 | 58% |
| Zn–F | 2.033 | 1 | 0.0036 | 0.0038 | 0.0049 | 0.0063 | 0.0087 | 0.0113 | 58% |
| Zn–F | 2.033 | 1 | 0.0036 | 0.0039 | 0.0049 | 0.0064 | 0.0088 | 0.0114 | 57% |
| Zn–F | 2.034 | 1 | 0.0036 | 0.0039 | 0.0049 | 0.0064 | 0.0089 | 0.0115 | 57% |
| Zn–F | 2.034 | 1 | 0.0036 | 0.0039 | 0.0049 | 0.0064 | 0.0088 | 0.0114 | 58% |
| Zn–F | 2.035 | 1 | 0.0036 | 0.0039 | 0.0049 | 0.0064 | 0.0089 | 0.0115 | 57% |
| Zn–F | 2.035 | 1 | 0.0037 | 0.0039 | 0.0049 | 0.0064 | 0.0089 | 0.0115 | 58% |
| Zn–F | 2.035 | 1 | 0.0036 | 0.0039 | 0.0049 | 0.0064 | 0.0088 | 0.0114 | 57% |
| Zn–F | 2.088 | 1 | 0.0043 | 0.0047 | 0.0063 | 0.0085 | 0.0120 | 0.0157 | 52% |
| Zn–F | 2.088 | 1 | 0.0043 | 0.0047 | 0.0064 | 0.0085 | 0.0120 | 0.0157 | 52% |
| Zn–F | 2.089 | 1 | 0.0043 | 0.0047 | 0.0064 | 0.0085 | 0.0121 | 0.0157 | 52% |
| Zn–F | 2.089 | 1 | 0.0043 | 0.0047 | 0.0064 | 0.0085 | 0.0121 | 0.0157 | 51% |
| Zn–F | 2.089 | 1 | 0.0043 | 0.0047 | 0.0064 | 0.0085 | 0.0121 | 0.0158 | 51% |
| Zn–F | 2.090 | 1 | 0.0043 | 0.0047 | 0.0064 | 0.0086 | 0.0121 | 0.0158 | 51% |
| Zn–F | 2.090 | 1 | 0.0044 | 0.0048 | 0.0064 | 0.0086 | 0.0121 | 0.0158 | 51% |
| Zn–F | 2.091 | 1 | 0.0044 | 0.0048 | 0.0065 | 0.0087 | 0.0123 | 0.0160 | 51% |
| Zn–F | 2.093 | 1 | 0.0044 | 0.0048 | 0.0065 | 0.0087 | 0.0123 | 0.0161 | 51% |
| Zn–F | 2.094 | 1 | 0.0044 | 0.0048 | 0.0066 | 0.0088 | 0.0125 | 0.0163 | 50% |
| Zn–F | 2.095 | 1 | 0.0044 | 0.0048 | 0.0066 | 0.0088 | 0.0125 | 0.0163 | 50% |
| Zn–F | 2.098 | 1 | 0.0045 | 0.0049 | 0.0067 | 0.0090 | 0.0127 | 0.0166 | 50% |
| Cs–F | 2.922 | 1 | 0.0042 | 0.0055 | 0.0084 | 0.0117 | 0.0168 | 0.0222 | 34% |
| Cs–F | 2.923 | 1 | 0.0042 | 0.0055 | 0.0084 | 0.0116 | 0.0168 | 0.0221 | 35% |
| Cs–F | 2.925 | 1 | 0.0042 | 0.0055 | 0.0084 | 0.0117 | 0.0170 | 0.0223 | 34% |
| Cs–F | 2.925 | 1 | 0.0042 | 0.0055 | 0.0084 | 0.0118 | 0.0170 | 0.0224 | 33% |
| Cs–F | 2.929 | 1 | 0.0042 | 0.0055 | 0.0085 | 0.0118 | 0.0171 | 0.0225 | 32% |
| Cs–F | 2.932 | 1 | 0.0042 | 0.0056 | 0.0086 | 0.0120 | 0.0174 | 0.0229 | 33% |
| Cs–F | 2.933 | 1 | 0.0042 | 0.0055 | 0.0085 | 0.0119 | 0.0172 | 0.0226 | 32% |
| Cs–F | 2.933 | 1 | 0.0042 | 0.0056 | 0.0085 | 0.0119 | 0.0172 | 0.0226 | 33% |
| Cs–F | 2.934 | 1 | 0.0042 | 0.0056 | 0.0085 | 0.0119 | 0.0172 | 0.0227 | 33% |
| Cs–F | 2.934 | 1 | 0.0042 | 0.0055 | 0.0085 | 0.0119 | 0.0172 | 0.0226 | 33% |
| Cs–F | 2.935 | 1 | 0.0042 | 0.0056 | 0.0086 | 0.0120 | 0.0174 | 0.0229 | 32% |
| Cs–F | 2.937 | 1 | 0.0042 | 0.0056 | 0.0087 | 0.0121 | 0.0175 | 0.0231 | 32% |
| Cs–F | 2.937 | 1 | 0.0042 | 0.0056 | 0.0086 | 0.0120 | 0.0174 | 0.0229 | 33% |
| Cs–F | 2.938 | 1 | 0.0042 | 0.0056 | 0.0087 | 0.0121 | 0.0175 | 0.0230 | 31% |
| Cs–F | 2.941 | 1 | 0.0042 | 0.0057 | 0.0087 | 0.0122 | 0.0177 | 0.0233 | 31% |
| Cs–F | 2.945 | 1 | 0.0042 | 0.0057 | 0.0088 | 0.0123 | 0.0178 | 0.0234 | 31% |
| Cs–F | 2.950 | 1 | 0.0042 | 0.0057 | 0.0088 | 0.0123 | 0.0178 | 0.0234 | 32% |
| Cs–F | 2.954 | 1 | 0.0043 | 0.0057 | 0.0089 | 0.0124 | 0.0180 | 0.0237 | 31% |
| Cs–F | 3.021 | 1 | 0.0054 | 0.0067 | 0.0104 | 0.0147 | 0.0213 | 0.0281 | 29% |
| Cs–F | 3.022 | 1 | 0.0054 | 0.0067 | 0.0104 | 0.0147 | 0.0213 | 0.0281 | 29% |
| Cs–F | 3.022 | 1 | 0.0054 | 0.0067 | 0.0104 | 0.0147 | 0.0214 | 0.0282 | 29% |
| Cs–F | 3.025 | 1 | 0.0054 | 0.0067 | 0.0104 | 0.0147 | 0.0213 | 0.0281 | 29% |
| Cs–F | 3.026 | 1 | 0.0054 | 0.0068 | 0.0105 | 0.0148 | 0.0215 | 0.0284 | 29% |
| Cs–F | 3.027 | 1 | 0.0054 | 0.0068 | 0.0105 | 0.0148 | 0.0215 | 0.0284 | 28% |
| Cs–F | 3.030 | 1 | 0.0054 | 0.0068 | 0.0106 | 0.0149 | 0.0217 | 0.0287 | 29% |
| Cs–F | 3.031 | 1 | 0.0054 | 0.0069 | 0.0106 | 0.0150 | 0.0218 | 0.0288 | 28% |
| Cs–F | 3.032 | 1 | 0.0054 | 0.0068 | 0.0106 | 0.0150 | 0.0218 | 0.0287 | 28% |
| Cs–F | 3.032 | 1 | 0.0054 | 0.0069 | 0.0107 | 0.0150 | 0.0219 | 0.0289 | 28% |
| Cs–F | 3.032 | 1 | 0.0055 | 0.0069 | 0.0107 | 0.0151 | 0.0220 | 0.0291 | 28% |
| Cs–F | 3.033 | 1 | 0.0055 | 0.0069 | 0.0107 | 0.0151 | 0.0220 | 0.0290 | 28% |
| Cs–F | 3.033 | 1 | 0.0054 | 0.0069 | 0.0107 | 0.0151 | 0.0219 | 0.0289 | 28% |
| Cs–F | 3.033 | 1 | 0.0055 | 0.0069 | 0.0107 | 0.0151 | 0.0220 | 0.0291 | 28% |
| Cs–F | 3.033 | 1 | 0.0054 | 0.0069 | 0.0106 | 0.0150 | 0.0219 | 0.0288 | 28% |
| Cs–F | 3.034 | 1 | 0.0055 | 0.0069 | 0.0108 | 0.0152 | 0.0221 | 0.0292 | 28% |
| Cs–F | 3.034 | 1 | 0.0055 | 0.0069 | 0.0107 | 0.0151 | 0.0220 | 0.0290 | 28% |
| Cs–F | 3.034 | 1 | 0.0055 | 0.0069 | 0.0108 | 0.0152 | 0.0222 | 0.0293 | 28% |
| Cs–F | 3.034 | 1 | 0.0054 | 0.0069 | 0.0107 | 0.0150 | 0.0219 | 0.0289 | 28% |
| Cs–F | 3.034 | 1 | 0.0055 | 0.0069 | 0.0107 | 0.0151 | 0.0220 | 0.0290 | 28% |
| Cs–F | 3.035 | 1 | 0.0055 | 0.0069 | 0.0107 | 0.0151 | 0.0221 | 0.0291 | 28% |
| Cs–F | 3.036 | 1 | 0.0055 | 0.0069 | 0.0107 | 0.0151 | 0.0220 | 0.0290 | 29% |
| Cs–F | 3.036 | 1 | 0.0055 | 0.0070 | 0.0109 | 0.0153 | 0.0223 | 0.0295 | 27% |
| Cs–F | 3.036 | 1 | 0.0055 | 0.0069 | 0.0107 | 0.0152 | 0.0221 | 0.0291 | 28% |
| Cs–F | 3.036 | 1 | 0.0055 | 0.0069 | 0.0107 | 0.0151 | 0.0220 | 0.0290 | 29% |
| Cs–F | 3.036 | 1 | 0.0055 | 0.0069 | 0.0108 | 0.0152 | 0.0221 | 0.0292 | 28% |
| Cs–F | 3.037 | 1 | 0.0055 | 0.0069 | 0.0107 | 0.0152 | 0.0221 | 0.0291 | 28% |
| Cs–F | 3.037 | 1 | 0.0055 | 0.0070 | 0.0108 | 0.0153 | 0.0222 | 0.0293 | 28% |
| Cs–F | 3.037 | 1 | 0.0058 | 0.0077 | 0.0124 | 0.0176 | 0.0257 | 0.0340 | 30% |
| Cs–F | 3.037 | 1 | 0.0058 | 0.0077 | 0.0123 | 0.0175 | 0.0256 | 0.0338 | 30% |
| Cs–F | 3.037 | 1 | 0.0058 | 0.0077 | 0.0123 | 0.0175 | 0.0256 | 0.0339 | 30% |
| Cs–F | 3.038 | 1 | 0.0058 | 0.0077 | 0.0123 | 0.0176 | 0.0257 | 0.0339 | 30% |
| Cs–F | 3.038 | 1 | 0.0055 | 0.0070 | 0.0108 | 0.0153 | 0.0222 | 0.0294 | 27% |
| Cs–F | 3.038 | 1 | 0.0055 | 0.0069 | 0.0108 | 0.0152 | 0.0222 | 0.0292 | 27% |
| Cs–F | 3.039 | 1 | 0.0058 | 0.0077 | 0.0123 | 0.0176 | 0.0257 | 0.0339 | 29% |
| Cs–F | 3.039 | 1 | 0.0058 | 0.0078 | 0.0124 | 0.0177 | 0.0258 | 0.0342 | 29% |
| Cs–F | 3.039 | 1 | 0.0058 | 0.0077 | 0.0123 | 0.0175 | 0.0256 | 0.0338 | 29% |
| Cs–F | 3.039 | 1 | 0.0058 | 0.0077 | 0.0123 | 0.0175 | 0.0257 | 0.0339 | 30% |
| Cs–F | 3.039 | 1 | 0.0058 | 0.0077 | 0.0124 | 0.0176 | 0.0258 | 0.0340 | 30% |
| Cs–F | 3.040 | 1 | 0.0058 | 0.0077 | 0.0124 | 0.0176 | 0.0258 | 0.0341 | 29% |
| Cs–F | 3.040 | 1 | 0.0058 | 0.0077 | 0.0124 | 0.0176 | 0.0257 | 0.0340 | 30% |
| Cs–F | 3.041 | 1 | 0.0058 | 0.0078 | 0.0124 | 0.0177 | 0.0258 | 0.0341 | 29% |
| Cs–F | 3.042 | 1 | 0.0057 | 0.0076 | 0.0121 | 0.0173 | 0.0252 | 0.0334 | 30% |
| Cs–F | 3.042 | 1 | 0.0054 | 0.0068 | 0.0106 | 0.0149 | 0.0217 | 0.0286 | 27% |
| Cs–F | 3.042 | 1 | 0.0058 | 0.0078 | 0.0125 | 0.0178 | 0.0260 | 0.0343 | 29% |
| Cs–F | 3.042 | 1 | 0.0058 | 0.0078 | 0.0124 | 0.0177 | 0.0259 | 0.0342 | 29% |
| Cs–F | 3.042 | 1 | 0.0058 | 0.0078 | 0.0125 | 0.0177 | 0.0259 | 0.0343 | 29% |
| Cs–F | 3.042 | 1 | 0.0058 | 0.0078 | 0.0125 | 0.0177 | 0.0259 | 0.0343 | 29% |
| Cs–F | 3.042 | 1 | 0.0058 | 0.0078 | 0.0125 | 0.0177 | 0.0260 | 0.0343 | 29% |
| Cs–F | 3.043 | 1 | 0.0057 | 0.0076 | 0.0122 | 0.0173 | 0.0253 | 0.0334 | 29% |
| Cs–F | 3.043 | 1 | 0.0058 | 0.0078 | 0.0125 | 0.0177 | 0.0259 | 0.0343 | 29% |
| Cs–F | 3.043 | 1 | 0.0054 | 0.0068 | 0.0106 | 0.0149 | 0.0217 | 0.0287 | 28% |
| Cs–F | 3.043 | 1 | 0.0058 | 0.0078 | 0.0125 | 0.0178 | 0.0260 | 0.0343 | 30% |
| Cs–F | 3.043 | 1 | 0.0058 | 0.0078 | 0.0125 | 0.0177 | 0.0260 | 0.0343 | 29% |
| Cs–F | 3.043 | 1 | 0.0058 | 0.0078 | 0.0125 | 0.0178 | 0.0260 | 0.0343 | 29% |
| Cs–F | 3.043 | 1 | 0.0057 | 0.0076 | 0.0122 | 0.0173 | 0.0253 | 0.0335 | 29% |
| Cs–F | 3.044 | 1 | 0.0054 | 0.0069 | 0.0106 | 0.0150 | 0.0218 | 0.0288 | 27% |
| Cs–F | 3.044 | 1 | 0.0057 | 0.0076 | 0.0122 | 0.0174 | 0.0254 | 0.0336 | 29% |
| Cs–F | 3.044 | 1 | 0.0057 | 0.0076 | 0.0120 | 0.0171 | 0.0250 | 0.0330 | 30% |
| Cs–F | 3.044 | 1 | 0.0058 | 0.0078 | 0.0125 | 0.0178 | 0.0260 | 0.0343 | 30% |
| Cs–F | 3.044 | 1 | 0.0058 | 0.0078 | 0.0125 | 0.0178 | 0.0260 | 0.0344 | 29% |
| Cs–F | 3.044 | 1 | 0.0057 | 0.0076 | 0.0122 | 0.0173 | 0.0253 | 0.0335 | 29% |
| Cs–F | 3.045 | 1 | 0.0057 | 0.0076 | 0.0122 | 0.0174 | 0.0254 | 0.0335 | 29% |
| Cs–F | 3.045 | 1 | 0.0057 | 0.0076 | 0.0121 | 0.0172 | 0.0251 | 0.0332 | 30% |
| Cs–F | 3.046 | 1 | 0.0057 | 0.0076 | 0.0121 | 0.0172 | 0.0251 | 0.0332 | 30% |
| Cs–F | 3.047 | 1 | 0.0059 | 0.0078 | 0.0126 | 0.0179 | 0.0262 | 0.0346 | 29% |
| Cs–F | 3.047 | 1 | 0.0057 | 0.0076 | 0.0121 | 0.0172 | 0.0252 | 0.0333 | 30% |
| Cs–F | 3.048 | 1 | 0.0057 | 0.0076 | 0.0121 | 0.0173 | 0.0252 | 0.0333 | 29% |
| Cs–F | 3.048 | 1 | 0.0057 | 0.0076 | 0.0121 | 0.0172 | 0.0252 | 0.0332 | 30% |
| Cs–F | 3.050 | 1 | 0.0054 | 0.0069 | 0.0107 | 0.0151 | 0.0220 | 0.0290 | 27% |
| Cs–F | 3.051 | 1 | 0.0054 | 0.0069 | 0.0107 | 0.0151 | 0.0219 | 0.0290 | 27% |
| Cs–F | 3.051 | 1 | 0.0054 | 0.0069 | 0.0107 | 0.0151 | 0.0219 | 0.0289 | 27% |
| Cs–F | 3.084 | 1 | 0.0060 | 0.0079 | 0.0126 | 0.0179 | 0.0262 | 0.0346 | 24% |
| Cs–F | 3.084 | 1 | 0.0060 | 0.0079 | 0.0126 | 0.0179 | 0.0262 | 0.0347 | 24% |
| Cs–F | 3.085 | 1 | 0.0060 | 0.0079 | 0.0126 | 0.0180 | 0.0263 | 0.0348 | 24% |
| Cs–F | 3.093 | 1 | 0.0061 | 0.0080 | 0.0128 | 0.0182 | 0.0266 | 0.0351 | 23% |
| Cs–F | 3.094 | 1 | 0.0061 | 0.0080 | 0.0128 | 0.0182 | 0.0266 | 0.0352 | 23% |
| Cs–F | 3.094 | 1 | 0.0061 | 0.0080 | 0.0127 | 0.0181 | 0.0265 | 0.0351 | 23% |
| Cs–F | 3.098 | 1 | 0.0061 | 0.0080 | 0.0129 | 0.0183 | 0.0268 | 0.0355 | 23% |
| Cs–F | 3.098 | 1 | 0.0054 | 0.0078 | 0.0128 | 0.0182 | 0.0267 | 0.0353 | 21% |
| Cs–F | 3.098 | 1 | 0.0054 | 0.0078 | 0.0127 | 0.0182 | 0.0266 | 0.0352 | 22% |
| Cs–F | 3.099 | 1 | 0.0061 | 0.0080 | 0.0129 | 0.0183 | 0.0269 | 0.0355 | 23% |
| Cs–F | 3.099 | 1 | 0.0061 | 0.0080 | 0.0129 | 0.0183 | 0.0269 | 0.0355 | 22% |
| Cs–F | 3.100 | 1 | 0.0059 | 0.0078 | 0.0125 | 0.0177 | 0.0259 | 0.0343 | 22% |
| Cs–F | 3.100 | 1 | 0.0059 | 0.0078 | 0.0124 | 0.0177 | 0.0259 | 0.0342 | 23% |
| Cs–F | 3.100 | 1 | 0.0055 | 0.0079 | 0.0128 | 0.0183 | 0.0268 | 0.0355 | 21% |
| Cs–F | 3.102 | 1 | 0.0060 | 0.0078 | 0.0125 | 0.0178 | 0.0260 | 0.0343 | 23% |
| Cs–F | 3.102 | 1 | 0.0055 | 0.0079 | 0.0129 | 0.0185 | 0.0270 | 0.0357 | 21% |
| Cs–F | 3.102 | 1 | 0.0055 | 0.0079 | 0.0129 | 0.0184 | 0.0270 | 0.0357 | 21% |
| Cs–F | 3.103 | 1 | 0.0061 | 0.0081 | 0.0129 | 0.0184 | 0.0270 | 0.0357 | 22% |
| Cs–F | 3.104 | 1 | 0.0055 | 0.0079 | 0.0130 | 0.0185 | 0.0271 | 0.0358 | 21% |
| Cs–F | 3.105 | 1 | 0.0061 | 0.0081 | 0.0130 | 0.0185 | 0.0271 | 0.0358 | 22% |
| Cs–F | 3.105 | 1 | 0.0061 | 0.0081 | 0.0130 | 0.0185 | 0.0270 | 0.0357 | 22% |
| Cs–F | 3.106 | 1 | 0.0055 | 0.0079 | 0.0129 | 0.0184 | 0.0270 | 0.0357 | 20% |
| Cs–F | 3.106 | 1 | 0.0055 | 0.0079 | 0.0129 | 0.0185 | 0.0271 | 0.0358 | 20% |
| Cs–F | 3.106 | 1 | 0.0055 | 0.0079 | 0.0129 | 0.0185 | 0.0270 | 0.0357 | 20% |
| Cs–F | 3.106 | 1 | 0.0061 | 0.0081 | 0.0131 | 0.0186 | 0.0273 | 0.0360 | 22% |
| Cs–F | 3.107 | 1 | 0.0055 | 0.0079 | 0.0129 | 0.0185 | 0.0271 | 0.0358 | 21% |
| Cs–F | 3.107 | 1 | 0.0061 | 0.0081 | 0.0131 | 0.0187 | 0.0274 | 0.0362 | 22% |
| Cs–F | 3.108 | 1 | 0.0055 | 0.0080 | 0.0130 | 0.0186 | 0.0272 | 0.0359 | 21% |
| Cs–F | 3.108 | 1 | 0.0055 | 0.0080 | 0.0130 | 0.0186 | 0.0272 | 0.0360 | 20% |
| Cs–F | 3.108 | 1 | 0.0061 | 0.0082 | 0.0131 | 0.0187 | 0.0275 | 0.0363 | 22% |
| Cs–F | 3.124 | 1 | 0.0052 | 0.0077 | 0.0126 | 0.0179 | 0.0263 | 0.0347 | 19% |
| Cs–F | 3.125 | 1 | 0.0052 | 0.0077 | 0.0126 | 0.0180 | 0.0263 | 0.0347 | 19% |
| Cs–F | 3.126 | 1 | 0.0052 | 0.0077 | 0.0126 | 0.0180 | 0.0264 | 0.0349 | 19% |
| Cs–F | 3.140 | 1 | 0.0054 | 0.0080 | 0.0131 | 0.0187 | 0.0273 | 0.0361 | 18% |
| Cs–F | 3.140 | 1 | 0.0054 | 0.0080 | 0.0131 | 0.0187 | 0.0274 | 0.0362 | 18% |
| Cs–F | 3.142 | 1 | 0.0054 | 0.0080 | 0.0131 | 0.0187 | 0.0275 | 0.0363 | 18% |
| Cs–F | 3.170 | 1 | 0.0065 | 0.0093 | 0.0154 | 0.0222 | 0.0326 | 0.0432 | 18% |
| Cs–F | 3.171 | 1 | 0.0065 | 0.0093 | 0.0154 | 0.0222 | 0.0326 | 0.0432 | 18% |
| Cs–F | 3.173 | 1 | 0.0065 | 0.0094 | 0.0155 | 0.0223 | 0.0328 | 0.0435 | 17% |
| Cs–F | 3.175 | 1 | 0.0065 | 0.0094 | 0.0156 | 0.0224 | 0.0330 | 0.0437 | 17% |
| Cs–F | 3.178 | 1 | 0.0065 | 0.0094 | 0.0157 | 0.0226 | 0.0332 | 0.0440 | 17% |
| Cs–F | 3.179 | 1 | 0.0065 | 0.0095 | 0.0158 | 0.0227 | 0.0334 | 0.0442 | 16% |
| Cs–F | 3.179 | 1 | 0.0065 | 0.0095 | 0.0158 | 0.0227 | 0.0335 | 0.0443 | 17% |
| Cs–F | 3.179 | 1 | 0.0066 | 0.0095 | 0.0157 | 0.0226 | 0.0333 | 0.0441 | 17% |
| Cs–F | 3.182 | 1 | 0.0065 | 0.0093 | 0.0154 | 0.0221 | 0.0325 | 0.0430 | 17% |
| Cs–F | 3.182 | 1 | 0.0065 | 0.0093 | 0.0154 | 0.0221 | 0.0325 | 0.0430 | 17% |
| Cs–F | 3.182 | 1 | 0.0066 | 0.0095 | 0.0159 | 0.0229 | 0.0337 | 0.0446 | 17% |
| Cs–F | 3.183 | 1 | 0.0066 | 0.0095 | 0.0159 | 0.0228 | 0.0336 | 0.0445 | 17% |
| Cs–F | 3.184 | 1 | 0.0066 | 0.0095 | 0.0159 | 0.0229 | 0.0336 | 0.0445 | 17% |
| Cs–F | 3.184 | 1 | 0.0066 | 0.0096 | 0.0160 | 0.0230 | 0.0338 | 0.0448 | 16% |
| Cs–F | 3.184 | 1 | 0.0065 | 0.0093 | 0.0154 | 0.0222 | 0.0326 | 0.0432 | 17% |
| Cs–F | 3.189 | 1 | 0.0064 | 0.0092 | 0.0152 | 0.0218 | 0.0321 | 0.0425 | 17% |
| Cs–F | 3.190 | 1 | 0.0064 | 0.0092 | 0.0152 | 0.0219 | 0.0321 | 0.0425 | 16% |
| Cs–F | 3.193 | 1 | 0.0064 | 0.0092 | 0.0153 | 0.0219 | 0.0323 | 0.0427 | 16% |
| Cs–Mg | 3.554 | 1 | 0.0035 | 0.0048 | 0.0076 | 0.0106 | 0.0155 | 0.0204 | 34% |
| Cs–Mg | 3.576 | 1 | 0.0036 | 0.0047 | 0.0072 | 0.0100 | 0.0145 | 0.0191 | 39% |
| Cs–Mg | 3.577 | 1 | 0.0036 | 0.0047 | 0.0072 | 0.0100 | 0.0145 | 0.0191 | 39% |
| Cs–Mg | 3.577 | 1 | 0.0036 | 0.0047 | 0.0072 | 0.0100 | 0.0146 | 0.0192 | 39% |
| Cs–Mg | 3.747 | 1 | 0.0038 | 0.0050 | 0.0077 | 0.0108 | 0.0157 | 0.0206 | 32% |
| Cs–Mg | 3.748 | 1 | 0.0038 | 0.0050 | 0.0077 | 0.0108 | 0.0157 | 0.0207 | 32% |
| Cs–Mg | 3.748 | 1 | 0.0038 | 0.0050 | 0.0077 | 0.0107 | 0.0156 | 0.0205 | 33% |
| Cs–Mg | 3.758 | 1 | 0.0038 | 0.0050 | 0.0077 | 0.0109 | 0.0158 | 0.0208 | 32% |
| Cs–Mg | 3.759 | 1 | 0.0038 | 0.0050 | 0.0077 | 0.0108 | 0.0157 | 0.0206 | 33% |
| Cs–Mg | 3.759 | 1 | 0.0038 | 0.0050 | 0.0077 | 0.0108 | 0.0157 | 0.0207 | 32% |
| Cs–Mg | 3.760 | 1 | 0.0038 | 0.0050 | 0.0077 | 0.0108 | 0.0157 | 0.0207 | 32% |
| Cs–Mg | 3.761 | 1 | 0.0038 | 0.0050 | 0.0077 | 0.0108 | 0.0157 | 0.0207 | 32% |
| Cs–Mg | 3.761 | 1 | 0.0038 | 0.0050 | 0.0078 | 0.0109 | 0.0158 | 0.0209 | 32% |
| Cs–Mg | 3.764 | 1 | 0.0038 | 0.0050 | 0.0078 | 0.0109 | 0.0158 | 0.0209 | 33% |
| Cs–Mg | 3.765 | 1 | 0.0038 | 0.0050 | 0.0078 | 0.0110 | 0.0159 | 0.0210 | 31% |
| Cs–Mg | 3.765 | 1 | 0.0038 | 0.0050 | 0.0077 | 0.0109 | 0.0158 | 0.0208 | 32% |
| Cs–Mg | 3.766 | 1 | 0.0038 | 0.0050 | 0.0078 | 0.0109 | 0.0158 | 0.0209 | 32% |
| Cs–Mg | 3.766 | 1 | 0.0038 | 0.0050 | 0.0078 | 0.0109 | 0.0158 | 0.0209 | 31% |
| Cs–Mg | 3.767 | 1 | 0.0038 | 0.0050 | 0.0078 | 0.0109 | 0.0159 | 0.0209 | 32% |
| Cs–Mg | 3.780 | 1 | 0.0038 | 0.0051 | 0.0079 | 0.0110 | 0.0160 | 0.0211 | 32% |
| Cs–Mg | 3.780 | 1 | 0.0038 | 0.0051 | 0.0079 | 0.0111 | 0.0161 | 0.0212 | 31% |
| Cs–Mg | 3.782 | 1 | 0.0038 | 0.0051 | 0.0079 | 0.0111 | 0.0161 | 0.0212 | 31% |
| Cs–Mg | 3.795 | 1 | 0.0042 | 0.0064 | 0.0105 | 0.0150 | 0.0220 | 0.0291 | 28% |
| Cs–Mg | 3.795 | 1 | 0.0042 | 0.0064 | 0.0105 | 0.0150 | 0.0220 | 0.0290 | 28% |
| Cs–Mg | 3.798 | 1 | 0.0042 | 0.0064 | 0.0106 | 0.0151 | 0.0221 | 0.0293 | 28% |
| Cs–Mg | 3.824 | 1 | 0.0043 | 0.0066 | 0.0109 | 0.0156 | 0.0229 | 0.0302 | 27% |
| Cs–Mg | 3.824 | 1 | 0.0043 | 0.0066 | 0.0109 | 0.0156 | 0.0229 | 0.0302 | 27% |
| Cs–Mg | 3.824 | 1 | 0.0043 | 0.0066 | 0.0109 | 0.0156 | 0.0228 | 0.0302 | 27% |
| Cs–Mg | 3.871 | 1 | 0.0039 | 0.0055 | 0.0089 | 0.0126 | 0.0184 | 0.0243 | 32% |
| Cs–Mg | 3.872 | 1 | 0.0039 | 0.0056 | 0.0089 | 0.0126 | 0.0184 | 0.0243 | 32% |
| Cs–Mg | 3.872 | 1 | 0.0039 | 0.0056 | 0.0089 | 0.0126 | 0.0184 | 0.0243 | 32% |
| Cs–Ni | 3.552 | 1 | 0.0028 | 0.0043 | 0.0074 | 0.0107 | 0.0157 | 0.0209 | 32% |
| Cs–Ni | 3.557 | 1 | 0.0028 | 0.0040 | 0.0067 | 0.0097 | 0.0143 | 0.0189 | 39% |
| Cs–Ni | 3.557 | 1 | 0.0028 | 0.0040 | 0.0067 | 0.0097 | 0.0143 | 0.0189 | 38% |
| Cs–Ni | 3.557 | 1 | 0.0028 | 0.0040 | 0.0067 | 0.0097 | 0.0143 | 0.0190 | 38% |
| Cs–Ni | 3.643 | 1 | 0.0030 | 0.0048 | 0.0083 | 0.0121 | 0.0178 | 0.0236 | 35% |
| Cs–Ni | 3.643 | 1 | 0.0030 | 0.0048 | 0.0083 | 0.0121 | 0.0178 | 0.0236 | 35% |
| Cs–Ni | 3.647 | 1 | 0.0030 | 0.0048 | 0.0084 | 0.0122 | 0.0180 | 0.0239 | 35% |
| Cs–Ni | 3.647 | 1 | 0.0030 | 0.0048 | 0.0083 | 0.0121 | 0.0179 | 0.0237 | 36% |
| Cs–Ni | 3.648 | 1 | 0.0031 | 0.0049 | 0.0084 | 0.0123 | 0.0181 | 0.0240 | 35% |
| Cs–Ni | 3.648 | 1 | 0.0031 | 0.0048 | 0.0084 | 0.0122 | 0.0181 | 0.0240 | 35% |
| Cs–Ni | 3.649 | 1 | 0.0031 | 0.0048 | 0.0084 | 0.0122 | 0.0181 | 0.0240 | 35% |
| Cs–Ni | 3.649 | 1 | 0.0031 | 0.0049 | 0.0085 | 0.0124 | 0.0183 | 0.0242 | 35% |
| Cs–Ni | 3.650 | 1 | 0.0031 | 0.0049 | 0.0085 | 0.0123 | 0.0182 | 0.0241 | 35% |
| Cs–Ni | 3.650 | 1 | 0.0031 | 0.0049 | 0.0085 | 0.0123 | 0.0182 | 0.0241 | 35% |
| Cs–Ni | 3.651 | 1 | 0.0031 | 0.0049 | 0.0085 | 0.0123 | 0.0182 | 0.0242 | 35% |
| Cs–Ni | 3.651 | 1 | 0.0031 | 0.0049 | 0.0085 | 0.0124 | 0.0184 | 0.0243 | 35% |
| Cs–Ni | 3.652 | 1 | 0.0031 | 0.0049 | 0.0085 | 0.0123 | 0.0182 | 0.0242 | 35% |
| Cs–Ni | 3.653 | 1 | 0.0030 | 0.0048 | 0.0084 | 0.0122 | 0.0180 | 0.0238 | 36% |
| Cs–Ni | 3.653 | 1 | 0.0031 | 0.0049 | 0.0085 | 0.0124 | 0.0183 | 0.0242 | 35% |
| Cs–Ni | 3.653 | 1 | 0.0031 | 0.0049 | 0.0086 | 0.0125 | 0.0184 | 0.0245 | 34% |
| Cs–Ni | 3.654 | 1 | 0.0030 | 0.0048 | 0.0084 | 0.0121 | 0.0179 | 0.0238 | 35% |
| Cs–Ni | 3.657 | 1 | 0.0030 | 0.0048 | 0.0084 | 0.0122 | 0.0180 | 0.0239 | 35% |
| Cs–Ni | 3.862 | 1 | 0.0030 | 0.0049 | 0.0084 | 0.0122 | 0.0181 | 0.0240 | 32% |
| Cs–Ni | 3.863 | 1 | 0.0030 | 0.0049 | 0.0084 | 0.0122 | 0.0181 | 0.0240 | 32% |
| Cs–Ni | 3.863 | 1 | 0.0030 | 0.0049 | 0.0084 | 0.0122 | 0.0181 | 0.0240 | 31% |
| Cs–Zn | 3.516 | 1 | 0.0028 | 0.0043 | 0.0074 | 0.0107 | 0.0158 | 0.0209 | 33% |
| Cs–Zn | 3.517 | 1 | 0.0028 | 0.0043 | 0.0074 | 0.0107 | 0.0158 | 0.0209 | 33% |
| Cs–Zn | 3.523 | 1 | 0.0028 | 0.0043 | 0.0074 | 0.0107 | 0.0158 | 0.0210 | 33% |
| Cs–Zn | 3.524 | 1 | 0.0028 | 0.0044 | 0.0075 | 0.0109 | 0.0161 | 0.0213 | 33% |
| Cs–Zn | 3.555 | 1 | 0.0028 | 0.0041 | 0.0070 | 0.0102 | 0.0150 | 0.0199 | 39% |
| Cs–Zn | 3.555 | 1 | 0.0028 | 0.0041 | 0.0070 | 0.0102 | 0.0150 | 0.0199 | 39% |
| Cs–Zn | 3.556 | 1 | 0.0028 | 0.0041 | 0.0070 | 0.0102 | 0.0151 | 0.0199 | 38% |
| Cs–Zn | 3.557 | 1 | 0.0028 | 0.0041 | 0.0070 | 0.0101 | 0.0149 | 0.0198 | 38% |
| Cs–Zn | 3.558 | 1 | 0.0028 | 0.0041 | 0.0070 | 0.0101 | 0.0149 | 0.0198 | 39% |
| Cs–Zn | 3.558 | 1 | 0.0028 | 0.0041 | 0.0070 | 0.0101 | 0.0149 | 0.0198 | 38% |
| Cs–Zn | 3.560 | 1 | 0.0028 | 0.0042 | 0.0071 | 0.0102 | 0.0151 | 0.0200 | 39% |
| Cs–Zn | 3.560 | 1 | 0.0028 | 0.0041 | 0.0071 | 0.0102 | 0.0151 | 0.0200 | 38% |
| Cs–Zn | 3.560 | 1 | 0.0028 | 0.0041 | 0.0071 | 0.0102 | 0.0151 | 0.0200 | 38% |
| Cs–Zn | 3.561 | 1 | 0.0028 | 0.0041 | 0.0070 | 0.0101 | 0.0149 | 0.0198 | 38% |
| Cs–Zn | 3.561 | 1 | 0.0028 | 0.0041 | 0.0070 | 0.0102 | 0.0150 | 0.0199 | 38% |
| Cs–Zn | 3.561 | 1 | 0.0028 | 0.0041 | 0.0070 | 0.0102 | 0.0150 | 0.0199 | 39% |
| Cs–Zn | 3.872 | 1 | 0.0031 | 0.0050 | 0.0087 | 0.0127 | 0.0188 | 0.0249 | 32% |
| Cs–Zn | 3.877 | 1 | 0.0031 | 0.0050 | 0.0088 | 0.0128 | 0.0190 | 0.0252 | 32% |
| Cs–Zn | 3.877 | 1 | 0.0031 | 0.0050 | 0.0087 | 0.0126 | 0.0187 | 0.0248 | 32% |
| Cs–Zn | 3.878 | 1 | 0.0031 | 0.0050 | 0.0087 | 0.0127 | 0.0188 | 0.0249 | 32% |
| Cs–Zn | 3.878 | 1 | 0.0031 | 0.0050 | 0.0087 | 0.0128 | 0.0189 | 0.0250 | 31% |
| Cs–Zn | 3.879 | 1 | 0.0031 | 0.0050 | 0.0087 | 0.0127 | 0.0187 | 0.0249 | 31% |
| Cs–Zn | 3.879 | 1 | 0.0031 | 0.0050 | 0.0088 | 0.0128 | 0.0189 | 0.0251 | 31% |
| Cs–Zn | 3.881 | 1 | 0.0031 | 0.0050 | 0.0088 | 0.0128 | 0.0190 | 0.0252 | 31% |
| Cs–Zn | 3.884 | 1 | 0.0031 | 0.0051 | 0.0089 | 0.0129 | 0.0191 | 0.0254 | 31% |
| Cs–Zn | 3.885 | 1 | 0.0031 | 0.0051 | 0.0089 | 0.0129 | 0.0191 | 0.0254 | 31% |
| Cs–Zn | 3.888 | 1 | 0.0031 | 0.0050 | 0.0088 | 0.0129 | 0.0191 | 0.0253 | 31% |
| Cs–Zn | 3.889 | 1 | 0.0031 | 0.0050 | 0.0088 | 0.0129 | 0.0191 | 0.0253 | 32% |

Where a shell is narrow, a measurement sees its thermal σ² and the static variance of its lengths added together. By kind, and split at any gap of over 0.2 Å, these are:

| Pair | Contacts in the primitive cell | Mean length (Å) | Static variance (Å²) | Thermal σ² at 20 K (Å²) | At 300 K | Range of lengths (Å) | Range of σ² at 300 K |
| --- | --- | --- | --- | --- | --- | --- | --- |
| Mg–F | 24 | 2.049 | 0.0002 | 0.0048 | 0.0080 | 2.011 to 2.066 | 0.0066 to 0.0087 |
| Ni–F | 24 | 2.005 | 0.0004 | 0.0032 | 0.0049 | 1.985 to 2.043 | 0.0044 to 0.0061 |
| Zn–F | 24 | 2.062 | 0.0008 | 0.0040 | 0.0075 | 2.030 to 2.098 | 0.0062 to 0.0090 |
| Cs–F | 144 | 3.060 | 0.0046 | 0.0056 | 0.0170 | 2.922 to 3.193 | 0.0116 to 0.0230 |
| Cs–Mg | 31 | 3.758 | 0.0064 | 0.0039 | 0.0118 | 3.554 to 3.872 | 0.0100 to 0.0156 |
| Cs–Ni from 3.55 Å | 22 | 3.633 | 0.0013 | 0.0030 | 0.0118 | 3.552 to 3.657 | 0.0097 to 0.0125 |
| Cs–Ni from 3.86 Å | 3 | 3.863 | 0.0000 | 0.0030 | 0.0122 | 3.862 to 3.863 | 0.0122 to 0.0122 |
| Cs–Zn from 3.52 Å | 16 | 3.549 | 0.0003 | 0.0028 | 0.0103 | 3.516 to 3.561 | 0.0101 to 0.0109 |
| Cs–Zn from 3.87 Å | 12 | 3.881 | 0.0000 | 0.0031 | 0.0128 | 3.872 to 3.889 | 0.0126 to 0.0129 |

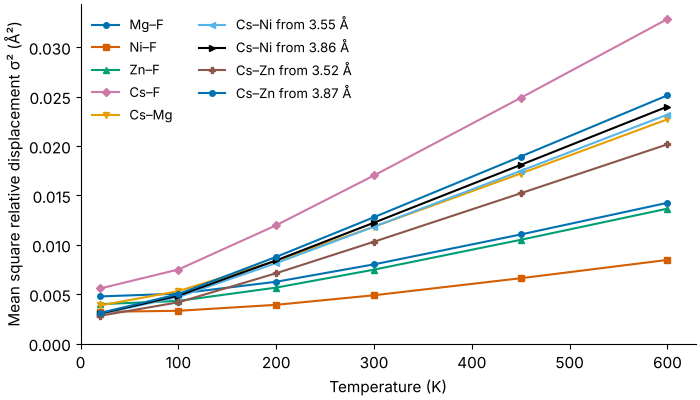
The mean σ² of each kind of near contact in ordering F2-1. A stiff bond has a small value that rises slowly.

#### Pair distribution

Every pair within 13.5 Å adds a Gaussian of variance σ² at its distance. With ρᵢⱼ(r) the pairs of two elements per Å and per atom, each counted from both of its atoms, ρ the atoms per Å³ and w an element's weight, G(r) = Σ wᵢ·wⱼ·ρᵢⱼ(r)/(⟨w⟩²·r) − 4πr·ρ. Here ρ = 1/15.437. For X-rays w is taken as the atomic number, and for neutrons it is the natural element's scattering length in pymatgen's table. At 300 K, in 1/Å²:

| r (Å) | X-rays | neutrons |
| --- | --- | --- |
| 1.20 | −0.98 | −0.98 |
| 1.30 | −1.06 | −1.06 |
| 1.40 | −1.14 | −1.14 |
| 1.50 | −1.22 | −1.22 |
| 1.60 | −1.30 | −1.30 |
| 1.70 | −1.38 | −1.38 |
| 1.80 | −1.42 | −1.35 |
| 1.90 | −0.74 | 0.59 |
| 2.00 | 0.89 | 4.76 |
| 2.10 | 0.02 | 2.31 |
| 2.20 | −1.35 | −0.87 |
| 2.30 | −1.82 | −1.77 |
| 2.40 | −1.93 | −1.84 |
| 2.50 | −1.91 | −1.42 |
| 2.60 | −1.85 | −1.01 |
| 2.70 | −1.31 | −0.47 |
| 2.80 | −0.27 | 0.93 |
| 2.90 | 1.24 | 2.97 |
| 3.00 | 2.78 | 4.29 |
| 3.10 | 2.28 | 2.93 |
| 3.20 | 0.29 | 0.32 |
| 3.30 | −1.30 | −1.35 |
| 3.40 | −1.15 | −1.66 |
| 3.50 | 0.81 | −1.13 |
| 3.60 | 2.03 | −0.79 |
| 3.70 | 1.33 | −1.07 |
| 3.80 | 0.57 | −1.50 |
| 3.90 | 0.13 | −1.58 |
| 4.00 | 0.29 | −0.83 |
| 4.10 | 1.25 | 0.02 |
| 4.20 | 1.63 | −0.20 |
| 4.30 | 1.09 | −0.62 |
| 4.40 | 0.45 | −0.80 |
| 4.50 | −0.16 | −1.10 |
| 4.60 | −1.04 | −1.07 |
| 4.70 | −1.66 | −0.73 |
| 4.80 | −1.04 | −0.09 |
| 4.90 | 0.53 | 1.33 |
| 5.00 | 1.28 | 2.63 |
| 5.10 | 1.24 | 2.83 |
| 5.20 | 1.10 | 2.28 |
| 5.30 | 0.16 | 1.10 |
| 5.40 | −1.21 | −0.30 |
| 5.50 | −2.02 | −1.32 |
| 5.60 | −2.44 | −1.90 |
| 5.70 | −2.65 | −1.82 |
| 5.80 | −2.31 | −1.10 |
| 5.90 | −0.51 | 0.32 |
| 6.00 | 1.91 | 1.68 |
| 6.10 | 2.12 | 1.26 |
| 6.20 | 0.62 | 0.03 |
| 6.30 | −0.60 | −0.17 |
| 6.40 | −1.74 | −0.05 |
| 6.50 | −2.41 | −0.09 |
| 6.60 | −1.74 | 0.46 |
| 6.70 | −0.46 | 1.00 |
| 6.80 | 0.70 | 0.60 |
| 6.90 | 1.92 | −0.18 |
| 7.00 | 2.81 | −0.60 |
| 7.10 | 2.60 | −0.55 |
| 7.20 | 1.64 | −0.29 |
| 7.30 | 1.03 | −0.18 |
| 7.40 | 1.21 | −0.24 |
| 7.50 | 1.45 | −0.16 |
| 7.60 | 0.95 | 0.17 |
| 7.70 | 0.30 | 0.77 |
| 7.80 | 0.44 | 1.68 |
| 7.90 | 1.10 | 2.61 |
| 8.00 | 1.53 | 2.64 |

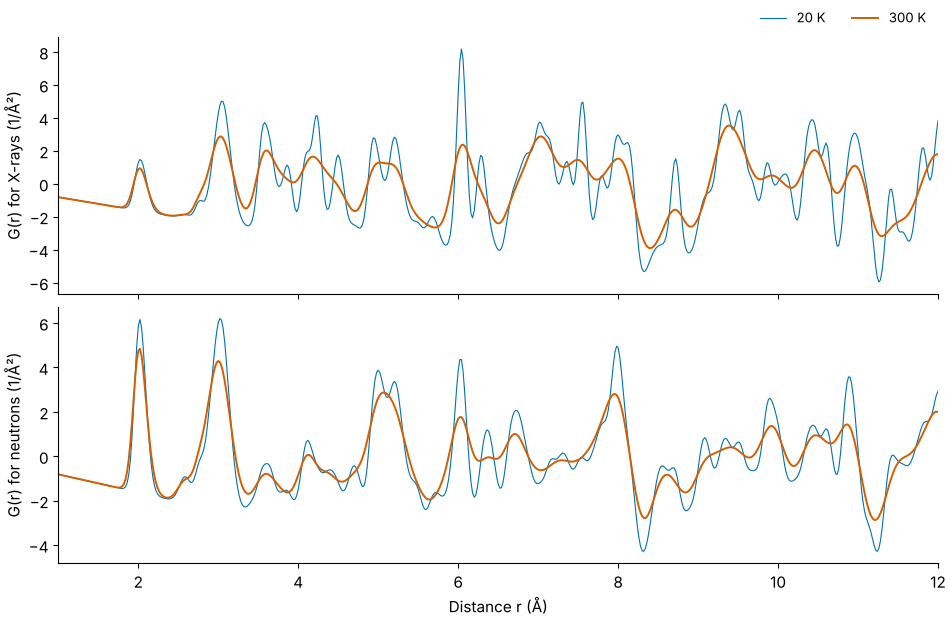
The reduced pair distribution function of ordering F2-1 at 20 and 300 K, weighted for X-rays and for neutrons. The peaks' widths come from harmonic vibration alone, with no instrument's blur.

#### Kinetic energies and isotopes

An atom's kinetic energy K is half of its share of every mode's energy, and its mean force constant is its mass times its mean square angular frequency. K exceeds the classical 3kT/2 by an amount that, when hot, goes as the force constant over the mass, so among one element's sites the stiffest draws the heavy isotopes most. Modes too soft to count elsewhere are given their classical energy here. For a nominal isotope one unit heavier than the element's mean mass m, whether or not it has one, ln β = (K/kT − 3/2)/(m + 1), to first order in the mass. For the first site below at 300 K that is (43.967/25.852 − 1.5)/(19.00 + 1) = 10.04×10⁻³. Between two phases at equilibrium the difference of their 1000 ln β is the vibrational part of the fractionation, per thousand. In the heaviest elements the nucleus's size matters more.

| Element | Atoms | Nearest neighbour (Å) | K at 20 K (meV) | K at 300 K | K at 600 K | Force constant (N/m) | 1000 ln β at 300 K | At 600 K |
| --- | --- | --- | --- | --- | --- | --- | --- | --- |
| F | 1 | 2.011 | 23.582 | 43.967 | 80.228 | 81 | 10.04 | 2.58 |
| F | 1 | 2.032 | 23.255 | 43.850 | 80.167 | 79 | 9.81 | 2.53 |
| F | 1 | 1.994 | 26.517 | 45.348 | 80.962 | 104 | 12.71 | 3.29 |
| F | 1 | 1.995 | 26.515 | 45.347 | 80.961 | 104 | 12.71 | 3.29 |
| F | 1 | 1.987 | 26.006 | 45.136 | 80.850 | 100 | 12.30 | 3.19 |
| F | 1 | 2.000 | 26.964 | 45.509 | 81.044 | 106 | 13.02 | 3.37 |
| F | 1 | 2.011 | 23.579 | 43.966 | 80.227 | 81 | 10.04 | 2.58 |
| F | 1 | 1.991 | 25.960 | 45.102 | 80.831 | 100 | 12.23 | 3.17 |
| F | 1 | 2.031 | 23.362 | 43.914 | 80.202 | 81 | 9.93 | 2.56 |
| F | 1 | 1.985 | 26.011 | 45.148 | 80.857 | 101 | 12.32 | 3.19 |
| F | 1 | 2.030 | 23.469 | 43.965 | 80.230 | 81 | 10.03 | 2.59 |
| F | 1 | 2.011 | 23.574 | 43.962 | 80.225 | 81 | 10.03 | 2.58 |
| F | 1 | 2.043 | 23.463 | 43.904 | 80.194 | 80 | 9.92 | 2.55 |
| F | 1 | 2.033 | 23.347 | 43.906 | 80.198 | 80 | 9.92 | 2.55 |
| F | 1 | 2.000 | 26.951 | 45.502 | 81.040 | 106 | 13.01 | 3.37 |
| F | 1 | 1.999 | 26.961 | 45.509 | 81.044 | 106 | 13.02 | 3.37 |
| F | 1 | 1.991 | 25.977 | 45.116 | 80.839 | 100 | 12.26 | 3.18 |
| F | 1 | 1.993 | 25.998 | 45.112 | 80.836 | 100 | 12.25 | 3.17 |
| F | 1 | 2.042 | 23.460 | 43.904 | 80.194 | 80 | 9.92 | 2.55 |
| F | 1 | 1.987 | 26.017 | 45.138 | 80.851 | 100 | 12.30 | 3.19 |
| F | 1 | 2.032 | 23.474 | 43.967 | 80.230 | 81 | 10.04 | 2.59 |
| F | 1 | 1.993 | 25.974 | 45.102 | 80.831 | 100 | 12.23 | 3.17 |
| F | 1 | 2.034 | 23.248 | 43.844 | 80.164 | 79 | 9.80 | 2.52 |
| F | 1 | 2.042 | 23.483 | 43.915 | 80.200 | 80 | 9.94 | 2.56 |
| F | 1 | 2.034 | 23.337 | 43.896 | 80.192 | 80 | 9.90 | 2.55 |
| F | 1 | 2.033 | 23.413 | 43.931 | 80.211 | 81 | 9.97 | 2.57 |
| F | 1 | 1.993 | 25.996 | 45.114 | 80.837 | 100 | 12.25 | 3.17 |
| F | 1 | 1.994 | 25.990 | 45.108 | 80.834 | 100 | 12.24 | 3.17 |
| F | 1 | 1.994 | 25.953 | 45.088 | 80.823 | 100 | 12.20 | 3.16 |
| F | 1 | 1.994 | 26.527 | 45.354 | 80.965 | 104 | 12.72 | 3.30 |
| F | 1 | 2.035 | 23.343 | 43.896 | 80.192 | 80 | 9.90 | 2.55 |
| F | 1 | 1.993 | 25.981 | 45.109 | 80.834 | 100 | 12.24 | 3.17 |
| F | 1 | 2.035 | 23.210 | 43.820 | 80.151 | 79 | 9.75 | 2.51 |
| F | 1 | 1.994 | 25.948 | 45.088 | 80.823 | 100 | 12.20 | 3.16 |
| F | 1 | 2.033 | 23.298 | 43.876 | 80.181 | 80 | 9.86 | 2.54 |
| F | 1 | 2.035 | 23.357 | 43.902 | 80.195 | 80 | 9.91 | 2.55 |
| Mg | 1 | 2.011 | 30.366 | 47.053 | 81.862 | 168 | 12.65 | 3.29 |
| Mg | 1 | 2.047 | 27.650 | 45.524 | 81.035 | 136 | 10.31 | 2.66 |
| Mg | 1 | 2.049 | 27.647 | 45.523 | 81.034 | 135 | 10.31 | 2.66 |
| Mg | 1 | 2.050 | 27.648 | 45.523 | 81.034 | 135 | 10.31 | 2.66 |
| Ni | 1 | 1.985 | 23.035 | 44.355 | 80.455 | 273 | 3.61 | 0.94 |
| Ni | 1 | 2.039 | 20.705 | 43.032 | 79.741 | 205 | 2.76 | 0.71 |
| Ni | 1 | 1.991 | 23.046 | 44.380 | 80.468 | 275 | 3.63 | 0.94 |
| Ni | 1 | 1.991 | 23.033 | 44.373 | 80.465 | 274 | 3.63 | 0.94 |
| Zn | 1 | 2.030 | 17.276 | 41.775 | 79.086 | 160 | 1.75 | 0.45 |
| Zn | 1 | 2.032 | 17.289 | 41.779 | 79.088 | 160 | 1.75 | 0.45 |
| Zn | 1 | 2.034 | 17.273 | 41.772 | 79.085 | 160 | 1.74 | 0.45 |
| Zn | 1 | 2.033 | 17.254 | 41.766 | 79.081 | 159 | 1.74 | 0.44 |
| Cs | 1 | 3.037 | 7.287 | 39.272 | 77.804 | 52 | 0.14 | 0.04 |
| Cs | 1 | 2.923 | 8.360 | 39.438 | 77.888 | 70 | 0.19 | 0.05 |
| Cs | 1 | 3.040 | 7.332 | 39.277 | 77.807 | 53 | 0.14 | 0.04 |
| Cs | 1 | 2.925 | 8.368 | 39.440 | 77.889 | 70 | 0.19 | 0.05 |
| Cs | 1 | 3.038 | 7.286 | 39.272 | 77.804 | 52 | 0.14 | 0.04 |
| Cs | 1 | 2.922 | 8.359 | 39.438 | 77.888 | 70 | 0.19 | 0.05 |
| Cs | 1 | 3.039 | 7.335 | 39.278 | 77.807 | 53 | 0.14 | 0.04 |
| Cs | 1 | 2.945 | 8.293 | 39.426 | 77.882 | 69 | 0.19 | 0.05 |
| Cs | 1 | 3.037 | 7.287 | 39.272 | 77.804 | 52 | 0.14 | 0.04 |
| Cs | 1 | 2.925 | 8.356 | 39.438 | 77.888 | 70 | 0.19 | 0.05 |
| Cs | 1 | 3.039 | 7.342 | 39.279 | 77.808 | 53 | 0.14 | 0.04 |
| Cs | 1 | 2.932 | 8.293 | 39.426 | 77.882 | 69 | 0.19 | 0.05 |

### Ordering F2-55

The phonons are the learned potential's, from a supercell of 360 atoms and a mesh of 6×6×6 wave vectors. Distances are those of its static structure, with no thermal expansion.

#### Near contacts

Each row is a set of contacts that symmetry makes equal, in the first shell of its two elements. Two elements are listed if their shortest distance is within 1.25 times the larger of their nearest-neighbour distances. A shell ends at the widest gap in their distances that begins within 1.35 times the shortest. σ² is in Å². The last column is the share of the two atoms' separate motion at 300 K that their moving together removes.

| Pair | Length (Å) | In the primitive cell | σ² at 20 K | σ² at 100 K | σ² at 200 K | σ² at 300 K | σ² at 450 K | σ² at 600 K | Correlation |
| --- | --- | --- | --- | --- | --- | --- | --- | --- | --- |
| Mg–F | 2.001 | 1 | 0.0043 | 0.0044 | 0.0052 | 0.0065 | 0.0088 | 0.0113 | 57% |
| Mg–F | 2.002 | 1 | 0.0043 | 0.0045 | 0.0053 | 0.0066 | 0.0090 | 0.0115 | 57% |
| Mg–F | 2.003 | 1 | 0.0043 | 0.0044 | 0.0053 | 0.0066 | 0.0089 | 0.0113 | 56% |
| Mg–F | 2.003 | 1 | 0.0043 | 0.0045 | 0.0053 | 0.0066 | 0.0090 | 0.0115 | 56% |
| Mg–F | 2.004 | 1 | 0.0043 | 0.0045 | 0.0053 | 0.0066 | 0.0089 | 0.0115 | 56% |
| Mg–F | 2.004 | 1 | 0.0043 | 0.0045 | 0.0053 | 0.0066 | 0.0089 | 0.0114 | 56% |
| Mg–F | 2.005 | 1 | 0.0044 | 0.0045 | 0.0054 | 0.0067 | 0.0091 | 0.0116 | 57% |
| Mg–F | 2.005 | 1 | 0.0044 | 0.0045 | 0.0054 | 0.0067 | 0.0091 | 0.0117 | 56% |
| Mg–F | 2.006 | 1 | 0.0044 | 0.0045 | 0.0054 | 0.0068 | 0.0092 | 0.0117 | 56% |
| Mg–F | 2.006 | 1 | 0.0044 | 0.0045 | 0.0054 | 0.0067 | 0.0091 | 0.0117 | 56% |
| Mg–F | 2.006 | 1 | 0.0044 | 0.0045 | 0.0054 | 0.0068 | 0.0092 | 0.0117 | 56% |
| Mg–F | 2.006 | 1 | 0.0044 | 0.0045 | 0.0054 | 0.0067 | 0.0091 | 0.0117 | 56% |
| Mg–F | 2.036 | 1 | 0.0047 | 0.0049 | 0.0060 | 0.0076 | 0.0104 | 0.0134 | 55% |
| Mg–F | 2.036 | 1 | 0.0047 | 0.0049 | 0.0060 | 0.0076 | 0.0104 | 0.0134 | 55% |
| Mg–F | 2.036 | 1 | 0.0047 | 0.0049 | 0.0060 | 0.0076 | 0.0104 | 0.0134 | 55% |
| Mg–F | 2.038 | 1 | 0.0047 | 0.0049 | 0.0060 | 0.0077 | 0.0106 | 0.0136 | 55% |
| Mg–F | 2.039 | 1 | 0.0048 | 0.0050 | 0.0061 | 0.0077 | 0.0106 | 0.0137 | 55% |
| Mg–F | 2.039 | 1 | 0.0047 | 0.0049 | 0.0061 | 0.0077 | 0.0106 | 0.0137 | 55% |
| Mg–F | 2.040 | 1 | 0.0048 | 0.0050 | 0.0061 | 0.0078 | 0.0107 | 0.0137 | 55% |
| Mg–F | 2.040 | 1 | 0.0048 | 0.0050 | 0.0061 | 0.0078 | 0.0107 | 0.0138 | 55% |
| Mg–F | 2.040 | 1 | 0.0048 | 0.0050 | 0.0061 | 0.0078 | 0.0107 | 0.0138 | 55% |
| Mg–F | 2.041 | 1 | 0.0048 | 0.0050 | 0.0061 | 0.0078 | 0.0107 | 0.0138 | 55% |
| Mg–F | 2.042 | 1 | 0.0048 | 0.0050 | 0.0061 | 0.0078 | 0.0108 | 0.0139 | 54% |
| Mg–F | 2.043 | 1 | 0.0048 | 0.0050 | 0.0062 | 0.0079 | 0.0108 | 0.0139 | 54% |
| Ni–F | 1.985 | 1 | 0.0030 | 0.0031 | 0.0035 | 0.0043 | 0.0057 | 0.0073 | 72% |
| Ni–F | 1.986 | 1 | 0.0030 | 0.0031 | 0.0035 | 0.0043 | 0.0058 | 0.0073 | 72% |
| Ni–F | 1.987 | 1 | 0.0030 | 0.0031 | 0.0036 | 0.0044 | 0.0058 | 0.0074 | 71% |
| Ni–F | 1.991 | 1 | 0.0031 | 0.0031 | 0.0036 | 0.0045 | 0.0060 | 0.0077 | 71% |
| Ni–F | 1.992 | 1 | 0.0030 | 0.0031 | 0.0036 | 0.0044 | 0.0059 | 0.0075 | 71% |
| Ni–F | 1.992 | 1 | 0.0030 | 0.0031 | 0.0036 | 0.0044 | 0.0059 | 0.0075 | 71% |
| Ni–F | 1.992 | 1 | 0.0031 | 0.0031 | 0.0036 | 0.0045 | 0.0060 | 0.0077 | 71% |
| Ni–F | 1.992 | 1 | 0.0031 | 0.0031 | 0.0036 | 0.0044 | 0.0059 | 0.0076 | 71% |
| Ni–F | 1.992 | 1 | 0.0030 | 0.0031 | 0.0036 | 0.0044 | 0.0059 | 0.0075 | 72% |
| Ni–F | 1.992 | 1 | 0.0030 | 0.0031 | 0.0036 | 0.0044 | 0.0059 | 0.0075 | 71% |
| Ni–F | 1.992 | 1 | 0.0030 | 0.0031 | 0.0036 | 0.0044 | 0.0059 | 0.0075 | 71% |
| Ni–F | 1.994 | 1 | 0.0031 | 0.0032 | 0.0037 | 0.0045 | 0.0061 | 0.0078 | 71% |
| Ni–F | 1.994 | 1 | 0.0031 | 0.0031 | 0.0036 | 0.0045 | 0.0060 | 0.0076 | 71% |
| Ni–F | 1.995 | 1 | 0.0031 | 0.0032 | 0.0037 | 0.0045 | 0.0060 | 0.0077 | 71% |
| Ni–F | 1.995 | 1 | 0.0031 | 0.0032 | 0.0037 | 0.0045 | 0.0060 | 0.0077 | 71% |
| Ni–F | 1.998 | 1 | 0.0031 | 0.0032 | 0.0037 | 0.0046 | 0.0061 | 0.0078 | 70% |
| Ni–F | 1.998 | 1 | 0.0031 | 0.0032 | 0.0037 | 0.0046 | 0.0061 | 0.0078 | 70% |
| Ni–F | 2.000 | 1 | 0.0031 | 0.0032 | 0.0037 | 0.0046 | 0.0062 | 0.0079 | 70% |
| Ni–F | 2.036 | 1 | 0.0036 | 0.0038 | 0.0047 | 0.0060 | 0.0083 | 0.0107 | 59% |
| Ni–F | 2.036 | 1 | 0.0036 | 0.0038 | 0.0046 | 0.0059 | 0.0081 | 0.0105 | 63% |
| Ni–F | 2.037 | 1 | 0.0037 | 0.0038 | 0.0048 | 0.0061 | 0.0085 | 0.0109 | 59% |
| Ni–F | 2.037 | 1 | 0.0037 | 0.0038 | 0.0048 | 0.0061 | 0.0085 | 0.0110 | 58% |
| Ni–F | 2.038 | 1 | 0.0037 | 0.0038 | 0.0047 | 0.0060 | 0.0082 | 0.0106 | 62% |
| Ni–F | 2.038 | 1 | 0.0037 | 0.0038 | 0.0047 | 0.0060 | 0.0082 | 0.0106 | 63% |
| Zn–F | 2.029 | 1 | 0.0037 | 0.0039 | 0.0050 | 0.0065 | 0.0091 | 0.0118 | 58% |
| Zn–F | 2.030 | 1 | 0.0037 | 0.0040 | 0.0051 | 0.0066 | 0.0092 | 0.0119 | 58% |
| Zn–F | 2.031 | 1 | 0.0037 | 0.0040 | 0.0051 | 0.0066 | 0.0092 | 0.0119 | 58% |
| Zn–F | 2.073 | 1 | 0.0039 | 0.0043 | 0.0057 | 0.0076 | 0.0107 | 0.0139 | 47% |
| Zn–F | 2.076 | 1 | 0.0039 | 0.0044 | 0.0058 | 0.0078 | 0.0109 | 0.0142 | 46% |
| Zn–F | 2.079 | 1 | 0.0040 | 0.0045 | 0.0061 | 0.0081 | 0.0115 | 0.0149 | 44% |
| Zn–F | 2.082 | 1 | 0.0041 | 0.0046 | 0.0062 | 0.0083 | 0.0117 | 0.0153 | 43% |
| Zn–F | 2.082 | 1 | 0.0042 | 0.0046 | 0.0061 | 0.0082 | 0.0115 | 0.0150 | 54% |
| Zn–F | 2.082 | 1 | 0.0040 | 0.0045 | 0.0060 | 0.0080 | 0.0113 | 0.0147 | 45% |
| Zn–F | 2.083 | 1 | 0.0040 | 0.0045 | 0.0061 | 0.0081 | 0.0114 | 0.0148 | 45% |
| Zn–F | 2.088 | 1 | 0.0043 | 0.0047 | 0.0063 | 0.0084 | 0.0119 | 0.0156 | 52% |
| Zn–F | 2.088 | 1 | 0.0043 | 0.0047 | 0.0063 | 0.0085 | 0.0120 | 0.0156 | 52% |
| Zn–F | 2.089 | 1 | 0.0041 | 0.0046 | 0.0063 | 0.0084 | 0.0119 | 0.0155 | 43% |
| Zn–F | 2.089 | 1 | 0.0042 | 0.0047 | 0.0065 | 0.0087 | 0.0124 | 0.0162 | 41% |
| Zn–F | 2.090 | 1 | 0.0041 | 0.0046 | 0.0063 | 0.0084 | 0.0120 | 0.0156 | 43% |
| Zn–F | 2.090 | 1 | 0.0041 | 0.0046 | 0.0063 | 0.0084 | 0.0119 | 0.0155 | 43% |
| Zn–F | 2.091 | 1 | 0.0041 | 0.0046 | 0.0063 | 0.0085 | 0.0120 | 0.0157 | 43% |
| Zn–F | 2.092 | 1 | 0.0041 | 0.0047 | 0.0064 | 0.0086 | 0.0121 | 0.0158 | 43% |
| Zn–F | 2.092 | 1 | 0.0042 | 0.0048 | 0.0066 | 0.0088 | 0.0125 | 0.0164 | 41% |
| Zn–F | 2.093 | 1 | 0.0042 | 0.0047 | 0.0064 | 0.0086 | 0.0122 | 0.0159 | 42% |
| Zn–F | 2.094 | 1 | 0.0042 | 0.0047 | 0.0064 | 0.0086 | 0.0122 | 0.0160 | 42% |
| Zn–F | 2.095 | 1 | 0.0042 | 0.0048 | 0.0067 | 0.0090 | 0.0128 | 0.0167 | 40% |
| Zn–F | 2.095 | 1 | 0.0042 | 0.0047 | 0.0065 | 0.0087 | 0.0123 | 0.0161 | 42% |
| Zn–F | 2.097 | 1 | 0.0043 | 0.0049 | 0.0067 | 0.0091 | 0.0129 | 0.0169 | 39% |
| Cs–F | 2.933 | 1 | 0.0042 | 0.0055 | 0.0085 | 0.0118 | 0.0171 | 0.0225 | 33% |
| Cs–F | 2.933 | 1 | 0.0041 | 0.0055 | 0.0085 | 0.0118 | 0.0171 | 0.0225 | 33% |
| Cs–F | 2.933 | 1 | 0.0042 | 0.0055 | 0.0085 | 0.0119 | 0.0172 | 0.0226 | 34% |
| Cs–F | 2.934 | 1 | 0.0042 | 0.0055 | 0.0085 | 0.0118 | 0.0171 | 0.0225 | 34% |
| Cs–F | 2.936 | 1 | 0.0042 | 0.0056 | 0.0085 | 0.0119 | 0.0173 | 0.0227 | 34% |
| Cs–F | 2.937 | 1 | 0.0042 | 0.0056 | 0.0086 | 0.0119 | 0.0173 | 0.0227 | 34% |
| Cs–F | 2.938 | 1 | 0.0042 | 0.0056 | 0.0086 | 0.0119 | 0.0173 | 0.0227 | 34% |
| Cs–F | 2.940 | 1 | 0.0042 | 0.0056 | 0.0086 | 0.0120 | 0.0174 | 0.0229 | 33% |
| Cs–F | 2.941 | 1 | 0.0042 | 0.0056 | 0.0086 | 0.0120 | 0.0173 | 0.0228 | 33% |
| Cs–F | 2.942 | 1 | 0.0042 | 0.0057 | 0.0087 | 0.0122 | 0.0176 | 0.0232 | 34% |
| Cs–F | 2.943 | 1 | 0.0042 | 0.0057 | 0.0087 | 0.0122 | 0.0176 | 0.0232 | 32% |
| Cs–F | 2.943 | 1 | 0.0042 | 0.0056 | 0.0087 | 0.0122 | 0.0176 | 0.0232 | 32% |
| Cs–F | 2.944 | 1 | 0.0042 | 0.0056 | 0.0086 | 0.0121 | 0.0175 | 0.0230 | 32% |
| Cs–F | 2.944 | 1 | 0.0042 | 0.0057 | 0.0087 | 0.0122 | 0.0177 | 0.0232 | 32% |
| Cs–F | 2.954 | 1 | 0.0043 | 0.0057 | 0.0089 | 0.0124 | 0.0180 | 0.0236 | 32% |
| Cs–F | 2.956 | 1 | 0.0042 | 0.0057 | 0.0088 | 0.0124 | 0.0179 | 0.0236 | 31% |
| Cs–F | 2.962 | 1 | 0.0043 | 0.0058 | 0.0090 | 0.0125 | 0.0182 | 0.0239 | 32% |
| Cs–F | 2.964 | 1 | 0.0043 | 0.0058 | 0.0091 | 0.0127 | 0.0184 | 0.0243 | 31% |
| Cs–F | 3.018 | 1 | 0.0054 | 0.0069 | 0.0107 | 0.0150 | 0.0219 | 0.0289 | 30% |
| Cs–F | 3.018 | 1 | 0.0054 | 0.0069 | 0.0106 | 0.0150 | 0.0219 | 0.0288 | 30% |
| Cs–F | 3.019 | 1 | 0.0054 | 0.0069 | 0.0107 | 0.0151 | 0.0220 | 0.0290 | 30% |
| Cs–F | 3.020 | 1 | 0.0054 | 0.0069 | 0.0106 | 0.0150 | 0.0218 | 0.0288 | 29% |
| Cs–F | 3.020 | 1 | 0.0054 | 0.0069 | 0.0107 | 0.0150 | 0.0219 | 0.0289 | 29% |
| Cs–F | 3.020 | 1 | 0.0055 | 0.0069 | 0.0107 | 0.0151 | 0.0220 | 0.0290 | 30% |
| Cs–F | 3.022 | 1 | 0.0055 | 0.0070 | 0.0108 | 0.0153 | 0.0222 | 0.0293 | 29% |
| Cs–F | 3.024 | 1 | 0.0055 | 0.0070 | 0.0108 | 0.0153 | 0.0223 | 0.0294 | 29% |
| Cs–F | 3.025 | 1 | 0.0055 | 0.0070 | 0.0109 | 0.0153 | 0.0223 | 0.0295 | 28% |
| Cs–F | 3.025 | 1 | 0.0055 | 0.0069 | 0.0108 | 0.0152 | 0.0222 | 0.0292 | 30% |
| Cs–F | 3.026 | 1 | 0.0055 | 0.0070 | 0.0108 | 0.0153 | 0.0223 | 0.0294 | 29% |
| Cs–F | 3.027 | 1 | 0.0055 | 0.0070 | 0.0108 | 0.0153 | 0.0223 | 0.0294 | 29% |
| Cs–F | 3.036 | 1 | 0.0055 | 0.0070 | 0.0109 | 0.0153 | 0.0223 | 0.0295 | 28% |
| Cs–F | 3.038 | 1 | 0.0055 | 0.0070 | 0.0109 | 0.0153 | 0.0223 | 0.0295 | 28% |
| Cs–F | 3.038 | 1 | 0.0058 | 0.0077 | 0.0124 | 0.0176 | 0.0257 | 0.0340 | 30% |
| Cs–F | 3.040 | 1 | 0.0055 | 0.0070 | 0.0109 | 0.0153 | 0.0223 | 0.0295 | 28% |
| Cs–F | 3.040 | 1 | 0.0055 | 0.0070 | 0.0109 | 0.0154 | 0.0225 | 0.0297 | 27% |
| Cs–F | 3.040 | 1 | 0.0055 | 0.0070 | 0.0109 | 0.0154 | 0.0225 | 0.0297 | 28% |
| Cs–F | 3.041 | 1 | 0.0055 | 0.0070 | 0.0109 | 0.0155 | 0.0225 | 0.0297 | 28% |
| Cs–F | 3.041 | 1 | 0.0055 | 0.0070 | 0.0109 | 0.0154 | 0.0224 | 0.0296 | 28% |
| Cs–F | 3.041 | 1 | 0.0055 | 0.0070 | 0.0109 | 0.0153 | 0.0223 | 0.0295 | 28% |
| Cs–F | 3.041 | 1 | 0.0055 | 0.0070 | 0.0109 | 0.0154 | 0.0224 | 0.0295 | 28% |
| Cs–F | 3.042 | 1 | 0.0057 | 0.0077 | 0.0123 | 0.0175 | 0.0255 | 0.0337 | 30% |
| Cs–F | 3.042 | 1 | 0.0057 | 0.0076 | 0.0122 | 0.0173 | 0.0254 | 0.0335 | 30% |
| Cs–F | 3.042 | 1 | 0.0058 | 0.0078 | 0.0125 | 0.0178 | 0.0261 | 0.0345 | 30% |
| Cs–F | 3.042 | 1 | 0.0058 | 0.0078 | 0.0125 | 0.0178 | 0.0260 | 0.0344 | 30% |
| Cs–F | 3.042 | 1 | 0.0055 | 0.0070 | 0.0109 | 0.0154 | 0.0224 | 0.0296 | 28% |
| Cs–F | 3.042 | 1 | 0.0058 | 0.0078 | 0.0125 | 0.0178 | 0.0261 | 0.0344 | 29% |
| Cs–F | 3.042 | 1 | 0.0058 | 0.0078 | 0.0125 | 0.0178 | 0.0261 | 0.0345 | 29% |
| Cs–F | 3.042 | 1 | 0.0055 | 0.0070 | 0.0109 | 0.0154 | 0.0224 | 0.0295 | 28% |
| Cs–F | 3.042 | 1 | 0.0055 | 0.0070 | 0.0109 | 0.0154 | 0.0224 | 0.0296 | 28% |
| Cs–F | 3.042 | 1 | 0.0057 | 0.0076 | 0.0122 | 0.0173 | 0.0253 | 0.0334 | 30% |
| Cs–F | 3.043 | 1 | 0.0055 | 0.0070 | 0.0109 | 0.0153 | 0.0223 | 0.0295 | 28% |
| Cs–F | 3.043 | 1 | 0.0055 | 0.0070 | 0.0109 | 0.0154 | 0.0225 | 0.0296 | 28% |
| Cs–F | 3.044 | 1 | 0.0055 | 0.0070 | 0.0110 | 0.0155 | 0.0226 | 0.0299 | 27% |
| Cs–F | 3.044 | 1 | 0.0055 | 0.0070 | 0.0110 | 0.0155 | 0.0225 | 0.0297 | 28% |
| Cs–F | 3.044 | 1 | 0.0058 | 0.0077 | 0.0123 | 0.0175 | 0.0256 | 0.0338 | 29% |
| Cs–F | 3.044 | 1 | 0.0057 | 0.0076 | 0.0121 | 0.0172 | 0.0251 | 0.0331 | 31% |
| Cs–F | 3.044 | 1 | 0.0055 | 0.0070 | 0.0110 | 0.0155 | 0.0226 | 0.0298 | 27% |
| Cs–F | 3.044 | 1 | 0.0057 | 0.0077 | 0.0123 | 0.0175 | 0.0255 | 0.0337 | 29% |
| Cs–F | 3.044 | 1 | 0.0057 | 0.0077 | 0.0122 | 0.0174 | 0.0254 | 0.0336 | 30% |
| Cs–F | 3.045 | 1 | 0.0057 | 0.0076 | 0.0122 | 0.0174 | 0.0254 | 0.0336 | 30% |
| Cs–F | 3.045 | 1 | 0.0055 | 0.0070 | 0.0109 | 0.0155 | 0.0225 | 0.0297 | 27% |
| Cs–F | 3.045 | 1 | 0.0055 | 0.0071 | 0.0110 | 0.0156 | 0.0227 | 0.0299 | 28% |
| Cs–F | 3.046 | 1 | 0.0058 | 0.0077 | 0.0123 | 0.0175 | 0.0256 | 0.0338 | 30% |
| Cs–F | 3.046 | 1 | 0.0058 | 0.0077 | 0.0123 | 0.0175 | 0.0255 | 0.0337 | 30% |
| Cs–F | 3.046 | 1 | 0.0059 | 0.0078 | 0.0126 | 0.0179 | 0.0262 | 0.0346 | 30% |
| Cs–F | 3.046 | 1 | 0.0057 | 0.0076 | 0.0122 | 0.0173 | 0.0253 | 0.0335 | 30% |
| Cs–F | 3.046 | 1 | 0.0055 | 0.0070 | 0.0110 | 0.0155 | 0.0227 | 0.0299 | 28% |
| Cs–F | 3.046 | 1 | 0.0055 | 0.0070 | 0.0110 | 0.0155 | 0.0226 | 0.0298 | 28% |
| Cs–F | 3.047 | 1 | 0.0055 | 0.0071 | 0.0111 | 0.0157 | 0.0228 | 0.0301 | 26% |
| Cs–F | 3.047 | 1 | 0.0055 | 0.0071 | 0.0110 | 0.0156 | 0.0227 | 0.0299 | 27% |
| Cs–F | 3.047 | 1 | 0.0055 | 0.0071 | 0.0110 | 0.0156 | 0.0228 | 0.0300 | 28% |
| Cs–F | 3.047 | 1 | 0.0058 | 0.0077 | 0.0124 | 0.0176 | 0.0257 | 0.0340 | 29% |
| Cs–F | 3.047 | 1 | 0.0058 | 0.0077 | 0.0123 | 0.0175 | 0.0257 | 0.0339 | 30% |
| Cs–F | 3.048 | 1 | 0.0058 | 0.0077 | 0.0124 | 0.0177 | 0.0259 | 0.0342 | 29% |
| Cs–F | 3.048 | 1 | 0.0057 | 0.0076 | 0.0122 | 0.0174 | 0.0254 | 0.0336 | 30% |
| Cs–F | 3.048 | 1 | 0.0058 | 0.0077 | 0.0124 | 0.0176 | 0.0258 | 0.0341 | 29% |
| Cs–F | 3.048 | 1 | 0.0058 | 0.0077 | 0.0124 | 0.0176 | 0.0258 | 0.0341 | 29% |
| Cs–F | 3.048 | 1 | 0.0058 | 0.0077 | 0.0123 | 0.0175 | 0.0256 | 0.0339 | 29% |
| Cs–F | 3.049 | 1 | 0.0058 | 0.0077 | 0.0124 | 0.0176 | 0.0258 | 0.0340 | 29% |
| Cs–F | 3.049 | 1 | 0.0058 | 0.0077 | 0.0124 | 0.0177 | 0.0258 | 0.0341 | 29% |
| Cs–F | 3.049 | 1 | 0.0057 | 0.0076 | 0.0122 | 0.0174 | 0.0254 | 0.0336 | 29% |
| Cs–F | 3.049 | 1 | 0.0057 | 0.0076 | 0.0122 | 0.0173 | 0.0253 | 0.0335 | 30% |
| Cs–F | 3.050 | 1 | 0.0058 | 0.0077 | 0.0124 | 0.0176 | 0.0258 | 0.0341 | 29% |
| Cs–F | 3.050 | 1 | 0.0058 | 0.0078 | 0.0125 | 0.0177 | 0.0259 | 0.0343 | 29% |
| Cs–F | 3.050 | 1 | 0.0058 | 0.0077 | 0.0124 | 0.0176 | 0.0258 | 0.0340 | 30% |
| Cs–F | 3.051 | 1 | 0.0058 | 0.0078 | 0.0125 | 0.0177 | 0.0259 | 0.0343 | 28% |
| Cs–F | 3.051 | 1 | 0.0057 | 0.0077 | 0.0123 | 0.0174 | 0.0255 | 0.0336 | 30% |
| Cs–F | 3.053 | 1 | 0.0058 | 0.0078 | 0.0125 | 0.0178 | 0.0260 | 0.0344 | 29% |
| Cs–F | 3.053 | 1 | 0.0058 | 0.0078 | 0.0125 | 0.0177 | 0.0260 | 0.0343 | 29% |
| Cs–F | 3.055 | 1 | 0.0058 | 0.0078 | 0.0125 | 0.0178 | 0.0261 | 0.0345 | 28% |
| Cs–F | 3.071 | 1 | 0.0061 | 0.0080 | 0.0128 | 0.0183 | 0.0267 | 0.0353 | 25% |
| Cs–F | 3.073 | 1 | 0.0061 | 0.0080 | 0.0129 | 0.0183 | 0.0269 | 0.0355 | 25% |
| Cs–F | 3.077 | 1 | 0.0061 | 0.0081 | 0.0130 | 0.0185 | 0.0271 | 0.0358 | 25% |
| Cs–F | 3.083 | 1 | 0.0060 | 0.0079 | 0.0126 | 0.0179 | 0.0262 | 0.0346 | 24% |
| Cs–F | 3.084 | 1 | 0.0060 | 0.0079 | 0.0126 | 0.0179 | 0.0262 | 0.0346 | 25% |
| Cs–F | 3.084 | 1 | 0.0060 | 0.0079 | 0.0126 | 0.0179 | 0.0263 | 0.0347 | 25% |
| Cs–F | 3.085 | 1 | 0.0060 | 0.0079 | 0.0126 | 0.0179 | 0.0263 | 0.0347 | 24% |
| Cs–F | 3.086 | 1 | 0.0060 | 0.0079 | 0.0127 | 0.0180 | 0.0264 | 0.0349 | 24% |
| Cs–F | 3.087 | 1 | 0.0060 | 0.0079 | 0.0127 | 0.0181 | 0.0265 | 0.0350 | 24% |
| Cs–F | 3.088 | 1 | 0.0060 | 0.0079 | 0.0127 | 0.0181 | 0.0265 | 0.0350 | 24% |
| Cs–F | 3.089 | 1 | 0.0060 | 0.0079 | 0.0127 | 0.0181 | 0.0265 | 0.0350 | 24% |
| Cs–F | 3.090 | 1 | 0.0062 | 0.0082 | 0.0132 | 0.0188 | 0.0276 | 0.0365 | 24% |
| Cs–F | 3.092 | 1 | 0.0062 | 0.0082 | 0.0133 | 0.0190 | 0.0278 | 0.0367 | 23% |
| Cs–F | 3.093 | 1 | 0.0061 | 0.0080 | 0.0128 | 0.0183 | 0.0268 | 0.0354 | 24% |
| Cs–F | 3.094 | 1 | 0.0061 | 0.0080 | 0.0128 | 0.0183 | 0.0268 | 0.0354 | 24% |
| Cs–F | 3.095 | 1 | 0.0061 | 0.0080 | 0.0128 | 0.0183 | 0.0267 | 0.0353 | 23% |
| Cs–F | 3.095 | 1 | 0.0054 | 0.0079 | 0.0129 | 0.0184 | 0.0270 | 0.0357 | 21% |
| Cs–F | 3.096 | 1 | 0.0061 | 0.0080 | 0.0128 | 0.0183 | 0.0268 | 0.0354 | 23% |
| Cs–F | 3.097 | 1 | 0.0055 | 0.0079 | 0.0129 | 0.0185 | 0.0271 | 0.0358 | 21% |
| Cs–F | 3.098 | 1 | 0.0055 | 0.0079 | 0.0129 | 0.0184 | 0.0270 | 0.0357 | 22% |
| Cs–F | 3.102 | 1 | 0.0063 | 0.0084 | 0.0135 | 0.0193 | 0.0283 | 0.0374 | 23% |
| Cs–F | 3.114 | 1 | 0.0052 | 0.0077 | 0.0126 | 0.0179 | 0.0262 | 0.0346 | 20% |
| Cs–F | 3.117 | 1 | 0.0052 | 0.0077 | 0.0126 | 0.0180 | 0.0263 | 0.0348 | 20% |
| Cs–F | 3.119 | 1 | 0.0052 | 0.0077 | 0.0126 | 0.0180 | 0.0264 | 0.0349 | 20% |
| Cs–F | 3.133 | 1 | 0.0054 | 0.0080 | 0.0130 | 0.0186 | 0.0273 | 0.0361 | 19% |
| Cs–F | 3.134 | 1 | 0.0054 | 0.0080 | 0.0131 | 0.0187 | 0.0274 | 0.0362 | 19% |
| Cs–F | 3.135 | 1 | 0.0054 | 0.0080 | 0.0131 | 0.0187 | 0.0274 | 0.0362 | 19% |
| Cs–F | 3.135 | 1 | 0.0054 | 0.0080 | 0.0131 | 0.0188 | 0.0275 | 0.0364 | 19% |
| Cs–F | 3.137 | 1 | 0.0054 | 0.0080 | 0.0132 | 0.0188 | 0.0276 | 0.0365 | 19% |
| Cs–F | 3.137 | 1 | 0.0054 | 0.0080 | 0.0131 | 0.0187 | 0.0275 | 0.0363 | 19% |
| Cs–F | 3.142 | 1 | 0.0054 | 0.0080 | 0.0132 | 0.0189 | 0.0276 | 0.0365 | 18% |
| Cs–F | 3.143 | 1 | 0.0054 | 0.0081 | 0.0132 | 0.0189 | 0.0277 | 0.0367 | 18% |
| Cs–F | 3.144 | 1 | 0.0054 | 0.0081 | 0.0133 | 0.0190 | 0.0279 | 0.0368 | 18% |
| Cs–F | 3.146 | 1 | 0.0054 | 0.0081 | 0.0134 | 0.0191 | 0.0280 | 0.0370 | 18% |
| Cs–F | 3.146 | 1 | 0.0054 | 0.0081 | 0.0133 | 0.0190 | 0.0279 | 0.0369 | 18% |
| Cs–F | 3.147 | 1 | 0.0055 | 0.0081 | 0.0133 | 0.0190 | 0.0279 | 0.0368 | 18% |
| Cs–F | 3.160 | 1 | 0.0067 | 0.0096 | 0.0160 | 0.0231 | 0.0340 | 0.0450 | 18% |
| Cs–F | 3.162 | 1 | 0.0067 | 0.0096 | 0.0161 | 0.0231 | 0.0340 | 0.0450 | 18% |
| Cs–F | 3.165 | 1 | 0.0067 | 0.0097 | 0.0162 | 0.0234 | 0.0344 | 0.0455 | 18% |
| Cs–F | 3.169 | 1 | 0.0066 | 0.0095 | 0.0159 | 0.0228 | 0.0335 | 0.0444 | 18% |
| Cs–F | 3.172 | 1 | 0.0066 | 0.0096 | 0.0159 | 0.0229 | 0.0338 | 0.0447 | 18% |
| Cs–F | 3.173 | 1 | 0.0066 | 0.0096 | 0.0160 | 0.0230 | 0.0338 | 0.0448 | 18% |
| Cs–F | 3.177 | 1 | 0.0065 | 0.0094 | 0.0157 | 0.0226 | 0.0332 | 0.0440 | 18% |
| Cs–F | 3.178 | 1 | 0.0065 | 0.0094 | 0.0157 | 0.0226 | 0.0332 | 0.0440 | 17% |
| Cs–F | 3.181 | 1 | 0.0065 | 0.0095 | 0.0158 | 0.0228 | 0.0335 | 0.0444 | 17% |
| Cs–F | 3.181 | 1 | 0.0065 | 0.0095 | 0.0158 | 0.0228 | 0.0335 | 0.0444 | 17% |
| Cs–F | 3.184 | 1 | 0.0066 | 0.0096 | 0.0159 | 0.0229 | 0.0337 | 0.0447 | 17% |
| Cs–F | 3.185 | 1 | 0.0066 | 0.0095 | 0.0159 | 0.0228 | 0.0336 | 0.0445 | 17% |
| Cs–F | 3.186 | 1 | 0.0066 | 0.0096 | 0.0160 | 0.0231 | 0.0339 | 0.0449 | 17% |
| Cs–F | 3.187 | 1 | 0.0066 | 0.0096 | 0.0160 | 0.0230 | 0.0338 | 0.0448 | 17% |
| Cs–F | 3.187 | 1 | 0.0066 | 0.0096 | 0.0160 | 0.0231 | 0.0340 | 0.0450 | 17% |
| Cs–F | 3.188 | 1 | 0.0066 | 0.0096 | 0.0160 | 0.0231 | 0.0340 | 0.0450 | 17% |
| Cs–F | 3.188 | 1 | 0.0066 | 0.0096 | 0.0160 | 0.0230 | 0.0339 | 0.0449 | 17% |
| Cs–F | 3.192 | 1 | 0.0066 | 0.0097 | 0.0162 | 0.0233 | 0.0343 | 0.0454 | 16% |
| Cs–Mg | 3.544 | 1 | 0.0035 | 0.0048 | 0.0074 | 0.0104 | 0.0152 | 0.0200 | 36% |
| Cs–Mg | 3.547 | 1 | 0.0035 | 0.0048 | 0.0075 | 0.0105 | 0.0153 | 0.0201 | 36% |
| Cs–Mg | 3.551 | 1 | 0.0035 | 0.0048 | 0.0075 | 0.0105 | 0.0152 | 0.0201 | 36% |
| Cs–Mg | 3.554 | 1 | 0.0035 | 0.0048 | 0.0075 | 0.0106 | 0.0154 | 0.0203 | 36% |
| Cs–Mg | 3.577 | 1 | 0.0036 | 0.0047 | 0.0073 | 0.0102 | 0.0147 | 0.0194 | 39% |
| Cs–Mg | 3.577 | 1 | 0.0036 | 0.0047 | 0.0072 | 0.0101 | 0.0146 | 0.0193 | 39% |
| Cs–Mg | 3.577 | 1 | 0.0036 | 0.0047 | 0.0072 | 0.0101 | 0.0146 | 0.0192 | 40% |
| Cs–Mg | 3.578 | 1 | 0.0036 | 0.0047 | 0.0072 | 0.0101 | 0.0146 | 0.0192 | 40% |
| Cs–Mg | 3.578 | 1 | 0.0036 | 0.0047 | 0.0073 | 0.0102 | 0.0148 | 0.0195 | 39% |
| Cs–Mg | 3.578 | 1 | 0.0036 | 0.0047 | 0.0072 | 0.0101 | 0.0147 | 0.0193 | 39% |
| Cs–Mg | 3.578 | 1 | 0.0036 | 0.0047 | 0.0073 | 0.0102 | 0.0148 | 0.0194 | 39% |
| Cs–Mg | 3.578 | 1 | 0.0036 | 0.0047 | 0.0073 | 0.0102 | 0.0148 | 0.0195 | 39% |
| Cs–Mg | 3.582 | 1 | 0.0036 | 0.0047 | 0.0073 | 0.0102 | 0.0147 | 0.0194 | 39% |
| Cs–Mg | 3.582 | 1 | 0.0036 | 0.0047 | 0.0072 | 0.0101 | 0.0147 | 0.0193 | 40% |
| Cs–Mg | 3.582 | 1 | 0.0036 | 0.0047 | 0.0073 | 0.0102 | 0.0147 | 0.0194 | 39% |
| Cs–Mg | 3.582 | 1 | 0.0036 | 0.0047 | 0.0073 | 0.0101 | 0.0147 | 0.0193 | 40% |
| Cs–Mg | 3.861 | 1 | 0.0039 | 0.0056 | 0.0089 | 0.0127 | 0.0185 | 0.0244 | 33% |
| Cs–Mg | 3.861 | 1 | 0.0039 | 0.0056 | 0.0089 | 0.0127 | 0.0185 | 0.0244 | 32% |
| Cs–Mg | 3.862 | 1 | 0.0039 | 0.0056 | 0.0090 | 0.0128 | 0.0187 | 0.0246 | 33% |
| Cs–Mg | 3.863 | 1 | 0.0039 | 0.0056 | 0.0090 | 0.0128 | 0.0186 | 0.0246 | 32% |
| Cs–Mg | 3.867 | 1 | 0.0039 | 0.0056 | 0.0091 | 0.0128 | 0.0187 | 0.0247 | 33% |
| Cs–Mg | 3.867 | 1 | 0.0039 | 0.0056 | 0.0091 | 0.0129 | 0.0188 | 0.0248 | 32% |
| Cs–Mg | 3.869 | 1 | 0.0039 | 0.0056 | 0.0090 | 0.0128 | 0.0187 | 0.0247 | 32% |
| Cs–Mg | 3.869 | 1 | 0.0039 | 0.0056 | 0.0090 | 0.0127 | 0.0186 | 0.0246 | 32% |
| Cs–Mg | 3.872 | 1 | 0.0039 | 0.0057 | 0.0091 | 0.0129 | 0.0189 | 0.0249 | 32% |
| Cs–Mg | 3.872 | 1 | 0.0039 | 0.0056 | 0.0091 | 0.0129 | 0.0189 | 0.0249 | 33% |
| Cs–Mg | 3.874 | 1 | 0.0039 | 0.0057 | 0.0091 | 0.0129 | 0.0189 | 0.0249 | 32% |
| Cs–Mg | 3.879 | 1 | 0.0039 | 0.0057 | 0.0092 | 0.0130 | 0.0190 | 0.0251 | 32% |
| Cs–Ni | 3.551 | 1 | 0.0028 | 0.0043 | 0.0073 | 0.0106 | 0.0157 | 0.0208 | 34% |
| Cs–Ni | 3.557 | 1 | 0.0028 | 0.0040 | 0.0068 | 0.0098 | 0.0145 | 0.0192 | 40% |
| Cs–Ni | 3.562 | 1 | 0.0028 | 0.0041 | 0.0068 | 0.0099 | 0.0145 | 0.0192 | 38% |
| Cs–Ni | 3.562 | 1 | 0.0028 | 0.0040 | 0.0068 | 0.0098 | 0.0145 | 0.0192 | 39% |
| Cs–Ni | 3.647 | 1 | 0.0030 | 0.0048 | 0.0083 | 0.0121 | 0.0179 | 0.0238 | 36% |
| Cs–Ni | 3.649 | 1 | 0.0030 | 0.0048 | 0.0084 | 0.0122 | 0.0180 | 0.0239 | 36% |
| Cs–Ni | 3.650 | 1 | 0.0030 | 0.0048 | 0.0084 | 0.0122 | 0.0180 | 0.0239 | 35% |
| Cs–Ni | 3.652 | 1 | 0.0030 | 0.0049 | 0.0084 | 0.0123 | 0.0181 | 0.0240 | 35% |
| Cs–Ni | 3.652 | 1 | 0.0031 | 0.0049 | 0.0085 | 0.0123 | 0.0182 | 0.0242 | 35% |
| Cs–Ni | 3.652 | 1 | 0.0031 | 0.0049 | 0.0085 | 0.0124 | 0.0183 | 0.0242 | 35% |
| Cs–Ni | 3.652 | 1 | 0.0031 | 0.0049 | 0.0085 | 0.0124 | 0.0183 | 0.0242 | 35% |
| Cs–Ni | 3.653 | 1 | 0.0031 | 0.0049 | 0.0084 | 0.0123 | 0.0181 | 0.0240 | 35% |
| Cs–Ni | 3.653 | 1 | 0.0031 | 0.0049 | 0.0085 | 0.0123 | 0.0182 | 0.0242 | 35% |
| Cs–Ni | 3.654 | 1 | 0.0031 | 0.0049 | 0.0086 | 0.0125 | 0.0184 | 0.0245 | 35% |
| Cs–Ni | 3.654 | 1 | 0.0031 | 0.0049 | 0.0085 | 0.0124 | 0.0183 | 0.0242 | 35% |
| Cs–Ni | 3.654 | 1 | 0.0031 | 0.0049 | 0.0085 | 0.0124 | 0.0183 | 0.0243 | 35% |
| Cs–Ni | 3.657 | 1 | 0.0031 | 0.0049 | 0.0085 | 0.0124 | 0.0183 | 0.0242 | 34% |
| Cs–Ni | 3.659 | 1 | 0.0031 | 0.0050 | 0.0086 | 0.0126 | 0.0186 | 0.0247 | 34% |
| Cs–Ni | 3.659 | 1 | 0.0031 | 0.0049 | 0.0085 | 0.0124 | 0.0183 | 0.0243 | 35% |
| Cs–Ni | 3.661 | 1 | 0.0031 | 0.0050 | 0.0087 | 0.0126 | 0.0187 | 0.0248 | 35% |
| Cs–Ni | 3.665 | 1 | 0.0031 | 0.0049 | 0.0086 | 0.0125 | 0.0184 | 0.0244 | 35% |
| Cs–Ni | 3.666 | 1 | 0.0031 | 0.0049 | 0.0086 | 0.0125 | 0.0185 | 0.0245 | 35% |
| Cs–Ni | 3.852 | 1 | 0.0030 | 0.0049 | 0.0085 | 0.0123 | 0.0182 | 0.0241 | 32% |
| Cs–Ni | 3.853 | 1 | 0.0030 | 0.0049 | 0.0084 | 0.0123 | 0.0181 | 0.0240 | 32% |
| Cs–Ni | 3.859 | 1 | 0.0031 | 0.0049 | 0.0085 | 0.0124 | 0.0183 | 0.0243 | 33% |
| Cs–Zn | 3.522 | 1 | 0.0028 | 0.0043 | 0.0074 | 0.0108 | 0.0159 | 0.0211 | 35% |
| Cs–Zn | 3.557 | 1 | 0.0028 | 0.0042 | 0.0071 | 0.0102 | 0.0151 | 0.0200 | 40% |
| Cs–Zn | 3.559 | 1 | 0.0028 | 0.0041 | 0.0071 | 0.0102 | 0.0151 | 0.0200 | 39% |
| Cs–Zn | 3.559 | 1 | 0.0028 | 0.0042 | 0.0071 | 0.0103 | 0.0151 | 0.0201 | 38% |
| Cs–Zn | 3.750 | 1 | 0.0029 | 0.0044 | 0.0075 | 0.0108 | 0.0160 | 0.0212 | 33% |
| Cs–Zn | 3.752 | 1 | 0.0029 | 0.0044 | 0.0075 | 0.0109 | 0.0160 | 0.0213 | 32% |
| Cs–Zn | 3.752 | 1 | 0.0029 | 0.0044 | 0.0075 | 0.0108 | 0.0160 | 0.0212 | 32% |
| Cs–Zn | 3.753 | 1 | 0.0029 | 0.0044 | 0.0076 | 0.0110 | 0.0162 | 0.0215 | 31% |
| Cs–Zn | 3.754 | 1 | 0.0029 | 0.0044 | 0.0075 | 0.0109 | 0.0161 | 0.0213 | 33% |
| Cs–Zn | 3.755 | 1 | 0.0029 | 0.0044 | 0.0076 | 0.0110 | 0.0162 | 0.0215 | 31% |
| Cs–Zn | 3.758 | 1 | 0.0029 | 0.0044 | 0.0076 | 0.0110 | 0.0163 | 0.0216 | 31% |
| Cs–Zn | 3.759 | 1 | 0.0029 | 0.0044 | 0.0075 | 0.0109 | 0.0162 | 0.0214 | 33% |
| Cs–Zn | 3.760 | 1 | 0.0029 | 0.0044 | 0.0076 | 0.0110 | 0.0163 | 0.0216 | 31% |
| Cs–Zn | 3.764 | 1 | 0.0029 | 0.0044 | 0.0075 | 0.0109 | 0.0161 | 0.0214 | 32% |
| Cs–Zn | 3.766 | 1 | 0.0029 | 0.0044 | 0.0075 | 0.0109 | 0.0162 | 0.0214 | 31% |
| Cs–Zn | 3.767 | 1 | 0.0029 | 0.0044 | 0.0076 | 0.0110 | 0.0162 | 0.0215 | 31% |
| Cs–Zn | 3.768 | 1 | 0.0029 | 0.0044 | 0.0076 | 0.0110 | 0.0162 | 0.0215 | 32% |
| Cs–Zn | 3.771 | 1 | 0.0029 | 0.0044 | 0.0076 | 0.0110 | 0.0162 | 0.0215 | 32% |
| Cs–Zn | 3.773 | 1 | 0.0029 | 0.0044 | 0.0076 | 0.0110 | 0.0163 | 0.0216 | 31% |
| Cs–Zn | 3.774 | 1 | 0.0029 | 0.0044 | 0.0076 | 0.0111 | 0.0163 | 0.0217 | 31% |
| Cs–Zn | 3.775 | 1 | 0.0029 | 0.0045 | 0.0077 | 0.0111 | 0.0164 | 0.0218 | 31% |
| Cs–Zn | 3.781 | 1 | 0.0029 | 0.0045 | 0.0077 | 0.0112 | 0.0166 | 0.0220 | 31% |
| Cs–Zn | 3.796 | 1 | 0.0034 | 0.0059 | 0.0106 | 0.0155 | 0.0231 | 0.0306 | 28% |
| Cs–Zn | 3.796 | 1 | 0.0034 | 0.0059 | 0.0106 | 0.0155 | 0.0231 | 0.0306 | 28% |
| Cs–Zn | 3.799 | 1 | 0.0034 | 0.0060 | 0.0107 | 0.0156 | 0.0232 | 0.0308 | 28% |
| Cs–Zn | 3.808 | 1 | 0.0034 | 0.0060 | 0.0107 | 0.0157 | 0.0234 | 0.0310 | 28% |
| Cs–Zn | 3.809 | 1 | 0.0034 | 0.0060 | 0.0107 | 0.0157 | 0.0234 | 0.0310 | 28% |
| Cs–Zn | 3.809 | 1 | 0.0034 | 0.0060 | 0.0107 | 0.0157 | 0.0233 | 0.0310 | 28% |
| Cs–Zn | 3.867 | 1 | 0.0031 | 0.0050 | 0.0087 | 0.0127 | 0.0188 | 0.0250 | 32% |
| Cs–Zn | 3.868 | 1 | 0.0031 | 0.0050 | 0.0088 | 0.0128 | 0.0190 | 0.0252 | 32% |
| Cs–Zn | 3.876 | 1 | 0.0031 | 0.0050 | 0.0088 | 0.0129 | 0.0191 | 0.0253 | 32% |

Where a shell is narrow, a measurement sees its thermal σ² and the static variance of its lengths added together. By kind, and split at any gap of over 0.2 Å, these are:

| Pair | Contacts in the primitive cell | Mean length (Å) | Static variance (Å²) | Thermal σ² at 20 K (Å²) | At 300 K | Range of lengths (Å) | Range of σ² at 300 K |
| --- | --- | --- | --- | --- | --- | --- | --- |
| Mg–F | 24 | 2.022 | 0.0003 | 0.0045 | 0.0072 | 2.001 to 2.043 | 0.0065 to 0.0079 |
| Ni–F | 24 | 2.004 | 0.0004 | 0.0032 | 0.0048 | 1.985 to 2.038 | 0.0043 to 0.0061 |
| Zn–F | 24 | 2.080 | 0.0004 | 0.0041 | 0.0082 | 2.029 to 2.097 | 0.0065 to 0.0091 |
| Cs–F | 144 | 3.063 | 0.0044 | 0.0056 | 0.0172 | 2.933 to 3.192 | 0.0118 to 0.0234 |
| Cs–Mg from 3.54 Å | 16 | 3.572 | 0.0002 | 0.0036 | 0.0102 | 3.544 to 3.582 | 0.0101 to 0.0106 |
| Cs–Mg from 3.86 Å | 12 | 3.868 | 0.0000 | 0.0039 | 0.0128 | 3.861 to 3.879 | 0.0127 to 0.0130 |
| Cs–Ni | 25 | 3.663 | 0.0062 | 0.0030 | 0.0120 | 3.551 to 3.859 | 0.0098 to 0.0126 |
| Cs–Zn | 31 | 3.753 | 0.0073 | 0.0030 | 0.0120 | 3.522 to 3.876 | 0.0102 to 0.0157 |

#### Pair distribution

Every pair within 13.5 Å adds a Gaussian of variance σ² at its distance. With ρᵢⱼ(r) the pairs of two elements per Å and per atom, each counted from both of its atoms, ρ the atoms per Å³ and w an element's weight, G(r) = Σ wᵢ·wⱼ·ρᵢⱼ(r)/(⟨w⟩²·r) − 4πr·ρ. Here ρ = 1/15.465. For X-rays w is taken as the atomic number, and for neutrons it is the natural element's scattering length in pymatgen's table. At 300 K, in 1/Å²:

| r (Å) | X-rays | neutrons |
| --- | --- | --- |
| 1.20 | −0.98 | −0.98 |
| 1.30 | −1.06 | −1.06 |
| 1.40 | −1.14 | −1.14 |
| 1.50 | −1.22 | −1.22 |
| 1.60 | −1.30 | −1.30 |
| 1.70 | −1.38 | −1.38 |
| 1.80 | −1.41 | −1.32 |
| 1.90 | −0.73 | 0.74 |
| 2.00 | 0.81 | 4.79 |
| 2.10 | 0.01 | 2.14 |
| 2.20 | −1.29 | −0.88 |
| 2.30 | −1.81 | −1.76 |
| 2.40 | −1.92 | −1.80 |
| 2.50 | −1.89 | −1.33 |
| 2.60 | −1.83 | −0.98 |
| 2.70 | −1.40 | −0.45 |
| 2.80 | −0.62 | 0.72 |
| 2.90 | 1.15 | 2.97 |
| 3.00 | 2.77 | 4.32 |
| 3.10 | 2.30 | 2.93 |
| 3.20 | 0.31 | 0.30 |
| 3.30 | −1.35 | −1.40 |
| 3.40 | −1.58 | −1.73 |
| 3.50 | −0.09 | −1.18 |
| 3.60 | 1.72 | −0.73 |
| 3.70 | 2.44 | −0.94 |
| 3.80 | 1.79 | −1.38 |
| 3.90 | 0.34 | −1.49 |
| 4.00 | 0.17 | −0.77 |
| 4.10 | 1.37 | −0.02 |
| 4.20 | 1.74 | −0.33 |
| 4.30 | 1.03 | −0.78 |
| 4.40 | 0.28 | −0.99 |
| 4.50 | −0.25 | −1.13 |
| 4.60 | −0.86 | −0.98 |
| 4.70 | −1.27 | −0.64 |
| 4.80 | −0.77 | −0.06 |
| 4.90 | 0.58 | 1.31 |
| 5.00 | 1.16 | 2.65 |
| 5.10 | 0.88 | 2.85 |
| 5.20 | 0.62 | 2.27 |
| 5.30 | −0.16 | 1.13 |
| 5.40 | −1.47 | −0.29 |
| 5.50 | −2.33 | −1.35 |
| 5.60 | −2.58 | −1.84 |
| 5.70 | −2.64 | −1.73 |
| 5.80 | −2.29 | −1.15 |
| 5.90 | −0.44 | 0.13 |
| 6.00 | 2.17 | 1.56 |
| 6.10 | 2.49 | 1.32 |
| 6.20 | 0.84 | 0.19 |
| 6.30 | −0.65 | −0.11 |
| 6.40 | −1.83 | −0.09 |
| 6.50 | −2.43 | −0.11 |
| 6.60 | −1.94 | 0.45 |
| 6.70 | −0.81 | 0.99 |
| 6.80 | 0.37 | 0.63 |
| 6.90 | 1.59 | −0.13 |
| 7.00 | 2.83 | −0.56 |
| 7.10 | 3.32 | −0.50 |
| 7.20 | 2.43 | −0.25 |
| 7.30 | 1.38 | −0.15 |
| 7.40 | 1.20 | −0.25 |
| 7.50 | 1.39 | −0.19 |
| 7.60 | 1.09 | 0.19 |
| 7.70 | 0.44 | 0.77 |
| 7.80 | 0.31 | 1.55 |
| 7.90 | 0.71 | 2.43 |
| 8.00 | 0.98 | 2.54 |

#### Kinetic energies and isotopes

An atom's kinetic energy K is half of its share of every mode's energy, and its mean force constant is its mass times its mean square angular frequency. K exceeds the classical 3kT/2 by an amount that, when hot, goes as the force constant over the mass, so among one element's sites the stiffest draws the heavy isotopes most. Modes too soft to count elsewhere are given their classical energy here. For a nominal isotope one unit heavier than the element's mean mass m, whether or not it has one, ln β = (K/kT − 3/2)/(m + 1), to first order in the mass. For the first site below at 300 K that is (43.775/25.852 − 1.5)/(19.00 + 1) = 9.66×10⁻³. Between two phases at equilibrium the difference of their 1000 ln β is the vibrational part of the fractionation, per thousand. In the heaviest elements the nucleus's size matters more.

| Element | Atoms | Nearest neighbour (Å) | K at 20 K (meV) | K at 300 K | K at 600 K | Force constant (N/m) | 1000 ln β at 300 K | At 600 K |
| --- | --- | --- | --- | --- | --- | --- | --- | --- |
| F | 1 | 2.006 | 23.099 | 43.775 | 80.128 | 78 | 9.66 | 2.49 |
| F | 1 | 2.005 | 23.108 | 43.792 | 80.138 | 79 | 9.70 | 2.50 |
| F | 1 | 1.995 | 26.552 | 45.363 | 80.969 | 104 | 12.74 | 3.30 |
| F | 1 | 1.992 | 26.587 | 45.389 | 80.984 | 105 | 12.79 | 3.32 |
| F | 1 | 1.992 | 26.607 | 45.402 | 80.991 | 105 | 12.81 | 3.32 |
| F | 1 | 1.992 | 26.021 | 45.129 | 80.845 | 100 | 12.28 | 3.18 |
| F | 1 | 2.004 | 23.241 | 43.858 | 80.173 | 80 | 9.83 | 2.53 |
| F | 1 | 1.992 | 26.578 | 45.381 | 80.980 | 104 | 12.77 | 3.31 |
| F | 1 | 2.003 | 23.377 | 43.933 | 80.214 | 81 | 9.97 | 2.57 |
| F | 1 | 1.992 | 26.594 | 45.394 | 80.987 | 105 | 12.80 | 3.32 |
| F | 1 | 2.005 | 23.122 | 43.796 | 80.140 | 79 | 9.71 | 2.50 |
| F | 1 | 2.006 | 23.099 | 43.776 | 80.129 | 78 | 9.67 | 2.49 |
| F | 1 | 2.029 | 22.882 | 43.743 | 80.114 | 78 | 9.60 | 2.47 |
| F | 1 | 2.036 | 23.155 | 43.823 | 80.155 | 79 | 9.76 | 2.51 |
| F | 1 | 1.991 | 26.028 | 45.133 | 80.848 | 100 | 12.29 | 3.18 |
| F | 1 | 1.994 | 26.031 | 45.124 | 80.842 | 100 | 12.27 | 3.18 |
| F | 1 | 1.998 | 26.994 | 45.527 | 81.054 | 107 | 13.05 | 3.38 |
| F | 1 | 1.987 | 26.635 | 45.422 | 81.002 | 105 | 12.85 | 3.33 |
| F | 1 | 2.030 | 22.780 | 43.680 | 80.081 | 77 | 9.48 | 2.44 |
| F | 1 | 1.994 | 26.589 | 45.387 | 80.983 | 105 | 12.78 | 3.31 |
| F | 1 | 2.037 | 22.922 | 43.700 | 80.089 | 77 | 9.52 | 2.45 |
| F | 1 | 2.000 | 26.971 | 45.513 | 81.046 | 106 | 13.03 | 3.38 |
| F | 1 | 2.037 | 22.902 | 43.690 | 80.083 | 77 | 9.50 | 2.44 |
| F | 1 | 2.031 | 22.796 | 43.687 | 80.084 | 77 | 9.49 | 2.44 |
| F | 1 | 2.002 | 23.155 | 43.811 | 80.148 | 79 | 9.74 | 2.51 |
| F | 1 | 2.006 | 23.053 | 43.757 | 80.119 | 78 | 9.63 | 2.48 |
| F | 1 | 1.985 | 26.657 | 45.441 | 81.013 | 105 | 12.89 | 3.34 |
| F | 1 | 1.986 | 26.639 | 45.430 | 81.007 | 105 | 12.87 | 3.34 |
| F | 1 | 1.995 | 26.553 | 45.362 | 80.969 | 104 | 12.74 | 3.30 |
| F | 1 | 1.992 | 26.584 | 45.387 | 80.983 | 105 | 12.78 | 3.31 |
| F | 1 | 2.003 | 23.165 | 43.814 | 80.149 | 79 | 9.74 | 2.51 |
| F | 1 | 1.998 | 26.988 | 45.523 | 81.052 | 107 | 13.05 | 3.38 |
| F | 1 | 2.006 | 23.049 | 43.756 | 80.118 | 78 | 9.63 | 2.48 |
| F | 1 | 1.992 | 26.581 | 45.384 | 80.981 | 104 | 12.78 | 3.31 |
| F | 1 | 2.004 | 23.323 | 43.902 | 80.197 | 80 | 9.91 | 2.55 |
| F | 1 | 2.001 | 23.292 | 43.890 | 80.191 | 80 | 9.89 | 2.55 |
| Mg | 1 | 2.004 | 30.578 | 47.139 | 81.907 | 170 | 12.78 | 3.33 |
| Mg | 1 | 2.003 | 30.636 | 47.171 | 81.924 | 171 | 12.83 | 3.34 |
| Mg | 1 | 2.001 | 30.623 | 47.165 | 81.921 | 171 | 12.82 | 3.34 |
| Mg | 1 | 2.004 | 30.568 | 47.133 | 81.904 | 170 | 12.77 | 3.32 |
| Ni | 1 | 1.991 | 23.100 | 44.419 | 80.490 | 277 | 3.66 | 0.95 |
| Ni | 1 | 1.985 | 23.097 | 44.396 | 80.478 | 276 | 3.64 | 0.95 |
| Ni | 1 | 1.992 | 23.090 | 44.412 | 80.487 | 277 | 3.65 | 0.95 |
| Ni | 1 | 2.036 | 20.867 | 43.082 | 79.766 | 208 | 2.79 | 0.72 |
| Zn | 1 | 2.076 | 15.931 | 41.210 | 78.791 | 129 | 1.42 | 0.36 |
| Zn | 1 | 2.079 | 15.931 | 41.208 | 78.790 | 129 | 1.42 | 0.36 |
| Zn | 1 | 2.073 | 15.931 | 41.210 | 78.791 | 129 | 1.42 | 0.36 |
| Zn | 1 | 2.029 | 17.414 | 41.803 | 79.100 | 161 | 1.76 | 0.45 |
| Cs | 1 | 3.044 | 7.244 | 39.266 | 77.801 | 52 | 0.14 | 0.04 |
| Cs | 1 | 2.933 | 8.326 | 39.434 | 77.886 | 70 | 0.19 | 0.05 |
| Cs | 1 | 3.042 | 7.230 | 39.264 | 77.800 | 52 | 0.14 | 0.04 |
| Cs | 1 | 2.934 | 8.331 | 39.434 | 77.886 | 70 | 0.19 | 0.05 |
| Cs | 1 | 3.044 | 7.251 | 39.267 | 77.802 | 52 | 0.14 | 0.04 |
| Cs | 1 | 2.956 | 8.250 | 39.420 | 77.879 | 68 | 0.19 | 0.05 |
| Cs | 1 | 3.038 | 7.244 | 39.266 | 77.801 | 52 | 0.14 | 0.04 |
| Cs | 1 | 2.942 | 8.255 | 39.421 | 77.879 | 68 | 0.19 | 0.05 |
| Cs | 1 | 3.042 | 7.244 | 39.266 | 77.801 | 52 | 0.14 | 0.04 |
| Cs | 1 | 2.937 | 8.322 | 39.433 | 77.886 | 70 | 0.19 | 0.05 |
| Cs | 1 | 3.042 | 7.229 | 39.264 | 77.800 | 52 | 0.14 | 0.04 |
| Cs | 1 | 2.933 | 8.336 | 39.435 | 77.886 | 70 | 0.19 | 0.05 |

### Limits

As a test, six supercells were drawn from the harmonic phonons' own distribution of displacements, with zero-point motion. This is the rms force that the harmonic constants miss in them, as a share of the whole, at the first of 100, 300 and 600 K where it passes 40%. A large share need not shift an element's mean frequency much.

| T (K) | All atoms of ordering F2-1 | F | Mg | Ni | Zn | Cs |
| --- | --- | --- | --- | --- | --- | --- |
| 300 | 33% | 32% | 42% | 29% | 39% | 25% |

| T (K) | All atoms of ordering F2-55 | F | Mg | Zn | Ni | Cs |
| --- | --- | --- | --- | --- | --- | --- |
| 600 | 41% | 39% | 45% | 48% | 41% | 38% |

The motion is harmonic, so the peaks are symmetric. These values have no error bar of their own. The potential has no spins, so magnetic order, its heat capacity and its coupling to the lattice are left out. For Mg in ordering F2-1 42% of the rms force isn't harmonic at 300 K, so that element's motion is rough from there. In ordering F2-55 41% of the rms force at 600 K isn't harmonic, so its values at that temperature and above are rough. No separate long-range electric term is added to the phonons, so the splitting of longitudinal from transverse optical modes is missing at Γ and rough near it.

## Optical properties of Cs3MgZnNiF9 in polymorph F2

Values are for ordering F2-1 (P1) alone. It stands for 92% of this polymorph's weight at 300 K, which includes any orderings that have no DFT of their own.

#### Set-up

The cell has 60 atoms, and these vectors in Å, which fix the axes x, y and z and all fractional coordinates: a₁ = (10.3612, 0.0045, -0.0001); a₂ = (3.5264, 9.8633, 0.0002); a₃ = (1.7630, 4.9319, 9.0711). The ground state is that of r²SCAN+rVV10 in VASP, at 600 eV on a 3×3×3 mesh, with 488 valence electrons. A Hubbard U − J of 2.6 eV on the d shell of Ni is added, as calculated in VASP for this composition, chosen within the range tried to match HSE06's moment, and the structure is kept as it was relaxed, without a U and with the relaxation's own spins. The spins are in the lowest collinear order that was found for a cell of 60 atoms, with all parallel.

```
       N       E                     dE             d eps       ncg     rms          rms(c)
DAV:   1     0.118228798090E+05    0.11823E+05   -0.20289E+05 26040   0.300E+03
DAV:   2     0.351985659167E+04   -0.83030E+04   -0.75420E+04 28125   0.115E+03
DAV:   3     0.101653440693E+03   -0.34182E+04   -0.32098E+04 34410   0.714E+02
DAV:   4    -0.771829232170E+03   -0.87348E+03   -0.84216E+03 35280   0.377E+02
DAV:   5    -0.869160737574E+03   -0.97332E+02   -0.94203E+02 34995   0.147E+02
DAV:   6    -0.881348299194E+03   -0.12188E+02   -0.11460E+02 35280   0.695E+01    0.734E+01
DAV:   7    -0.705522085030E+03    0.17583E+03   -0.49811E+02 33210   0.177E+02    0.607E+01
DAV:   8    -0.695883547532E+03    0.96385E+01   -0.64577E+01 33555   0.166E+02    0.461E+01
DAV:   9    -0.690383385672E+03    0.55002E+01   -0.15284E+01 33480   0.101E+02    0.200E+01
DAV:  10    -0.691793048118E+03   -0.14097E+01   -0.10112E+01 34095   0.704E+01    0.129E+01
DAV:  11    -0.692429237182E+03   -0.63619E+00   -0.81962E+00 34200   0.514E+01    0.831E+00
DAV:  12    -0.693178619352E+03   -0.74938E+00   -0.37737E+00 34260   0.239E+01    0.477E+00
DAV:  13    -0.693345084028E+03   -0.16646E+00   -0.10545E+00 34860   0.136E+01    0.256E+00
DAV:  14    -0.693439987412E+03   -0.94903E-01   -0.27550E-01 30870   0.183E+01    0.986E-01
DAV:  15    -0.693448886049E+03   -0.88986E-02   -0.13704E-01 35250   0.511E+00    0.732E-01
DAV:  16    -0.693448991767E+03   -0.10572E-03   -0.19811E-02 33555   0.266E+00    0.450E-01
DAV:  17    -0.693448049378E+03    0.94239E-03   -0.91485E-03 34350   0.196E+00    0.229E-01
DAV:  18    -0.693447931951E+03    0.11743E-03   -0.31872E-03 34110   0.932E-01    0.114E-01
DAV:  19    -0.693447859169E+03    0.72782E-04   -0.83371E-04 35100   0.266E-01    0.669E-02
DAV:  20    -0.693447827172E+03    0.31997E-04   -0.19792E-04 27480   0.338E-01    0.272E-02
DAV:  21    -0.693447819684E+03    0.74878E-05   -0.87511E-05 20445   0.832E-02
   1 F= -.69344782E+03 E0= -.69344782E+03  d E =-.297266E-25  mag=     8.0005
```

Its density was then held while many empty bands were found on other meshes. ε₂ is the sum of the squared dipoles of all the vertical transitions at each energy, broadened by Gaussians of 0.1 eV, since tetrahedra need too much memory in so large a cell. This treats electrons and holes as independent, so it has no excitons, no local fields and no transitions that need a phonon. These are the optical run's main settings.

```
ENCUT = 600
NBANDS = 509
ISMEAR = 0
SIGMA = 0.1
ISPIN = 2
LDAU = True
LDAUL = -1 -1 2 -1 -1
LDAUU = 0.0 0.0 2.6 0.0 0.0
METAGGA = R2SCAN
LUSE_VDW = True
BPARAM = 11.95
CPARAM = 0.0093
ICHARG = 11
LOPTICS = True
OMEGAMAX = 120
NEDOS = 12001
CSHIFT = 1e-06
```

#### Convergence

On the 1×1×1 mesh VASP's real part begins with the static tensor:

```
  frequency dependent      REAL DIELECTRIC FUNCTION (independent particle, no local field effects) density-density
     E(ev)        X           Y           Z
    0.000000    2.422572    2.407726    2.405969
```

On the 2×2×2 mesh VASP's real part begins with the static tensor:

```
  frequency dependent      REAL DIELECTRIC FUNCTION (independent particle, no local field effects) density-density
     E(ev)        X           Y           Z
    0.000000    2.405469    2.388482    2.386055
```

| Mesh | Distinct points | Bands | Complete to (eV) | Least direct gap (eV) | ε₁(0) along x | Along y | Along z | Mean |
| --- | --- | --- | --- | --- | --- | --- | --- | --- |
| 1×1×1 | 1 | 540 | 24.73 | 5.111 | 2.423 | 2.408 | 2.406 | 2.412 |
| 2×2×2 | 8 | 540 | 24.68 | 5.110 | 2.405 | 2.388 | 2.386 | 2.393 |

A run is complete up to its top band's lowest level, measured from the valence top. VASP rounds the number of bands up to suit its processors, so two meshes can have unlike numbers. The finer mesh is the one used from here on. As a check, the static limit was also summed directly from the dipoles at the mesh's points, as ε = 1 + (8π e²/V) Σ w r²/ΔE, where r² is the squared dipole as a mean over x, y and z, with e² = 14.400 eV Å, V = 926.87 Å³ and w each point's weight with its spins. That gives 2.393, against 2.393 from VASP. Up to 22 eV, where both runs are complete, this sum is 2.330 on the coarser mesh and 2.314 on the finer. The table shows how this sum and the oscillator strengths build up with the transitions' energy.

| Up to (eV) | ε₁(0) so far | Electrons' worth of strength |
| --- | --- | --- |
| 6 | 1.000 | 0.01 |
| 7 | 1.004 | 0.13 |
| 8 | 1.047 | 1.74 |
| 9 | 1.128 | 5.64 |
| 10 | 1.206 | 10.44 |
| 11 | 1.327 | 19.43 |
| 12 | 1.448 | 30.17 |
| 13 | 1.552 | 41.08 |
| 14 | 1.671 | 55.82 |
| 16 | 1.998 | 104.76 |
| 18 | 2.174 | 138.57 |
| 20 | 2.266 | 160.76 |
| 22 | 2.314 | 174.75 |
| 24 | 2.349 | 187.54 |
| 26 | 2.378 | 199.28 |
| 28 | 2.388 | 204.06 |
| 30 | 2.390 | 205.64 |
| all | 2.393 | 211.34 |

A complete set of bands would give about the cell's 488 electrons, so 277 are missing, all in transitions above 24.68 eV. One electron's strength at the energy ΔE adds (4π e² ħ²/mV)/ΔE² = 1.49 eV²/ΔE² to the static permittivity. So the permittivity here is too low, by at most 277 × 1.49/24.68² = 0.68, and by less as far as those transitions lie higher.

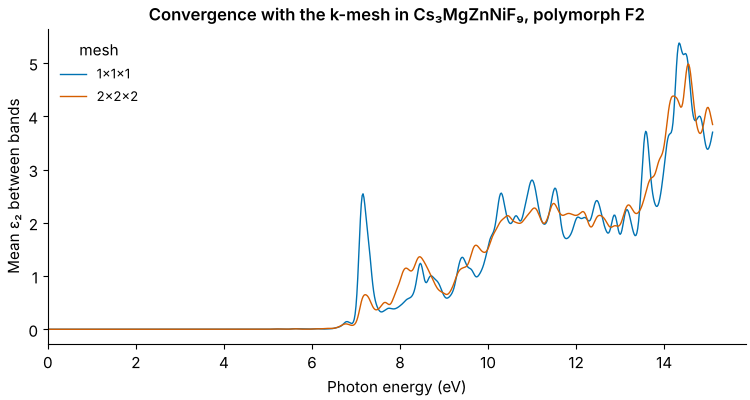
The mean ε₂ of transitions between bands on each k-mesh, as calculated, with no shift and no further smoothing.

#### The gap

The band edges were sought on the finer mesh and in a further run at the held density, at Γ and at the points where the band edges lay without a U. These are VASP's levels in eV round the gap, where the edges and the least direct gap lie.

```
 spin component 2
 k-point     4 :       0.0000    0.0000    0.0000
  band No.  band energies     occupation
    239       1.0249      1.00000
    240       1.0278      1.00000
    241       6.1383      0.00000
    242       6.1431      0.00000
 spin component 2
 k-point     3 :      -0.3333   -0.3333    0.3333
  band No.  band energies     occupation
    239       1.0228      1.00000
    240       1.0268      1.00000
    241       6.1367      0.00000
    242       6.1394      0.00000
```

So r²SCAN+rVV10+U has the valence top at Γ, spin 2 and the conduction bottom at (-0.333, -0.333, 0.333), spin 2, and its gap is 6.1367 − 1.0278 = 5.109 eV. The least direct gap is 5.110 eV, at (-0.333, -0.333, 0.333), spin 2.

A semilocal functional tends to make gaps too narrow, so the levels were calculated again in the hybrid HSE06, with no U. A gap needs fewer k-points than a spectrum does. It was run at 500 eV on a 1×2×2 mesh, with the points where the band edges lay without a U added at no weight where the mesh lacks them. r²SCAN+U was run first with the same settings and no rVV10, to give the starting orbitals and a gap to compare with.

```
 spin component 1
 k-point     1 :       0.0000    0.0000    0.0000
  band No.  band energies     occupation
    247       0.8208      1.00000
    248       0.8304      1.00000
    249       6.6891      0.00000
    250       7.8636      0.00000
 k-point     2 :       0.0000    0.5000    0.0000
  band No.  band energies     occupation
    247       0.8211      1.00000
    248       0.8293      1.00000
    249       7.3442      0.00000
    250       7.5020      0.00000
 k-point     3 :       0.0000    0.0000    0.5000
  band No.  band energies     occupation
    247       0.8212      1.00000
    248       0.8287      1.00000
    249       7.2944      0.00000
    250       7.4659      0.00000
 k-point     4 :       0.0000    0.5000    0.5000
  band No.  band energies     occupation
    247       0.8197      1.00000
    248       0.8311      1.00000
    249       7.3404      0.00000
    250       7.5089      0.00000
 k-point     5 :       0.0000   -0.3333    0.3333
  band No.  band energies     occupation
    247       0.8201      1.00000
    248       0.8285      1.00000
    249       7.4333      0.00000
    250       7.6124      0.00000
 k-point     6 :      -0.3333   -0.3333    0.3333
  band No.  band energies     occupation
    247       0.8184      1.00000
    248       0.8280      1.00000
    249       7.5063      0.00000
    250       7.6545      0.00000
 spin component 2
 k-point     1 :       0.0000    0.0000    0.0000
  band No.  band energies     occupation
    239       1.0268      1.00000
    240       1.0286      1.00000
    241       6.1516      0.00000
    242       6.1552      0.00000
 k-point     2 :       0.0000    0.5000    0.0000
  band No.  band energies     occupation
    239       1.0226      1.00000
    240       1.0280      1.00000
    241       6.1513      0.00000
    242       6.1532      0.00000
 k-point     3 :       0.0000    0.0000    0.5000
  band No.  band energies     occupation
    239       1.0246      1.00000
    240       1.0273      1.00000
    241       6.1500      0.00000
    242       6.1532      0.00000
 k-point     4 :       0.0000    0.5000    0.5000
  band No.  band energies     occupation
    239       1.0235      1.00000
    240       1.0269      1.00000
    241       6.1502      0.00000
    242       6.1541      0.00000
 k-point     5 :       0.0000   -0.3333    0.3333
  band No.  band energies     occupation
    239       1.0252      1.00000
    240       1.0275      1.00000
    241       6.1505      0.00000
    242       6.1535      0.00000
 k-point     6 :      -0.3333   -0.3333    0.3333
  band No.  band energies     occupation
    239       1.0236      1.00000
    240       1.0280      1.00000
    241       6.1497      0.00000
    242       6.1521      0.00000
```

Its gap is 6.1497 − 1.0286 = 5.121 eV, and its least direct gap among these few points 5.122 eV. The hybrid then took these settings and cycles.

```
ENCUT = 500
NBANDS = 260
ISPIN = 2
GGA = PE
LHFCALC = True
HFSCREEN = 0.20787
PRECFOCK = Fast
```

```
       N       E                     dE             d eps       ncg     rms          rms(c)
DAV:   1    -0.355929559035E+03   -0.35593E+03   -0.49996E+00 10820   0.476E+01    0.304E+01
DAV:   2    -0.356070426623E+03   -0.14087E+00   -0.13232E+00 12480   0.802E+00    0.367E+01
DAV:   3    -0.356076275070E+03   -0.58484E-02   -0.83179E-02 11000   0.396E+00    0.289E+01
DAV:   4    -0.356075788500E+03    0.48657E-03   -0.70559E-03  6760   0.156E+00    0.235E+01
DAV:   5    -0.356075254255E+03    0.53424E-03   -0.27104E-03  4580   0.584E-01    0.179E+01
DAV:   6    -0.356074923037E+03    0.33122E-03   -0.15809E-03  4000   0.555E-01    0.135E+01
DAV:   7    -0.356074748503E+03    0.17453E-03   -0.12430E-03  3880   0.487E-01
   1 F= -.35607475E+03 E0= -.35607475E+03  d E =-.241879E-25  mag=     8.0000
```

These are its levels at every point that was run.

```
 spin component 1
 k-point     1 :       0.0000    0.0000    0.0000
  band No.  band energies     occupation
    247      -0.0896      1.00000
    248      -0.0780      1.00000
    249       6.9907      0.00000
    250       8.3156      0.00000
 k-point     2 :       0.0000    0.5000    0.0000
  band No.  band energies     occupation
    247      -0.0880      1.00000
    248      -0.0781      1.00000
    249       7.7176      0.00000
    250       7.8793      0.00000
 k-point     3 :       0.0000    0.0000    0.5000
  band No.  band energies     occupation
    247      -0.0874      1.00000
    248      -0.0791      1.00000
    249       7.6616      0.00000
    250       7.8358      0.00000
 k-point     4 :       0.0000    0.5000    0.5000
  band No.  band energies     occupation
    247      -0.0910      1.00000
    248      -0.0760      1.00000
    249       7.7134      0.00000
    250       7.8867      0.00000
 k-point     5 :       0.0000   -0.3333    0.3333
  band No.  band energies     occupation
    247      -0.0917      1.00000
    248      -0.0808      1.00000
    249       7.8243      0.00000
    250       8.0087      0.00000
 k-point     6 :      -0.3333   -0.3333    0.3333
  band No.  band energies     occupation
    247      -0.0890      1.00000
    248      -0.0781      1.00000
    249       7.9024      0.00000
    250       8.0593      0.00000
 spin component 2
 k-point     1 :       0.0000    0.0000    0.0000
  band No.  band energies     occupation
    239       0.2055      1.00000
    240       0.2076      1.00000
    241       6.3564      0.00000
    242       6.3590      0.00000
 k-point     2 :       0.0000    0.5000    0.0000
  band No.  band energies     occupation
    239       0.2035      1.00000
    240       0.2081      1.00000
    241       6.3558      0.00000
    242       6.3570      0.00000
 k-point     3 :       0.0000    0.0000    0.5000
  band No.  band energies     occupation
    239       0.2045      1.00000
    240       0.2078      1.00000
    241       6.3540      0.00000
    242       6.3573      0.00000
 k-point     4 :       0.0000    0.5000    0.5000
  band No.  band energies     occupation
    239       0.2049      1.00000
    240       0.2066      1.00000
    241       6.3549      0.00000
    242       6.3578      0.00000
 k-point     5 :       0.0000   -0.3333    0.3333
  band No.  band energies     occupation
    239       0.2039      1.00000
    240       0.2062      1.00000
    241       6.3548      0.00000
    242       6.3574      0.00000
 k-point     6 :      -0.3333   -0.3333    0.3333
  band No.  band energies     occupation
    239       0.2051      1.00000
    240       0.2092      1.00000
    241       6.3525      0.00000
    242       6.3562      0.00000
```

The valence top lies at (-0.333, -0.333, 0.333) in spin 2 and the conduction bottom at (-0.333, -0.333, 0.333) in spin 2, so the gap is 6.3525 − 0.2092 = 6.143 eV. Among these points the least direct gap is 6.143 eV, at (-0.333, -0.333, 0.333). At the same settings the hybrid thus changes the gap by +1.022 eV. Those settings, with no rVV10, a lower cutoff and fewer points, take the gap from r²SCAN+rVV10+U's 5.109 to 5.121 eV, which no error bar here covers. Against the gap of the spectrum's own bands, HSE06's lies 6.1433 − 5.1089 = 1.0344 eV higher. Moving all their empty levels up by that puts their least direct gap at 5.110 + 1.034 = 6.14 eV.

These are the gaps within each spin, from the levels of those two runs.

| Spin | r²SCAN+U (eV) | HSE06 (eV) | Change |
| --- | --- | --- | --- |
| 1 | 5.858 | 7.067 | +1.209 |
| 2 | 5.121 | 6.143 | +1.022 |

For an error bar both were run again on a 1×1×1 mesh. First r²SCAN+U, then HSE06:

```
 spin component 2
 k-point     1 :       0.0000    0.0000    0.0000
  band No.  band energies     occupation
    239       1.0272      1.00000
    240       1.0289      1.00000
    241       6.1514      0.00000
    242       6.1549      0.00000
 spin component 2
 k-point     3 :      -0.3333   -0.3333    0.3333
  band No.  band energies     occupation
    239       1.0240      1.00000
    240       1.0283      1.00000
    241       6.1494      0.00000
    242       6.1518      0.00000
```

```
 spin component 2
 k-point     3 :      -0.3333   -0.3333    0.3333
  band No.  band energies     occupation
    239       0.2072      1.00000
    240       0.2112      1.00000
    241       6.3525      0.00000
    242       6.3563      0.00000
```

Here the gaps are 6.1494 − 1.0289 = 5.120 eV and 6.3525 − 0.2112 = 6.141 eV, so the hybrid's change is +1.021 eV. HSE06's gaps on the two meshes differ by |6.1433 − 6.1413| = 0.0020 eV.

Spin–orbit coupling was left out, since without a U no p, d or f shell of arsenic or a heavier element makes up 5% of either band edge.

#### Which transitions are allowed

A transition's oscillator strength along an axis is f = ΔE |r|² / (ħ²/2m), with r the dipole between its two states, read from VASP's file WAVEDER. It is added up over degenerate levels, for one spin. ħ²/2m is 3.810 eV Å². Here and below, physical constants are CODATA's. V1 is the highest filled band and C1 the lowest empty one. Here a transition counts as allowed if f reaches 0.05 along some axis, as forbidden if it stays under 0.001, and as weak in between. These are the lowest at the points of the further run, among those from at most the 11 highest filled bands to at most the 7 lowest empty ones, with r²SCAN+rVV10+U's own energies.

At (0, 0.5, 0):

| ΔE (eV) | Spin | From | To | r² along x, y, z (Å²) | f along x | f along y | f along z | Kind |
| --- | --- | --- | --- | --- | --- | --- | --- | --- |
| 5.110 | 2 | V1 (Ni d 80% and F p 18%) | C1 (Ni d 90%) | 0.0001, 0.0000, 0.0000 | 0.0001 | 0.0000 | 0.0000 | forbidden |
| 5.113 | 2 | V1 (Ni d 80% and F p 18%) | C2 (Ni d 90%) | 0.0001, 0.0000, 0.0001 | 0.0001 | 0.0000 | 0.0001 | forbidden |
| 5.117 | 2 | V2 (Ni d 81% and F p 17%) | C1 (Ni d 90%) | 0.0001, 0.0002, 0.0000 | 0.0001 | 0.0002 | 0.0000 | forbidden |
| 5.120 | 2 | V2 (Ni d 81% and F p 17%) | C2 (Ni d 90%) | 0.0001, 0.0000, 0.0000 | 0.0002 | 0.0000 | 0.0000 | forbidden |
| 5.145 | 2 | V3 (Ni d 81% and F p 17%) | C1 (Ni d 90%) | 0.0003, 0.0002, 0.0000 | 0.0004 | 0.0003 | 0.0000 | forbidden |
| 5.148 | 2 | V3 (Ni d 81% and F p 17%) | C2 (Ni d 90%) | 0.0002, 0.0000, 0.0000 | 0.0002 | 0.0000 | 0.0000 | forbidden |
| 5.153 | 2 | V4 (Ni d 82% and F p 16%) | C1 (Ni d 90%) | 0.0000, 0.0000, 0.0000 | 0.0000 | 0.0000 | 0.0000 | forbidden |
| 5.156 | 2 | V4 (Ni d 82% and F p 16%) | C2 (Ni d 90%) | 0.0002, 0.0000, 0.0000 | 0.0002 | 0.0000 | 0.0000 | forbidden |
| 5.179 | 2 | V5 (Ni d 81% and F p 17%) | C1 (Ni d 90%) | 0.0009, 0.0001, 0.0000 | 0.0013 | 0.0001 | 0.0000 | weak |
| 5.182 | 2 | V5 (Ni d 81% and F p 17%) | C2 (Ni d 90%) | 0.0004, 0.0001, 0.0000 | 0.0006 | 0.0001 | 0.0000 | forbidden |
| 5.183 | 2 | V6 (Ni d 83% and F p 16%) | C1 (Ni d 90%) | 0.0005, 0.0000, 0.0000 | 0.0007 | 0.0000 | 0.0000 | forbidden |
| 5.186 | 2 | V6 (Ni d 83% and F p 16%) | C2 (Ni d 90%) | 0.0003, 0.0001, 0.0000 | 0.0004 | 0.0001 | 0.0000 | forbidden |

At (0, -0.333, 0.333):

| ΔE (eV) | Spin | From | To | r² along x, y, z (Å²) | f along x | f along y | f along z | Kind |
| --- | --- | --- | --- | --- | --- | --- | --- | --- |
| 5.110 | 2 | V1 (Ni d 80% and F p 18%) | C1 (Ni d 90%) | 0.0000, 0.0000, 0.0000 | 0.0001 | 0.0000 | 0.0000 | forbidden |
| 5.114 | 2 | V1 (Ni d 80% and F p 18%) | C2 (Ni d 90%) | 0.0000, 0.0000, 0.0000 | 0.0000 | 0.0000 | 0.0001 | forbidden |
| 5.114 | 2 | V2 (Ni d 81% and F p 17%) | C1 (Ni d 90%) | 0.0000, 0.0001, 0.0000 | 0.0001 | 0.0001 | 0.0000 | forbidden |
| 5.118 | 2 | V2 (Ni d 81% and F p 17%) | C2 (Ni d 90%) | 0.0002, 0.0000, 0.0000 | 0.0003 | 0.0000 | 0.0000 | forbidden |
| 5.143 | 2 | V3 (Ni d 81% and F p 17%) | C1 (Ni d 90%) | 0.0003, 0.0001, 0.0000 | 0.0005 | 0.0002 | 0.0001 | forbidden |
| 5.147 | 2 | V3 (Ni d 81% and F p 17%) | C2 (Ni d 90%) | 0.0002, 0.0000, 0.0000 | 0.0002 | 0.0000 | 0.0000 | forbidden |
| 5.156 | 2 | V4 (Ni d 83% and F p 16%) | C1 (Ni d 90%) | 0.0000, 0.0001, 0.0000 | 0.0000 | 0.0001 | 0.0000 | forbidden |
| 5.160 | 2 | V4 (Ni d 83% and F p 16%) | C2 (Ni d 90%) | 0.0000, 0.0000, 0.0000 | 0.0000 | 0.0000 | 0.0000 | forbidden |
| 5.179 | 2 | V5 (Ni d 81% and F p 17%) | C1 (Ni d 90%) | 0.0003, 0.0000, 0.0000 | 0.0004 | 0.0001 | 0.0000 | forbidden |
| 5.182 | 2 | V6 (Ni d 82% and F p 17%) | C1 (Ni d 90%) | 0.0010, 0.0001, 0.0000 | 0.0014 | 0.0001 | 0.0000 | weak |
| 5.183 | 2 | V5 (Ni d 81% and F p 17%) | C2 (Ni d 90%) | 0.0008, 0.0001, 0.0000 | 0.0011 | 0.0002 | 0.0000 | weak |
| 5.186 | 2 | V6 (Ni d 82% and F p 17%) | C2 (Ni d 90%) | 0.0001, 0.0000, 0.0000 | 0.0001 | 0.0001 | 0.0000 | forbidden |

At (-0.333, -0.333, 0.333):

| ΔE (eV) | Spin | From | To | r² along x, y, z (Å²) | f along x | f along y | f along z | Kind |
| --- | --- | --- | --- | --- | --- | --- | --- | --- |
| 5.110 | 2 | V1 (Ni d 80% and F p 18%) | C1 (Ni d 90%) | 0.0001, 0.0000, 0.0000 | 0.0001 | 0.0001 | 0.0000 | forbidden |
| 5.113 | 2 | V1 (Ni d 80% and F p 18%) | C2 (Ni d 90%) | 0.0000, 0.0000, 0.0001 | 0.0000 | 0.0000 | 0.0001 | forbidden |
| 5.114 | 2 | V2 (Ni d 81% and F p 17%) | C1 (Ni d 90%) | 0.0000, 0.0000, 0.0001 | 0.0000 | 0.0000 | 0.0001 | forbidden |
| 5.117 | 2 | V2 (Ni d 81% and F p 17%) | C2 (Ni d 90%) | 0.0001, 0.0000, 0.0000 | 0.0001 | 0.0000 | 0.0000 | forbidden |
| 5.143 | 2 | V3 (Ni d 81% and F p 17%) | C1 (Ni d 90%) | 0.0002, 0.0000, 0.0000 | 0.0003 | 0.0001 | 0.0000 | forbidden |
| 5.146 | 2 | V3 (Ni d 81% and F p 17%) | C2 (Ni d 90%) | 0.0001, 0.0000, 0.0000 | 0.0002 | 0.0000 | 0.0001 | forbidden |
| 5.158 | 2 | V4 (Ni d 83% and F p 15%) | C1 (Ni d 90%) | 0.0000, 0.0000, 0.0001 | 0.0001 | 0.0000 | 0.0001 | forbidden |
| 5.160 | 2 | V4 (Ni d 83% and F p 15%) | C2 (Ni d 90%) | 0.0000, 0.0000, 0.0000 | 0.0001 | 0.0000 | 0.0001 | forbidden |
| 5.180 | 2 | V5 (Ni d 82% and F p 17%) | C1 (Ni d 90%) | 0.0001, 0.0001, 0.0000 | 0.0001 | 0.0001 | 0.0000 | forbidden |
| 5.183 | 2 | V5 (Ni d 82% and F p 17%) | C2 (Ni d 90%) | 0.0015, 0.0002, 0.0000 | 0.0020 | 0.0002 | 0.0000 | weak |
| 5.183 | 2 | V6 (Ni d 82% and F p 16%) | C1 (Ni d 90%) | 0.0013, 0.0002, 0.0000 | 0.0018 | 0.0002 | 0.0000 | weak |
| 5.186 | 2 | V6 (Ni d 82% and F p 16%) | C2 (Ni d 90%) | 0.0001, 0.0000, 0.0000 | 0.0002 | 0.0000 | 0.0000 | forbidden |

At Γ:

| ΔE (eV) | Spin | From | To | r² along x, y, z (Å²) | f along x | f along y | f along z | Kind |
| --- | --- | --- | --- | --- | --- | --- | --- | --- |
| 5.111 | 2 | V1 (Ni d 79% and F p 18%) | C1 (Ni d 91%) | 0.0001, 0.0000, 0.0000 | 0.0001 | 0.0000 | 0.0000 | forbidden |
| 5.113 | 2 | V2 (Ni d 79% and F p 18%) | C1 (Ni d 91%) | 0.0000, 0.0000, 0.0000 | 0.0000 | 0.0000 | 0.0001 | forbidden |
| 5.115 | 2 | V1 (Ni d 79% and F p 18%) | C2 (Ni d 90%) | 0.0001, 0.0000, 0.0000 | 0.0002 | 0.0000 | 0.0001 | forbidden |
| 5.118 | 2 | V2 (Ni d 79% and F p 18%) | C2 (Ni d 90%) | 0.0000, 0.0000, 0.0000 | 0.0000 | 0.0000 | 0.0000 | forbidden |
| 5.149 | 2 | V3 (Ni d 82% and F p 16%) | C1 (Ni d 91%) | 0.0000, 0.0000, 0.0000 | 0.0000 | 0.0000 | 0.0000 | forbidden |
| 5.154 | 2 | V3 (Ni d 82% and F p 16%) | C2 (Ni d 90%) | 0.0001, 0.0000, 0.0000 | 0.0002 | 0.0000 | 0.0001 | forbidden |
| 5.155 | 2 | V4 (Ni d 83% and F p 16%) | C1 (Ni d 91%) | 0.0001, 0.0000, 0.0001 | 0.0001 | 0.0001 | 0.0001 | forbidden |
| 5.159 | 2 | V4 (Ni d 83% and F p 16%) | C2 (Ni d 90%) | 0.0002, 0.0000, 0.0000 | 0.0002 | 0.0000 | 0.0000 | forbidden |
| 5.181 | 2 | V5+6 (Ni d 82% and F p 17%) | C1 (Ni d 91%) | 0.0016, 0.0003, 0.0000 | 0.0022 | 0.0004 | 0.0000 | weak |
| 5.186 | 2 | V5+6 (Ni d 82% and F p 17%) | C2 (Ni d 90%) | 0.0009, 0.0002, 0.0000 | 0.0013 | 0.0002 | 0.0000 | weak |
| 5.272 | 2 | V7 (Ni d 87% and F p 12%) | C1 (Ni d 91%) | 0.0000, 0.0000, 0.0000 | 0.0000 | 0.0000 | 0.0000 | forbidden |
| 5.277 | 2 | V7 (Ni d 87% and F p 12%) | C2 (Ni d 90%) | 0.0000, 0.0000, 0.0000 | 0.0000 | 0.0000 | 0.0000 | forbidden |

The lowest transition, at (0, 0.5, 0), goes from Ni d 80% and F p 18% to Ni d 90%. It is forbidden. None of the transitions listed is allowed.

#### The spectrum

These are rows of VASP's imaginary part, every 0.1 eV and then every 0.5, on the 2×2×2 mesh, from just under the gap, before any shift.

```
  frequency dependent IMAGINARY DIELECTRIC FUNCTION (independent particle, no local field effects) density-density
     E(ev)      X         Y         Z
    4.900000    0.000014    0.000006    0.000005
    5.000000    0.000718    0.000225    0.000152
    5.100000    0.006767    0.001551    0.000797
    5.200000    0.010997    0.003178    0.002018
    5.300000    0.003663    0.006514    0.006881
    5.400000    0.000767    0.004273    0.004874
    5.500000    0.001166    0.004202    0.004501
    5.600000    0.004241    0.011081    0.012059
    5.700000    0.003311    0.005444    0.005955
    5.800000    0.002349    0.001961    0.001909
    5.900000    0.001929    0.001256    0.001159
    6.000000    0.004550    0.005010    0.005060
    6.100000    0.008655    0.008382    0.008303
    6.200000    0.008930    0.008373    0.008270
    6.300000    0.013929    0.015752    0.016095
    6.400000    0.019432    0.014575    0.013477
    6.500000    0.031816    0.013616    0.012682
    6.600000    0.067219    0.031577    0.029375
    6.700000    0.112998    0.076073    0.067278
    6.800000    0.107590    0.098220    0.090013
    6.900000    0.084970    0.069233    0.067851
    7.000000    0.138813    0.121964    0.122529
    7.100000    0.395677    0.454312    0.460770
    7.200000    0.862053    0.572565    0.533139
    7.300000    1.002659    0.403360    0.315357
    7.400000    0.668700    0.289017    0.237880
    7.500000    0.563945    0.294568    0.272367
    7.600000    0.511745    0.449741    0.449704
    7.700000    0.356433    0.561743    0.552390
    7.800000    0.448885    0.550854    0.477109
    7.900000    0.814268    0.622922    0.640895
    8.000000    0.920282    0.838846    0.989334
    8.100000    1.005336    1.134448    1.250918
    8.200000    1.074407    1.161451    1.114037
    8.300000    1.253961    1.170832    0.970521
    8.400000    1.484726    1.311136    1.181065
    8.500000    1.433951    1.245889    1.296055
    8.600000    1.314490    1.113103    1.135244
    8.700000    1.139393    0.955434    0.955563
    8.800000    0.942157    0.794226    0.774497
    8.900000    0.802080    0.675172    0.693739
    9.000000    0.755491    0.643128    0.613796
    9.100000    0.718651    0.680818    0.596755
    9.200000    0.771067    0.844815    0.816568
    9.300000    0.942914    1.070949    1.090387
    9.400000    1.023323    1.180669    1.226503
    9.500000    1.044944    1.190779    1.297342
    9.600000    1.134694    1.425073    1.518498
    9.700000    1.232337    1.748116    1.725813
    9.800000    1.235967    1.638649    1.699072
    9.900000    1.332770    1.485148    1.512805
   10.000000    1.438144    1.571900    1.530428
   10.100000    1.665533    1.784030    1.782249
   10.200000    1.921646    1.817607    1.967883
   10.300000    2.134897    2.017057    1.971235
   10.400000    2.306846    2.069047    1.976490
   10.500000    2.350946    1.975445    1.977472
   10.600000    2.202764    1.878394    1.971363
   10.700000    2.112532    1.945628    1.916521
   10.800000    2.030275    2.088692    2.002883
   10.900000    2.080189    2.206774    2.155203
   11.000000    2.231899    2.262934    2.236715
   11.100000    2.357005    2.212103    2.164169
   11.200000    2.226319    1.959570    2.004638
   11.300000    2.118039    1.963230    1.919377
   11.400000    2.223934    2.272975    2.142185
   11.500000    2.295980    2.419537    2.373832
   11.600000    2.199852    2.212322    2.256704
   11.700000    2.057705    2.172752    2.187859
   11.800000    2.058256    2.208226    2.242551
   11.900000    2.064906    2.156274    2.269788
   12.000000    2.028316    2.148000    2.241118
   12.100000    2.148243    2.171762    2.226488
   12.200000    2.124594    2.178514    2.214954
   12.300000    1.959976    1.963763    1.940956
   12.400000    2.073921    1.956009    1.930433
   12.500000    2.207713    2.119566    2.066161
   12.600000    2.035314    2.161289    2.146797
   12.700000    1.847862    2.022838    2.131600
   12.800000    1.846702    1.937822    1.964067
   12.900000    1.947164    2.010773    1.869405
   13.000000    1.921826    2.037178    1.935505
   13.100000    2.032439    2.263987    2.309013
   13.200000    2.094374    2.444444    2.469171
   13.300000    2.005651    2.325762    2.330116
   13.400000    2.062268    2.199913    2.277842
   13.500000    2.429187    2.207754    2.343397
   13.600000    3.071539    2.364919    2.427973
   13.700000    3.355852    2.632146    2.526702
   13.800000    3.274219    2.865395    2.677991
   13.900000    3.557861    3.136142    2.917689
   14.000000    3.535689    3.458167    3.357390
   14.100000    3.888972    4.156637    4.274150
   14.200000    4.010557    4.545822    4.625662
   14.300000    4.319520    4.302120    4.312102
   14.400000    4.609381    3.861101    4.058102
   14.500000    5.681560    4.444300    4.342919
   14.600000    5.198606    4.585154    4.630240
   14.700000    3.840976    4.141662    4.180092
   14.800000    3.403295    3.937268    3.710117
   14.900000    3.589798    4.028163    4.018194
   15.000000    3.835722    4.169025    4.467075
   15.100000    3.296920    4.045887    4.192187
   15.500000    3.682382    3.325642    3.447688
   16.000000    2.807808    2.847080    2.774543
   16.500000    2.751464    2.558521    2.420473
   17.000000    2.319765    2.521258    2.578602
   17.500000    1.961443    2.082738    1.995047
   18.000000    1.875044    1.747385    1.785236
   18.500000    1.501782    1.419103    1.436635
   19.000000    1.380592    1.506856    1.595610
   19.500000    1.148837    1.188101    1.177569
   20.000000    1.108807    1.043862    1.025144
   20.500000    0.851722    0.849370    0.882427
   21.000000    0.720647    0.761985    0.720927
   21.500000    0.726248    0.678010    0.685146
   22.000000    0.660858    0.611938    0.641474
   22.500000    0.644151    0.633332    0.625202
   23.000000    0.676212    0.627588    0.614872
   23.500000    0.669049    0.700958    0.703410
```

Every transition under 30 eV was moved up by the 1.034 eV that brings the gap to HSE06's, with its dipole kept, and ε₁ was found again. That takes the mean static permittivity from 2.39 to 2.29, with principal values from 2.29 to 2.31.

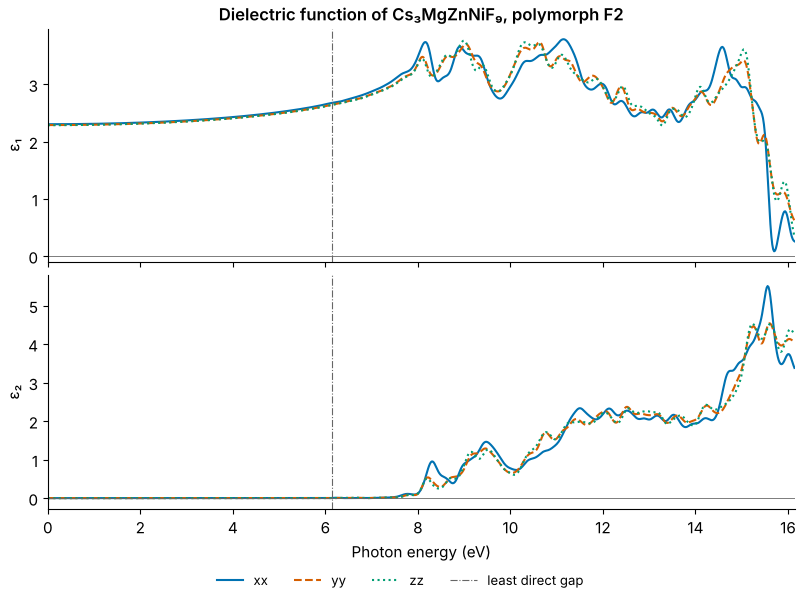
The real (top) and imaginary (bottom) diagonal parts of the dielectric tensor from independent transitions in r²SCAN+rVV10+U, moved up by 1.03 eV to HSE06's gap, smoothed by 0.05 eV.

The table gives the tensor that results, in the axes above, each value as a mean over 0.02 eV. The complex index is n + ik = √ε, the absorption coefficient is α = 4πk/λ, and the reflectance face on is |(√ε − 1)/(√ε + 1)|². In the table n, k and α are those of the mean of the tensor's diagonal, and R is the mean over its three principal polarisations.

| Energy (eV) | ε₁ xx | ε₁ yy | ε₁ zz | ε₁ xy | ε₁ xz | ε₁ yz | ε₂ xx | ε₂ yy | ε₂ zz | ε₂ xy | ε₂ xz | ε₂ yz | n | k | α (1/µm) | R (%) |
| --- | --- | --- | --- | --- | --- | --- | --- | --- | --- | --- | --- | --- | --- | --- | --- | --- |
| 0.0 | 2.30 | 2.29 | 2.29 | -0.01 | 0.00 | 0.00 | 0.00 | 0.00 | 0.00 | 0.00 | 0.00 | 0.00 | 1.514 | 0.000 | 0.00 | 4.2 |
| 0.5 | 2.30 | 2.29 | 2.29 | -0.01 | 0.00 | 0.00 | 0.00 | 0.00 | 0.00 | 0.00 | 0.00 | 0.00 | 1.515 | 0.000 | 0.00 | 4.2 |
| 1.0 | 2.31 | 2.29 | 2.29 | -0.01 | 0.00 | 0.00 | 0.00 | 0.00 | 0.00 | 0.00 | 0.00 | 0.00 | 1.516 | 0.000 | 0.00 | 4.2 |
| 1.5 | 2.32 | 2.30 | 2.30 | -0.01 | 0.00 | 0.00 | 0.00 | 0.00 | 0.00 | 0.00 | 0.00 | 0.00 | 1.519 | 0.000 | 0.00 | 4.2 |
| 2.0 | 2.33 | 2.32 | 2.31 | -0.01 | 0.00 | 0.00 | 0.00 | 0.00 | 0.00 | 0.00 | 0.00 | 0.00 | 1.523 | 0.000 | 0.00 | 4.3 |
| 2.5 | 2.35 | 2.33 | 2.33 | -0.01 | 0.00 | 0.00 | 0.00 | 0.00 | 0.00 | 0.00 | 0.00 | 0.00 | 1.529 | 0.000 | 0.00 | 4.4 |
| 3.0 | 2.37 | 2.35 | 2.35 | -0.01 | 0.00 | 0.00 | 0.00 | 0.00 | 0.00 | 0.00 | 0.00 | 0.00 | 1.535 | 0.000 | 0.00 | 4.5 |
| 3.5 | 2.40 | 2.38 | 2.38 | -0.01 | 0.00 | 0.00 | 0.00 | 0.00 | 0.00 | 0.00 | 0.00 | 0.00 | 1.544 | 0.000 | 0.00 | 4.6 |
| 4.0 | 2.43 | 2.41 | 2.41 | -0.01 | 0.00 | 0.00 | 0.00 | 0.00 | 0.00 | 0.00 | 0.00 | 0.00 | 1.554 | 0.000 | 0.00 | 4.7 |
| 4.5 | 2.47 | 2.45 | 2.44 | -0.01 | 0.00 | 0.00 | 0.00 | 0.00 | 0.00 | 0.00 | 0.00 | 0.00 | 1.566 | 0.000 | 0.00 | 4.9 |
| 5.0 | 2.51 | 2.49 | 2.49 | -0.01 | 0.00 | 0.00 | 0.00 | 0.00 | 0.00 | 0.00 | 0.00 | 0.00 | 1.581 | 0.000 | 0.00 | 5.1 |
| 5.2 | 2.54 | 2.51 | 2.51 | -0.01 | 0.00 | 0.00 | 0.00 | 0.00 | 0.00 | 0.00 | 0.00 | 0.00 | 1.587 | 0.000 | 0.00 | 5.2 |
| 5.3 | 2.55 | 2.52 | 2.52 | -0.01 | 0.00 | 0.00 | 0.00 | 0.00 | 0.00 | 0.00 | 0.00 | 0.00 | 1.591 | 0.000 | 0.00 | 5.2 |
| 5.4 | 2.56 | 2.54 | 2.53 | -0.01 | 0.00 | 0.00 | 0.00 | 0.00 | 0.00 | 0.00 | 0.00 | 0.00 | 1.595 | 0.000 | 0.00 | 5.3 |
| 5.5 | 2.57 | 2.55 | 2.54 | -0.01 | 0.00 | 0.00 | 0.00 | 0.00 | 0.00 | 0.00 | 0.00 | 0.00 | 1.599 | 0.000 | 0.00 | 5.3 |
| 5.6 | 2.59 | 2.56 | 2.56 | -0.01 | 0.00 | 0.00 | 0.00 | 0.00 | 0.00 | 0.00 | 0.00 | 0.00 | 1.603 | 0.000 | 0.00 | 5.4 |
| 5.7 | 2.60 | 2.57 | 2.57 | -0.01 | 0.00 | 0.00 | 0.00 | 0.00 | 0.00 | 0.00 | 0.00 | 0.00 | 1.607 | 0.000 | 0.00 | 5.4 |
| 5.8 | 2.62 | 2.59 | 2.58 | -0.01 | 0.00 | 0.00 | 0.00 | 0.00 | 0.00 | 0.00 | 0.00 | 0.00 | 1.611 | 0.000 | 0.00 | 5.5 |
| 5.9 | 2.63 | 2.60 | 2.60 | -0.01 | 0.00 | 0.00 | 0.00 | 0.00 | 0.00 | 0.00 | 0.00 | 0.00 | 1.616 | 0.000 | 0.00 | 5.5 |
| 6.0 | 2.65 | 2.62 | 2.61 | -0.01 | 0.00 | 0.00 | 0.00 | 0.00 | 0.00 | 0.00 | 0.00 | 0.00 | 1.621 | 0.000 | 0.00 | 5.6 |
| 6.1 | 2.67 | 2.64 | 2.63 | -0.01 | 0.00 | 0.00 | 0.00 | 0.00 | 0.00 | 0.00 | 0.00 | 0.00 | 1.627 | 0.000 | 0.00 | 5.7 |
| 6.2 | 2.68 | 2.65 | 2.65 | -0.01 | 0.00 | 0.00 | 0.01 | 0.00 | 0.00 | 0.00 | 0.00 | 0.00 | 1.631 | 0.002 | 0.10 | 5.8 |
| 6.3 | 2.69 | 2.67 | 2.67 | -0.01 | 0.00 | 0.00 | 0.01 | 0.01 | 0.00 | 0.00 | 0.00 | 0.00 | 1.636 | 0.002 | 0.10 | 5.8 |
| 6.4 | 2.72 | 2.69 | 2.68 | -0.01 | 0.00 | 0.00 | 0.00 | 0.01 | 0.01 | 0.00 | 0.00 | 0.00 | 1.641 | 0.001 | 0.09 | 5.9 |
| 6.5 | 2.74 | 2.71 | 2.70 | -0.01 | 0.00 | 0.00 | 0.00 | 0.00 | 0.00 | 0.00 | 0.00 | 0.00 | 1.648 | 0.001 | 0.05 | 6.0 |
| 6.6 | 2.76 | 2.73 | 2.72 | -0.01 | 0.00 | 0.00 | 0.00 | 0.01 | 0.01 | 0.00 | 0.00 | 0.00 | 1.655 | 0.002 | 0.16 | 6.1 |
| 6.7 | 2.79 | 2.74 | 2.74 | -0.02 | 0.00 | 0.00 | 0.00 | 0.01 | 0.01 | 0.00 | 0.00 | 0.00 | 1.660 | 0.002 | 0.14 | 6.2 |
| 6.8 | 2.81 | 2.77 | 2.76 | -0.02 | 0.00 | 0.00 | 0.00 | 0.00 | 0.00 | 0.00 | 0.00 | 0.00 | 1.667 | 0.001 | 0.05 | 6.3 |
| 6.9 | 2.84 | 2.80 | 2.79 | -0.02 | 0.00 | 0.00 | 0.00 | 0.00 | 0.00 | 0.00 | 0.00 | 0.00 | 1.676 | 0.000 | 0.03 | 6.4 |
| 7.0 | 2.87 | 2.83 | 2.82 | -0.02 | 0.00 | 0.00 | 0.00 | 0.00 | 0.00 | 0.00 | 0.00 | 0.00 | 1.685 | 0.001 | 0.06 | 6.5 |
| 7.1 | 2.91 | 2.86 | 2.85 | -0.02 | 0.00 | 0.00 | 0.01 | 0.01 | 0.01 | 0.00 | 0.00 | 0.00 | 1.694 | 0.002 | 0.17 | 6.6 |
| 7.2 | 2.94 | 2.89 | 2.88 | -0.02 | 0.00 | 0.00 | 0.01 | 0.01 | 0.01 | 0.00 | 0.00 | 0.00 | 1.704 | 0.002 | 0.16 | 6.8 |
| 7.3 | 2.99 | 2.92 | 2.92 | -0.03 | 0.00 | 0.00 | 0.01 | 0.01 | 0.01 | 0.00 | 0.00 | 0.00 | 1.715 | 0.004 | 0.28 | 6.9 |
| 7.4 | 3.03 | 2.96 | 2.95 | -0.03 | 0.00 | 0.00 | 0.02 | 0.02 | 0.02 | 0.00 | 0.00 | 0.00 | 1.726 | 0.005 | 0.35 | 7.1 |
| 7.5 | 3.09 | 3.00 | 2.99 | -0.03 | 0.00 | 0.00 | 0.03 | 0.01 | 0.01 | -0.01 | 0.00 | 0.00 | 1.740 | 0.005 | 0.37 | 7.3 |
| 7.6 | 3.16 | 3.07 | 3.05 | -0.03 | 0.00 | 0.00 | 0.05 | 0.02 | 0.02 | -0.01 | 0.00 | 0.00 | 1.759 | 0.009 | 0.70 | 7.6 |
| 7.7 | 3.20 | 3.13 | 3.11 | -0.03 | 0.00 | 0.00 | 0.10 | 0.06 | 0.05 | -0.02 | 0.00 | 0.00 | 1.775 | 0.020 | 1.56 | 7.8 |
| 7.8 | 3.23 | 3.16 | 3.15 | -0.02 | 0.00 | 0.00 | 0.12 | 0.10 | 0.09 | -0.01 | 0.00 | 0.00 | 1.783 | 0.028 | 2.24 | 7.9 |
| 7.9 | 3.31 | 3.20 | 3.19 | -0.04 | 0.00 | 0.00 | 0.09 | 0.08 | 0.07 | 0.00 | 0.00 | 0.00 | 1.798 | 0.022 | 1.79 | 8.1 |
| 8.0 | 3.48 | 3.36 | 3.35 | -0.05 | 0.00 | 0.00 | 0.11 | 0.08 | 0.08 | 0.00 | 0.00 | 0.00 | 1.842 | 0.025 | 2.02 | 8.8 |
| 8.1 | 3.70 | 3.54 | 3.51 | -0.07 | 0.00 | 0.00 | 0.28 | 0.32 | 0.34 | 0.02 | 0.00 | 0.00 | 1.895 | 0.082 | 6.74 | 9.6 |
| 8.2 | 3.77 | 3.31 | 3.24 | -0.18 | 0.00 | 0.00 | 0.69 | 0.59 | 0.57 | -0.05 | 0.00 | -0.01 | 1.863 | 0.166 | 13.81 | 9.4 |
| 8.3 | 3.38 | 3.13 | 3.10 | -0.09 | 0.00 | 0.00 | 1.03 | 0.46 | 0.37 | -0.23 | 0.00 | 0.00 | 1.798 | 0.172 | 14.48 | 8.6 |
| 8.4 | 3.01 | 3.18 | 3.21 | 0.07 | 0.00 | 0.00 | 0.79 | 0.32 | 0.25 | -0.18 | 0.00 | 0.00 | 1.775 | 0.127 | 10.83 | 8.1 |
| 8.5 | 3.09 | 3.34 | 3.37 | 0.10 | 0.00 | 0.00 | 0.57 | 0.28 | 0.25 | -0.11 | 0.00 | 0.00 | 1.810 | 0.101 | 8.70 | 8.5 |
| 8.6 | 3.14 | 3.49 | 3.53 | 0.14 | 0.00 | 0.00 | 0.54 | 0.38 | 0.37 | -0.06 | 0.00 | 0.00 | 1.844 | 0.117 | 10.22 | 9.0 |
| 8.7 | 3.20 | 3.49 | 3.49 | 0.13 | 0.01 | 0.00 | 0.41 | 0.55 | 0.55 | 0.05 | 0.00 | 0.00 | 1.847 | 0.136 | 12.01 | 9.1 |
| 8.8 | 3.50 | 3.48 | 3.48 | 0.02 | 0.00 | 0.00 | 0.37 | 0.55 | 0.48 | 0.10 | 0.01 | 0.00 | 1.871 | 0.125 | 11.12 | 9.4 |
| 8.9 | 3.71 | 3.57 | 3.68 | -0.08 | -0.01 | -0.01 | 0.69 | 0.59 | 0.57 | 0.04 | 0.00 | -0.01 | 1.918 | 0.161 | 14.52 | 10.2 |
| 9.0 | 3.56 | 3.71 | 3.81 | -0.05 | 0.00 | 0.01 | 0.91 | 0.73 | 0.84 | -0.04 | -0.02 | -0.02 | 1.934 | 0.214 | 19.56 | 10.6 |
| 9.1 | 3.53 | 3.68 | 3.61 | -0.01 | 0.02 | 0.01 | 0.97 | 1.05 | 1.21 | -0.05 | -0.01 | 0.02 | 1.920 | 0.281 | 25.88 | 10.8 |
| 9.2 | 3.49 | 3.45 | 3.26 | 0.00 | 0.01 | -0.01 | 1.05 | 1.17 | 1.19 | -0.02 | 0.01 | 0.01 | 1.869 | 0.305 | 28.44 | 10.2 |
| 9.3 | 3.52 | 3.36 | 3.24 | -0.04 | -0.01 | -0.01 | 1.17 | 1.14 | 0.98 | -0.05 | 0.01 | 0.00 | 1.860 | 0.295 | 27.84 | 10.0 |
| 9.4 | 3.40 | 3.30 | 3.38 | 0.01 | -0.01 | 0.00 | 1.42 | 1.27 | 1.09 | -0.09 | 0.00 | -0.01 | 1.864 | 0.339 | 32.29 | 10.4 |
| 9.5 | 3.08 | 3.06 | 3.20 | 0.02 | 0.00 | 0.00 | 1.48 | 1.29 | 1.30 | -0.03 | 0.00 | 0.00 | 1.804 | 0.376 | 36.20 | 9.8 |
| 9.6 | 2.89 | 2.93 | 2.94 | -0.03 | 0.00 | 0.00 | 1.36 | 1.15 | 1.20 | -0.09 | 0.00 | 0.00 | 1.745 | 0.355 | 34.55 | 8.9 |
| 9.7 | 2.77 | 2.87 | 2.87 | 0.06 | 0.01 | 0.01 | 1.20 | 1.01 | 1.01 | -0.13 | 0.00 | 0.00 | 1.713 | 0.314 | 30.85 | 8.2 |
| 9.8 | 2.74 | 2.89 | 2.89 | 0.12 | 0.00 | 0.00 | 1.01 | 0.85 | 0.83 | -0.07 | 0.01 | 0.01 | 1.706 | 0.263 | 26.14 | 7.7 |
| 9.9 | 2.83 | 3.00 | 3.03 | 0.10 | 0.00 | 0.00 | 0.84 | 0.71 | 0.71 | -0.01 | 0.00 | 0.00 | 1.732 | 0.217 | 21.77 | 7.8 |
| 10.0 | 2.97 | 3.18 | 3.15 | 0.07 | 0.00 | 0.00 | 0.77 | 0.65 | 0.65 | 0.00 | 0.00 | 0.00 | 1.771 | 0.195 | 19.75 | 8.2 |
| 10.1 | 3.09 | 3.37 | 3.37 | 0.07 | -0.01 | 0.00 | 0.73 | 0.66 | 0.58 | -0.03 | 0.00 | 0.00 | 1.819 | 0.180 | 18.43 | 8.8 |
| 10.2 | 3.27 | 3.56 | 3.65 | 0.11 | 0.00 | 0.01 | 0.74 | 0.78 | 0.72 | -0.01 | -0.01 | 0.00 | 1.880 | 0.199 | 20.58 | 9.8 |
| 10.3 | 3.41 | 3.66 | 3.76 | 0.11 | 0.00 | 0.01 | 0.88 | 0.99 | 1.00 | 0.04 | 0.00 | 0.01 | 1.916 | 0.250 | 26.07 | 10.5 |
| 10.4 | 3.40 | 3.61 | 3.69 | 0.08 | 0.00 | -0.01 | 1.01 | 1.15 | 1.20 | 0.06 | -0.01 | 0.01 | 1.912 | 0.293 | 30.87 | 10.7 |
| 10.5 | 3.42 | 3.60 | 3.66 | 0.06 | 0.01 | -0.01 | 1.03 | 1.19 | 1.27 | 0.06 | 0.00 | -0.01 | 1.911 | 0.304 | 32.40 | 10.8 |
| 10.6 | 3.50 | 3.76 | 3.73 | 0.11 | 0.00 | 0.00 | 1.09 | 1.29 | 1.42 | 0.05 | 0.01 | -0.01 | 1.941 | 0.326 | 35.06 | 11.3 |
| 10.7 | 3.52 | 3.69 | 3.61 | 0.11 | -0.01 | 0.01 | 1.21 | 1.68 | 1.68 | 0.18 | 0.00 | 0.01 | 1.939 | 0.393 | 42.62 | 11.8 |
| 10.8 | 3.52 | 3.34 | 3.36 | -0.04 | 0.01 | -0.01 | 1.23 | 1.71 | 1.73 | 0.22 | -0.01 | 0.00 | 1.891 | 0.412 | 45.11 | 11.4 |
| 10.9 | 3.61 | 3.30 | 3.25 | -0.13 | 0.01 | 0.01 | 1.30 | 1.52 | 1.57 | 0.14 | 0.01 | -0.01 | 1.881 | 0.389 | 42.97 | 11.0 |
| 11.0 | 3.68 | 3.46 | 3.41 | -0.13 | -0.01 | 0.01 | 1.39 | 1.52 | 1.49 | 0.05 | 0.01 | 0.01 | 1.914 | 0.383 | 42.72 | 11.4 |
| 11.1 | 3.79 | 3.50 | 3.55 | -0.11 | 0.00 | -0.01 | 1.57 | 1.74 | 1.69 | 0.02 | 0.01 | 0.00 | 1.948 | 0.428 | 48.11 | 12.2 |
| 11.2 | 3.79 | 3.41 | 3.45 | -0.12 | -0.02 | 0.00 | 1.84 | 1.79 | 1.92 | 0.00 | 0.00 | -0.02 | 1.943 | 0.476 | 54.01 | 12.6 |
| 11.3 | 3.66 | 3.42 | 3.26 | -0.12 | -0.01 | 0.01 | 2.08 | 1.94 | 1.99 | -0.07 | -0.02 | 0.00 | 1.928 | 0.519 | 59.48 | 12.8 |
| 11.4 | 3.49 | 3.23 | 3.19 | -0.03 | 0.02 | -0.01 | 2.24 | 2.07 | 1.96 | -0.08 | 0.00 | 0.01 | 1.899 | 0.550 | 63.60 | 12.7 |
| 11.5 | 3.22 | 3.05 | 3.11 | -0.05 | -0.01 | 0.00 | 2.37 | 2.02 | 1.99 | -0.05 | 0.02 | -0.01 | 1.859 | 0.573 | 66.74 | 12.5 |
| 11.6 | 2.98 | 3.03 | 3.06 | -0.03 | -0.01 | 0.01 | 2.25 | 1.90 | 1.97 | -0.08 | -0.02 | 0.00 | 1.826 | 0.559 | 65.67 | 12.0 |
| 11.7 | 2.91 | 3.13 | 3.01 | -0.01 | 0.01 | -0.01 | 2.14 | 1.91 | 1.94 | -0.09 | -0.01 | 0.02 | 1.822 | 0.548 | 64.99 | 11.8 |
| 11.8 | 2.91 | 3.16 | 3.11 | 0.06 | 0.00 | -0.01 | 2.05 | 2.03 | 1.94 | -0.10 | 0.01 | -0.02 | 1.833 | 0.548 | 65.52 | 11.9 |
| 11.9 | 2.99 | 3.08 | 3.09 | 0.10 | -0.01 | 0.02 | 2.05 | 2.17 | 2.11 | 0.00 | -0.01 | -0.01 | 1.840 | 0.573 | 69.16 | 12.3 |
| 12.0 | 3.02 | 2.96 | 2.97 | 0.01 | 0.02 | 0.00 | 2.17 | 2.24 | 2.22 | 0.06 | 0.00 | 0.01 | 1.830 | 0.604 | 73.48 | 12.6 |
| 12.1 | 2.90 | 2.76 | 2.77 | -0.08 | 0.00 | 0.00 | 2.34 | 2.27 | 2.22 | 0.01 | 0.02 | 0.00 | 1.792 | 0.635 | 77.84 | 12.6 |
| 12.2 | 2.65 | 2.64 | 2.68 | -0.04 | -0.01 | 0.01 | 2.30 | 2.04 | 2.06 | -0.11 | -0.01 | 0.00 | 1.741 | 0.612 | 75.69 | 11.7 |
| 12.3 | 2.66 | 2.85 | 2.78 | 0.07 | 0.01 | 0.00 | 2.13 | 1.92 | 1.93 | -0.11 | -0.01 | 0.01 | 1.756 | 0.566 | 70.61 | 11.3 |
| 12.4 | 2.73 | 3.01 | 3.00 | 0.13 | 0.00 | 0.00 | 2.18 | 2.16 | 2.03 | -0.02 | 0.01 | -0.01 | 1.805 | 0.588 | 73.93 | 12.1 |
| 12.5 | 2.63 | 2.79 | 2.90 | 0.04 | -0.01 | 0.01 | 2.29 | 2.42 | 2.34 | 0.07 | 0.01 | 0.01 | 1.790 | 0.656 | 83.10 | 12.8 |
| 12.6 | 2.47 | 2.52 | 2.63 | -0.02 | 0.00 | 0.00 | 2.24 | 2.29 | 2.31 | 0.00 | 0.00 | 0.01 | 1.726 | 0.660 | 84.31 | 12.2 |
| 12.7 | 2.42 | 2.57 | 2.62 | 0.04 | 0.00 | -0.01 | 2.10 | 2.16 | 2.19 | -0.05 | 0.00 | 0.01 | 1.712 | 0.628 | 80.79 | 11.6 |
| 12.8 | 2.52 | 2.56 | 2.63 | 0.09 | 0.00 | -0.02 | 2.04 | 2.21 | 2.23 | 0.01 | 0.00 | -0.01 | 1.721 | 0.627 | 81.37 | 11.7 |
| 12.9 | 2.50 | 2.50 | 2.57 | 0.06 | 0.01 | 0.00 | 2.09 | 2.17 | 2.26 | 0.05 | 0.00 | -0.03 | 1.711 | 0.634 | 82.96 | 11.7 |
| 13.0 | 2.52 | 2.50 | 2.49 | 0.04 | 0.00 | 0.02 | 2.02 | 2.15 | 2.26 | 0.08 | 0.01 | 0.00 | 1.703 | 0.629 | 82.85 | 11.6 |
| 13.1 | 2.58 | 2.50 | 2.46 | -0.01 | -0.02 | 0.00 | 2.11 | 2.16 | 2.22 | 0.06 | -0.01 | 0.01 | 1.707 | 0.633 | 84.09 | 11.7 |
| 13.2 | 2.45 | 2.42 | 2.36 | 0.01 | 0.01 | 0.01 | 2.16 | 2.20 | 2.25 | 0.05 | -0.02 | 0.00 | 1.685 | 0.655 | 87.60 | 11.8 |
| 13.3 | 2.40 | 2.32 | 2.23 | -0.04 | 0.02 | 0.00 | 2.01 | 2.04 | 2.04 | 0.11 | 0.01 | 0.02 | 1.643 | 0.617 | 83.21 | 10.8 |
| 13.4 | 2.58 | 2.51 | 2.47 | -0.12 | 0.00 | -0.02 | 2.00 | 1.92 | 1.88 | 0.00 | 0.01 | 0.00 | 1.687 | 0.573 | 77.89 | 10.6 |
| 13.5 | 2.53 | 2.62 | 2.58 | -0.02 | 0.00 | 0.00 | 2.19 | 2.07 | 2.04 | -0.09 | 0.00 | -0.01 | 1.717 | 0.611 | 83.54 | 11.4 |
| 13.6 | 2.33 | 2.52 | 2.57 | 0.07 | 0.00 | 0.01 | 2.12 | 2.17 | 2.11 | -0.01 | 0.00 | -0.01 | 1.694 | 0.629 | 86.75 | 11.5 |
| 13.7 | 2.36 | 2.41 | 2.46 | 0.02 | -0.01 | 0.01 | 1.89 | 2.08 | 2.17 | 0.06 | 0.00 | 0.01 | 1.670 | 0.613 | 85.10 | 11.0 |
| 13.8 | 2.57 | 2.52 | 2.41 | -0.03 | 0.00 | -0.01 | 1.82 | 1.94 | 2.01 | 0.04 | 0.00 | 0.01 | 1.681 | 0.572 | 80.00 | 10.5 |
| 13.9 | 2.69 | 2.66 | 2.54 | -0.01 | 0.00 | 0.00 | 1.92 | 2.00 | 1.90 | 0.00 | 0.00 | 0.00 | 1.717 | 0.565 | 79.64 | 10.8 |
| 14.0 | 2.72 | 2.74 | 2.80 | 0.04 | 0.00 | 0.00 | 1.93 | 2.02 | 1.87 | 0.01 | 0.00 | 0.00 | 1.749 | 0.554 | 78.67 | 11.0 |
| 14.1 | 2.87 | 2.90 | 3.01 | 0.06 | 0.00 | 0.00 | 1.98 | 2.17 | 2.18 | 0.09 | 0.00 | -0.01 | 1.807 | 0.583 | 83.37 | 12.1 |
| 14.2 | 2.88 | 2.82 | 2.82 | -0.04 | 0.01 | 0.01 | 2.10 | 2.41 | 2.46 | 0.18 | 0.00 | 0.00 | 1.805 | 0.644 | 92.64 | 12.8 |
| 14.3 | 2.92 | 2.62 | 2.65 | -0.18 | 0.00 | 0.01 | 2.04 | 2.39 | 2.38 | 0.12 | 0.01 | 0.00 | 1.771 | 0.640 | 92.75 | 12.5 |
| 14.4 | 3.20 | 2.66 | 2.72 | -0.19 | -0.02 | 0.00 | 2.01 | 2.23 | 2.28 | 0.02 | -0.01 | 0.02 | 1.796 | 0.605 | 88.33 | 12.3 |
| 14.5 | 3.55 | 2.85 | 2.85 | -0.19 | 0.01 | -0.02 | 2.27 | 2.20 | 2.32 | 0.00 | -0.02 | 0.00 | 1.859 | 0.609 | 89.43 | 13.0 |
| 14.6 | 3.72 | 3.08 | 2.93 | -0.26 | 0.01 | -0.01 | 2.85 | 2.29 | 2.40 | -0.11 | 0.01 | -0.01 | 1.916 | 0.656 | 97.08 | 14.2 |
| 14.7 | 3.34 | 3.23 | 3.04 | -0.18 | 0.00 | 0.01 | 3.34 | 2.54 | 2.49 | -0.26 | 0.01 | -0.02 | 1.930 | 0.723 | 107.66 | 15.2 |
| 14.8 | 3.07 | 3.30 | 3.18 | -0.05 | -0.02 | 0.01 | 3.26 | 2.76 | 2.61 | -0.32 | 0.01 | 0.01 | 1.934 | 0.744 | 111.67 | 15.6 |
| 14.9 | 3.10 | 3.33 | 3.34 | 0.17 | -0.01 | 0.00 | 3.47 | 3.07 | 2.83 | -0.34 | -0.02 | 0.01 | 1.971 | 0.793 | 119.69 | 16.7 |
| 15.0 | 2.91 | 3.41 | 3.58 | 0.28 | 0.01 | -0.01 | 3.54 | 3.29 | 3.14 | -0.06 | 0.00 | 0.00 | 1.997 | 0.832 | 126.48 | 17.6 |
| 15.1 | 2.99 | 3.40 | 3.63 | 0.15 | 0.00 | 0.00 | 3.75 | 3.94 | 3.96 | 0.04 | 0.01 | 0.00 | 2.057 | 0.944 | 144.41 | 19.6 |
| 15.2 | 2.73 | 2.86 | 2.87 | 0.08 | -0.01 | -0.01 | 4.00 | 4.45 | 4.61 | 0.15 | -0.01 | -0.01 | 2.000 | 1.088 | 167.56 | 21.4 |
| 15.3 | 2.75 | 2.11 | 2.15 | -0.18 | 0.01 | 0.01 | 4.17 | 4.47 | 4.43 | 0.07 | -0.01 | 0.00 | 1.907 | 1.142 | 177.15 | 21.9 |
| 15.4 | 2.52 | 1.90 | 1.95 | -0.14 | 0.01 | -0.01 | 4.51 | 3.94 | 4.12 | -0.20 | 0.00 | 0.00 | 1.846 | 1.134 | 177.01 | 21.3 |
| 15.5 | 2.37 | 2.25 | 2.07 | 0.02 | 0.00 | 0.01 | 5.27 | 4.18 | 4.20 | -0.35 | 0.01 | 0.00 | 1.910 | 1.191 | 187.06 | 22.6 |
| 15.6 | 0.66 | 1.64 | 1.71 | 0.43 | -0.01 | 0.00 | 5.62 | 4.65 | 4.59 | -0.25 | 0.00 | 0.01 | 1.799 | 1.378 | 217.80 | 26.1 |
| 15.7 | -0.06 | 1.09 | 0.99 | 0.34 | -0.01 | 0.00 | 4.22 | 4.29 | 4.41 | 0.17 | -0.01 | 0.00 | 1.586 | 1.357 | 215.98 | 26.0 |
| 15.8 | 0.38 | 1.07 | 0.96 | 0.16 | 0.01 | 0.00 | 3.50 | 3.97 | 3.79 | 0.15 | -0.01 | 0.00 | 1.523 | 1.232 | 197.26 | 22.9 |
| 15.9 | 0.81 | 1.15 | 1.36 | 0.13 | 0.01 | 0.00 | 3.46 | 3.96 | 3.82 | 0.20 | 0.00 | 0.01 | 1.583 | 1.183 | 190.63 | 21.6 |
| 16.0 | 0.70 | 0.98 | 1.16 | 0.03 | 0.00 | -0.01 | 3.84 | 4.17 | 4.40 | 0.15 | 0.00 | 0.00 | 1.611 | 1.284 | 208.18 | 23.9 |
| 16.1 | 0.22 | 0.66 | 0.43 | 0.09 | 0.00 | 0.01 | 3.50 | 4.08 | 4.35 | 0.17 | 0.01 | -0.02 | 1.489 | 1.335 | 217.85 | 25.4 |
| 16.5 | 1.01 | 0.09 | 0.26 | -0.18 | 0.01 | 0.00 | 3.51 | 3.34 | 3.44 | 0.09 | 0.00 | -0.01 | 1.399 | 1.226 | 205.06 | 23.2 |
| 17.0 | -0.47 | -0.08 | -0.26 | 0.08 | -0.01 | 0.00 | 2.93 | 2.87 | 2.84 | -0.01 | 0.01 | 0.00 | 1.145 | 1.257 | 216.63 | 25.9 |
| 17.5 | 0.04 | 0.08 | 0.03 | -0.09 | 0.01 | 0.01 | 2.72 | 2.51 | 2.39 | -0.09 | -0.01 | 0.02 | 1.138 | 1.116 | 198.01 | 21.8 |
| 18.0 | -0.60 | -0.14 | -0.02 | 0.13 | -0.01 | -0.02 | 2.42 | 2.50 | 2.50 | 0.16 | 0.00 | -0.01 | 1.057 | 1.170 | 213.49 | 24.8 |
| 18.5 | -0.53 | -0.42 | -0.39 | 0.04 | 0.01 | 0.00 | 2.01 | 2.12 | 1.97 | 0.06 | 0.00 | 0.01 | 0.904 | 1.124 | 210.82 | 26.1 |
| 19.0 | -0.32 | -0.60 | -0.46 | -0.03 | -0.01 | 0.00 | 1.86 | 1.80 | 1.82 | 0.03 | 0.00 | 0.01 | 0.843 | 1.083 | 208.50 | 26.3 |
| 19.5 | -0.39 | -0.27 | -0.29 | 0.04 | 0.00 | 0.01 | 1.49 | 1.39 | 1.40 | -0.06 | 0.00 | 0.01 | 0.757 | 0.943 | 186.28 | 23.8 |
| 20.0 | -0.40 | -0.29 | -0.21 | 0.07 | 0.00 | 0.01 | 1.44 | 1.53 | 1.59 | 0.03 | 0.00 | 0.01 | 0.791 | 0.961 | 194.81 | 23.5 |
| 20.5 | -0.24 | -0.37 | -0.37 | 0.00 | 0.00 | 0.01 | 1.14 | 1.19 | 1.19 | 0.03 | 0.00 | 0.00 | 0.668 | 0.878 | 182.36 | 24.8 |
| 21.0 | -0.33 | -0.37 | -0.39 | -0.02 | 0.00 | 0.00 | 1.13 | 1.06 | 1.05 | -0.04 | 0.00 | 0.00 | 0.624 | 0.868 | 184.79 | 26.5 |
| 21.5 | -0.26 | -0.31 | -0.30 | -0.01 | 0.00 | 0.00 | 0.87 | 0.88 | 0.91 | -0.03 | 0.00 | 0.00 | 0.567 | 0.782 | 170.35 | 26.1 |
| 22.0 | -0.13 | -0.10 | -0.12 | 0.00 | 0.00 | 0.00 | 0.73 | 0.76 | 0.72 | 0.00 | 0.00 | 0.00 | 0.561 | 0.657 | 146.57 | 21.8 |
| 22.5 | -0.02 | -0.06 | -0.07 | 0.00 | 0.00 | 0.00 | 0.72 | 0.68 | 0.69 | 0.00 | 0.00 | 0.01 | 0.569 | 0.613 | 139.73 | 19.8 |
| 23.0 | 0.02 | -0.02 | 0.02 | -0.01 | 0.00 | -0.01 | 0.67 | 0.62 | 0.65 | 0.01 | 0.00 | 0.00 | 0.574 | 0.565 | 131.68 | 17.9 |
| 23.5 | 0.12 | 0.12 | 0.09 | -0.01 | 0.00 | 0.00 | 0.65 | 0.64 | 0.63 | -0.02 | 0.00 | 0.00 | 0.615 | 0.520 | 123.81 | 14.6 |
| 24.0 | 0.19 | 0.19 | 0.17 | -0.02 | 0.00 | 0.00 | 0.66 | 0.61 | 0.61 | -0.01 | 0.00 | 0.00 | 0.647 | 0.487 | 118.38 | 12.3 |
| 24.5 | 0.29 | 0.32 | 0.31 | 0.02 | 0.00 | 0.00 | 0.64 | 0.66 | 0.67 | 0.02 | 0.00 | 0.00 | 0.718 | 0.456 | 113.20 | 9.1 |
| 25.0 | 0.02 | 0.07 | 0.09 | 0.02 | 0.00 | 0.00 | 0.61 | 0.70 | 0.69 | 0.02 | 0.00 | 0.00 | 0.604 | 0.552 | 139.94 | 16.2 |

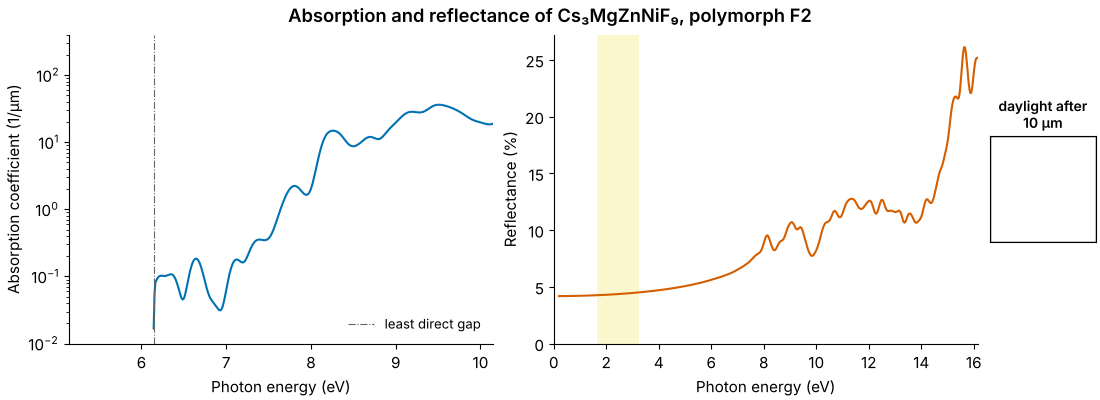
The absorption coefficient of the mean permittivity (left), and the reflectance face on as a mean over polarisations, smoothed by 0.05 eV (middle), moved up by 1.03 eV to HSE06's gap. Yellow marks the visible range. The square is the colour of daylight after 10 µm of the crystal, with no loss to reflection.

Daylight that has passed 10 µm of the crystal has the CIELAB coordinates L* 100, a* 0, b* 0, which is colourless. With no shift it has L* 100, a* 0, b* 0, which is colourless. Daylight and the eye are the CIE's standards, D65 and the observer of 1931.

These are the most prominent peaks of the mean ε₂ between bands below 16 eV, after smoothing by 0.1 eV. The shares are those of the transitions within 0.25 eV of each, by the shells on which they start and end.

| Energy (eV) | ε₂ | Largest shares |
| --- | --- | --- |
| 8.28 | 0.55 | F p → Ni d 38%, F p → Zn s 16% and F p → Cs s 10% |
| 9.48 | 1.27 | F p → Ni d 30%, F p → Zn s 18% and F p → F p 12% |
| 15.56 | 4.60 | Cs p → Cs d 31% and F p → Cs d 19% |

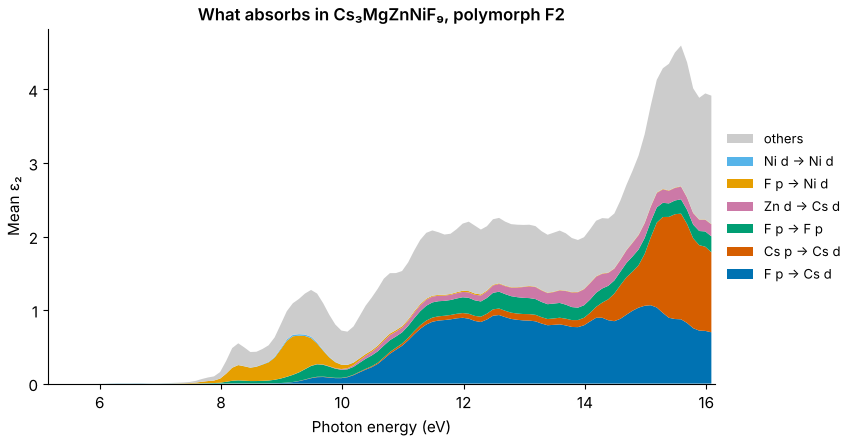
The mean ε₂, moved up by 1.03 eV to HSE06's gap, smoothed by 0.1 eV and split by the shells on which its transitions start and end. The shares are those at the coarser mesh's points, by the states' weights in the atoms' spheres.

#### Energy loss and films

A fast electron loses energy in proportion to −Im(1/ε), which peaks at a plasmon, where ε₁ passes through zero. A peak at which ε₁ stays far from zero comes from transitions between bands, and the main plasmon can lie above the range shown. Local fields, which are left out, move such peaks, and transitions above 30 eV count here only by their static part. The curve is highest near the end of its range, and isn't reliable there, since local fields can damp such a rise strongly and the calculated bands are running out.

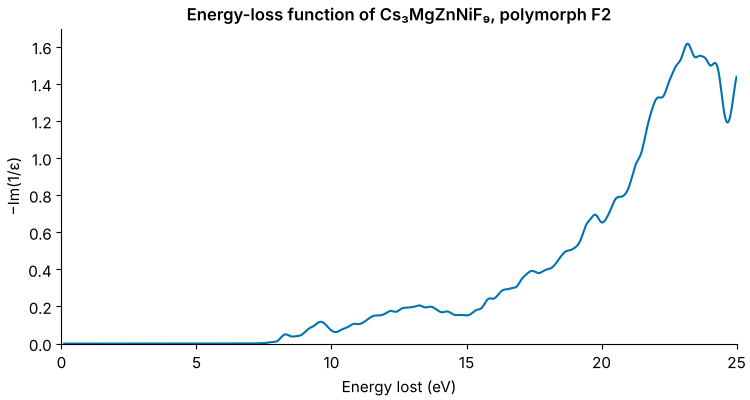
The loss function of the mean permittivity, as fast electrons would see it at small angles, moved up by 1.03 eV to HSE06's gap, smoothed by 0.1 eV.

| Peak (eV) | −Im(1/ε) | ε₁ there | ε₂ there |
| --- | --- | --- | --- |
| 23.18 | 1.62 | 0.06 | 0.60 |

A free-standing film of thickness d passes the share |(1 − r²) e^(iδ) / (1 − r² e^(2iδ))|² of the light, with r = (√ε − 1)/(√ε + 1) and δ = 2π √ε d/λ. The table gives it in %, for the mean permittivity.

| Wavelength (nm) | 50 nm | 200 nm | 1000 nm |
| --- | --- | --- | --- |
| 193 | 94.5 | 79.3 | 91.7 |
| 248 | 84.4 | 82.0 | 89.7 |
| 355 | 83.9 | 90.3 | 88.2 |
| 405 | 85.5 | 83.7 | 84.6 |
| 486 | 88.2 | 90.8 | 89.2 |
| 589 | 91.0 | 99.8 | 95.1 |
| 656 | 92.3 | 99.1 | 86.7 |
| 1064 | 96.7 | 85.1 | 96.4 |
| 1550 | 98.4 | 86.0 | 99.6 |
| 2500 | 99.4 | 92.0 | 93.5 |

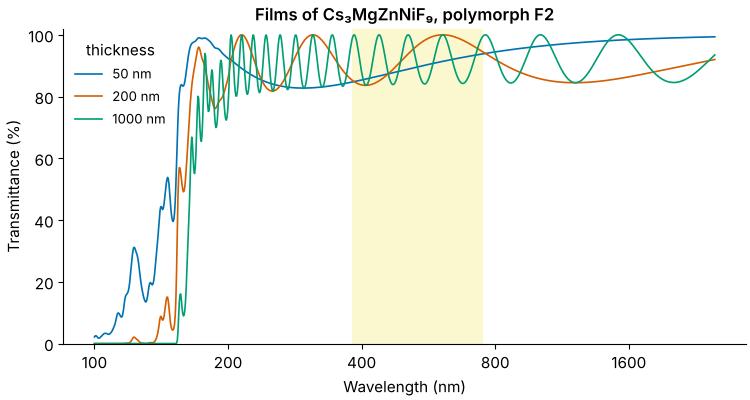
The transmittance of free-standing films of fine grains, with their interference fringes, moved up by 1.03 eV to HSE06's gap. Yellow marks the visible range.

#### Refractive index

Under the gap the principal indices are the roots of the tensor's eigenvalues, and the birefringence is the greatest less the least. The lattice's part, which lowers the index in the infrared, is left out.

| Wavelength (nm) | Least | Middle | Greatest | Mean | Birefringence |
| --- | --- | --- | --- | --- | --- |
| 248 | 1.578 | 1.578 | 1.587 | 1.581 | 0.009 |
| 355 | 1.541 | 1.541 | 1.548 | 1.543 | 0.007 |
| 405 | 1.534 | 1.534 | 1.541 | 1.536 | 0.007 |
| 486 | 1.527 | 1.527 | 1.534 | 1.529 | 0.007 |
| 589 | 1.522 | 1.522 | 1.529 | 1.524 | 0.007 |
| 656 | 1.520 | 1.520 | 1.527 | 1.522 | 0.007 |
| 1064 | 1.515 | 1.515 | 1.521 | 1.517 | 0.006 |
| 1550 | 1.513 | 1.513 | 1.520 | 1.515 | 0.006 |
| 2500 | 1.512 | 1.512 | 1.519 | 1.515 | 0.006 |
| 5000 | 1.512 | 1.512 | 1.518 | 1.514 | 0.006 |

The Abbe number is (n₅₈₉ − 1)/(n₄₈₆ − n₆₅₆) = 0.5242/0.00697 = 75. Infrared phonons and excitons, which are missing, would both lower it.

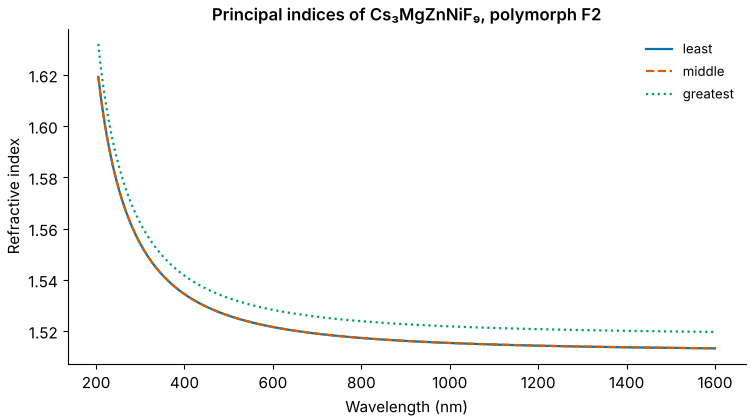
The three principal refractive indices where the crystal doesn't absorb by direct transitions, moved up by 1.03 eV to HSE06's gap. The lattice's part is left out.

Up to 4.61 eV the mean permittivity fits Sellmeier's form n² = 1.3746 + 0.9178 λ²/(λ² − 0.01125), with λ in µm, and misses by 3.1e-05 as a root mean square. From it come the group index, n − λ dn/dλ, and the dispersion of the group velocity, λ³/(2πc²) d²n/dλ². The lattice's part, which turns the dispersion negative in the infrared, is left out.

| Wavelength (nm) | Index | Group index | Dispersion (fs²/mm) |
| --- | --- | --- | --- |
| 355 | 1.543 | 1.607 | 135 |
| 405 | 1.536 | 1.583 | 111 |
| 486 | 1.529 | 1.561 | 86 |
| 589 | 1.524 | 1.545 | 68 |
| 656 | 1.522 | 1.539 | 60 |
| 1064 | 1.517 | 1.523 | 35 |
| 1550 | 1.515 | 1.518 | 24 |
| 2500 | 1.515 | 1.516 | 15 |

#### Error bars

Each value was found again from the coarser mesh's spectrum, and with the gap raised by its own error bar. Its error bar is the root of the sum of the two changes' squares. That covers the sampling of the Brillouin zone alone. The last column has each value with r²SCAN+rVV10+U's own gap, and so shows how much it hangs on the functional. Neither covers excitons, local fields or the lattice's motion.

|  | Finer mesh | Coarser mesh | Gap raised by its error bar | ± | With no shift |
| --- | --- | --- | --- | --- | --- |
| Mean electronic permittivity after the shift | 2.292 | 2.307 | 2.292 | 0.014 | 2.393 |
| Least principal permittivity | 2.286 | 2.301 | 2.286 | 0.015 | 2.386 |
| Greatest principal permittivity | 2.305 | 2.318 | 2.305 | 0.013 | 2.408 |
| Mean index at 589 nm | 1.5242 | 1.5293 | 1.5241 | 0.0051 | 1.5601 |
| Birefringence at 589 nm without local fields | 0.0067 | 0.0060 | 0.0067 | 0.0007 | 0.0076 |
| Abbe number | 75.2 | 72.7 | 75.2 | 2.5 | 61.9 |
| Energy at which absorption first reaches 1 per µm (eV) | 7.641 | 7.661 | 7.643 | 0.021 | 6.625 |
| Absorption 0.5 eV above the least direct gap (1/µm) | 0.18 | 0.20 | 0.18 | 0.02 | 0.16 |
| Absorption 1 eV above the least direct gap (1/µm) | 0.18 | 0.22 | 0.18 | 0.05 | 0.15 |
| Reflectance at 589 nm (%) | 4.31 | 4.38 | 4.31 | 0.07 | 4.79 |

The error bar of HSE06's gaps is the 0.0020 eV between its two meshes, and covers the mesh alone.

#### Limits

The shift rests on HSE06. Another hybrid can give another gap, which the error bars don't cover.

Local fields differ between the axes, so they can change the birefringence by far more than its error bar here. A self-consistent response to a field includes them, and this spectrum doesn't.

Gaussians at a few k-points give the absorption just above the edge as separate bumps, and what they spill under the least direct gap is cut from ε₂ but kept in ε₁. So the onset and any thin film's efficiency are rough.

Transitions within an open shell (d–d or f–f), which are weak but can set a crystal's colour, aren't described by independent electrons. Nor are the multiplets and the pull of a hole left in such a shell, so an edge that starts on one is rough.



Further known sources of error: the limited number of empty bands.

## Carrier masses of Cs3MgZnNiF9 (F2)

The bands are VASP's, in r²SCAN, with a Hubbard U where the polymorph has one.

The values are those of one ordering, F2-1, which stands for 92% of the polymorph at 300 K. The other orderings are left out, and so is the scattering by disorder.

### The bands

The cell, in Å, is the one relaxed in r²SCAN+rVV10, with 60 atoms. Tensors below are in its Cartesian frame, directions in square brackets are the nearest short multiples of its vectors, within 8°, and k-points are fractions of its reciprocal vectors.

```
   10.3612     0.0045    -0.0001
    3.5264     9.8633     0.0002
    1.7630     4.9319     9.0711
```

The density was found in r²SCAN+U without spin–orbit coupling, in VASP, with plane waves to 500 eV on a 3×3×3 mesh. rVV10, which serves the forces, is left out. U − J is 2.6 eV on Ni d, as fixed by matching HSE06's moment in this compound. The moments were started parallel, as in the lowest of the calculated orders, and the cell ended with 8.0 μB. That state is kept at every temperature. That parts the two spins' edges by 198 meV for holes and 542 meV for electrons. Once heat disorders the moments both spins would count alike, which can double a band's effective density of states and add up to (k/e) ln 2 to the size of its Seebeck coefficient.

VASP printed these iterations, with the energy, its change and the residuals:

```
       N       E                     dE             d eps       ncg     rms          rms(c)
DAV:   1     0.107949477905E+05    0.10795E+05   -0.18718E+05 24615   0.241E+03
DAV:   2     0.275304861405E+04   -0.80419E+04   -0.73770E+04 28155   0.931E+02
DAV:   3    -0.220348941601E+03   -0.29734E+04   -0.27976E+04 34215   0.599E+02
DAV:   4    -0.838411672878E+03   -0.61806E+03   -0.60012E+03 35280   0.289E+02
DAV:   5    -0.893489171402E+03   -0.55077E+02   -0.52745E+02 34920   0.104E+02
DAV:   6    -0.900016852613E+03   -0.65277E+01   -0.61412E+01 35280   0.414E+01    0.740E+01
DAV:   7    -0.723752861593E+03    0.17626E+03   -0.51111E+02 32970   0.162E+02    0.668E+01
DAV:   8    -0.715686692679E+03    0.80662E+01   -0.14146E+02 33420   0.164E+02    0.449E+01
DAV:   9    -0.707757857131E+03    0.79288E+01   -0.16600E+01 33270   0.105E+02    0.222E+01
DAV:  10    -0.708189298629E+03   -0.43144E+00   -0.99537E+00 34080   0.684E+01    0.151E+01
DAV:  11    -0.709379374634E+03   -0.11901E+01   -0.72016E+00 32160   0.588E+01    0.937E+00
DAV:  12    -0.710280179172E+03   -0.90080E+00   -0.62578E+00 35280   0.198E+01    0.699E+00
DAV:  13    -0.710432992631E+03   -0.15281E+00   -0.18449E+00 33540   0.245E+01    0.418E+00
DAV:  14    -0.710746037648E+03   -0.31305E+00   -0.47965E-01 34350   0.115E+01    0.147E+00
DAV:  15    -0.710744398294E+03    0.16394E-02   -0.16252E-01 33660   0.892E+00    0.841E-01
DAV:  16    -0.710750071883E+03   -0.56736E-02   -0.52480E-02 35040   0.315E+00    0.673E-01
DAV:  17    -0.710751774415E+03   -0.17025E-02   -0.12901E-02 32940   0.234E+00    0.467E-01
DAV:  18    -0.710752296226E+03   -0.52181E-03   -0.64502E-03 34065   0.975E-01    0.253E-01
DAV:  19    -0.710752198839E+03    0.97387E-04   -0.21356E-03 29550   0.501E-01    0.171E-01
DAV:  20    -0.710751994262E+03    0.20458E-03   -0.78414E-04 20280   0.390E-01    0.588E-02
DAV:  21    -0.710751984064E+03    0.10198E-04   -0.25022E-04 16440   0.217E-01    0.304E-02
DAV:  22    -0.710751939222E+03    0.44842E-04   -0.11330E-04 14445   0.177E-01    0.201E-02
DAV:  23    -0.710751902000E+03    0.37222E-04   -0.12332E-04 13935   0.137E-01    0.160E-02
DAV:  24    -0.710751895894E+03    0.61055E-05   -0.95748E-05 13485   0.179E-01
   1 F= -.71075190E+03 E0= -.71075190E+03  d E =-.377235E-83  mag=     7.9999
```

Transport needs the bands' slopes within a few kT of each edge, which a uniform mesh smooths over where a valley is narrow. So the levels were found on a 4×6×6 mesh. No band bends sharply enough near an edge to need a finer spacing there. The mesh has 76 distinct k-points. 41 valence and 10 conduction levels come within 1.2 eV of the edges, and BoltzTraP2 fitted each by a Fourier series that reaches 100 Å in real space. The density, the levels and the fit took 10603 s on 60 CPUs (AMD EPYC).

These are the levels in eV that VASP returned at those k-points, beginning with the nearest to either edge. V1 is the highest valence level and C1 the lowest conduction level.

| k | V3 | V2 | V1 | C1 | C2 | C3 |
| --- | --- | --- | --- | --- | --- | --- |
| (0.5, 0.5, 0.5) | 0.9923 | 1.0236 | 1.0266 | 6.1468 | 6.1507 | 6.6091 |
| (0, 0, 0) | 0.9910 | 1.0268 | 1.0296 | 6.1489 | 6.1531 | 6.6125 |
| (0.25, 0.333, 0.5) | 0.9953 | 1.0247 | 1.0274 | 6.1469 | 6.1508 | 6.6106 |
| (0.25, 0.167, 0.5) | 0.9950 | 1.0240 | 1.0280 | 6.1470 | 6.1505 | 6.6107 |
| (0.5, 0.333, 0.5) | 0.9939 | 1.0231 | 1.0270 | 6.1470 | 6.1506 | 6.6090 |
| (0.25, 0.333, −0.333) | 0.9963 | 1.0250 | 1.0283 | 6.1471 | 6.1500 | 6.6102 |
| (0, 0.167, 0) | 0.9923 | 1.0245 | 1.0293 | 6.1487 | 6.1525 | 6.6123 |
| (0, 0.5, 0.167) | 0.9957 | 1.0229 | 1.0293 | 6.1481 | 6.1514 | 6.6109 |
| (0.25, 0.5, 0.5) | 0.9938 | 1.0246 | 1.0261 | 6.1472 | 6.1512 | 6.6101 |
| (0.5, 0.5, 0.333) | 0.9941 | 1.0240 | 1.0265 | 6.1472 | 6.1502 | 6.6084 |
| (0, 0.333, 0.167) | 0.9940 | 1.0225 | 1.0292 | 6.1482 | 6.1523 | 6.6114 |
| (0, 0, 0.5) | 0.9923 | 1.0252 | 1.0276 | 6.1473 | 6.1510 | 6.6122 |
| (0.25, 0.5, −0.333) | 0.9951 | 1.0245 | 1.0268 | 6.1473 | 6.1505 | 6.6103 |
| (0.5, 0.333, 0.333) | 0.9912 | 1.0228 | 1.0257 | 6.1473 | 6.1508 | 6.6094 |
| (0, 0.333, 0) | 0.9940 | 1.0223 | 1.0291 | 6.1486 | 6.1515 | 6.6115 |
| (0, 0.5, 0) | 0.9948 | 1.0225 | 1.0291 | 6.1485 | 6.1511 | 6.6109 |
| (0, 0.167, 0.5) | 0.9952 | 1.0258 | 1.0273 | 6.1474 | 6.1512 | 6.6119 |
| (0, 0.5, 0.5) | 0.9955 | 1.0236 | 1.0278 | 6.1474 | 6.1521 | 6.6106 |
| (0.25, 0.333, 0.333) | 0.9928 | 1.0247 | 1.0264 | 6.1474 | 6.1516 | 6.6103 |
| (0.5, 0.167, 0.5) | 0.9941 | 1.0218 | 1.0275 | 6.1474 | 6.1509 | 6.6079 |
| (0.5, 0.333, −0.333) | 0.9956 | 1.0234 | 1.0279 | 6.1474 | 6.1500 | 6.6079 |
| (0, 0.333, −0.167) | 0.9955 | 1.0236 | 1.0290 | 6.1483 | 6.1510 | 6.6113 |
| (0, 0.333, 0.5) | 0.9961 | 1.0250 | 1.0274 | 6.1475 | 6.1518 | 6.6111 |
| (0.25, 0.167, 0.333) | 0.9931 | 1.0238 | 1.0272 | 6.1475 | 6.1513 | 6.6112 |
| (0.25, 0.167, −0.333) | 0.9949 | 1.0233 | 1.0285 | 6.1475 | 6.1500 | 6.6101 |
| (0.5, 0, 0.5) | 0.9923 | 1.0208 | 1.0276 | 6.1475 | 6.1511 | 6.6071 |
| (0, 0.5, 0.333) | 0.9959 | 1.0235 | 1.0286 | 6.1476 | 6.1519 | 6.6107 |
| (0.5, 0.167, 0.333) | 0.9917 | 1.0212 | 1.0263 | 6.1476 | 6.1512 | 6.6094 |
| (0, 0, 0.333) | 0.9922 | 1.0248 | 1.0276 | 6.1477 | 6.1514 | 6.6123 |
| (0, 0.167, −0.333) | 0.9948 | 1.0249 | 1.0283 | 6.1477 | 6.1510 | 6.6120 |
| (0, 0.333, 0.333) | 0.9946 | 1.0236 | 1.0278 | 6.1477 | 6.1523 | 6.6112 |
| (0, 0.333, −0.333) | 0.9966 | 1.0252 | 1.0285 | 6.1477 | 6.1513 | 6.6112 |
| (0.25, 0, 0.5) | 0.9925 | 1.0232 | 1.0276 | 6.1477 | 6.1508 | 6.6098 |
| (0.25, 0.5, 0.333) | 0.9947 | 1.0245 | 1.0267 | 6.1477 | 6.1515 | 6.6092 |
| (0.5, 0.167, −0.333) | 0.9943 | 1.0212 | 1.0279 | 6.1477 | 6.1505 | 6.6073 |
| (0, 0.167, −0.167) | 0.9936 | 1.0238 | 1.0287 | 6.1484 | 6.1515 | 6.6122 |
| (0.25, 0.333, −0.167) | 0.9951 | 1.0234 | 1.0287 | 6.1480 | 6.1496 | 6.6097 |
| (0, 0.167, 0.333) | 0.9944 | 1.0257 | 1.0268 | 6.1478 | 6.1521 | 6.6120 |
| (0.25, −0.333, 0.5) | 0.9946 | 1.0248 | 1.0254 | 6.1478 | 6.1514 | 6.6091 |
| (0.25, −0.333, −0.333) | 0.9929 | 1.0236 | 1.0253 | 6.1478 | 6.1512 | 6.6103 |
| (0.5, 0, 0.333) | 0.9914 | 1.0201 | 1.0271 | 6.1478 | 6.1513 | 6.6077 |
| (0.25, 0, 0.333) | 0.9917 | 1.0229 | 1.0272 | 6.1479 | 6.1511 | 6.6104 |
| (0.25, 0.5, −0.167) | 0.9949 | 1.0238 | 1.0275 | 6.1479 | 6.1498 | 6.6099 |
| (0, 0.167, 0.167) | 0.9925 | 1.0253 | 1.0285 | 6.1483 | 6.1528 | 6.6121 |
| (0.25, 0.167, −0.167) | 0.9930 | 1.0221 | 1.0285 | 6.1485 | 6.1503 | 6.6098 |
| (0.5, 0.5, 0.167) | 0.9944 | 1.0232 | 1.0272 | 6.1480 | 6.1493 | 6.6075 |
| (0.25, 0.333, 0.167) | 0.9928 | 1.0239 | 1.0271 | 6.1481 | 6.1515 | 6.6095 |
| (0.25, −0.333, 0.333) | 0.9957 | 1.0245 | 1.0271 | 6.1481 | 6.1511 | 6.6082 |
| (0.25, −0.167, 0.5) | 0.9939 | 1.0237 | 1.0267 | 6.1481 | 6.1512 | 6.6086 |
| (0.5, 0.333, 0.167) | 0.9922 | 1.0231 | 1.0253 | 6.1481 | 6.1501 | 6.6087 |
| (0.5, 0.333, −0.167) | 0.9943 | 1.0218 | 1.0280 | 6.1481 | 6.1494 | 6.6073 |
| (0.25, 0, −0.333) | 0.9916 | 1.0222 | 1.0275 | 6.1482 | 6.1509 | 6.6098 |
| (0, 0, 0.167) | 0.9924 | 1.0261 | 1.0282 | 6.1484 | 6.1524 | 6.6125 |
| (0.25, 0.333, 0) | 0.9931 | 1.0226 | 1.0282 | 6.1485 | 6.1505 | 6.6093 |
| (0.25, 0.5, 0.167) | 0.9949 | 1.0234 | 1.0278 | 6.1483 | 6.1509 | 6.6088 |
| (0.25, −0.167, 0.333) | 0.9938 | 1.0231 | 1.0273 | 6.1483 | 6.1510 | 6.6085 |
| (0.25, 0.167, 0.167) | 0.9907 | 1.0259 | 1.0261 | 6.1484 | 6.1519 | 6.6110 |
| (0.25, −0.333, −0.167) | 0.9928 | 1.0227 | 1.0264 | 6.1484 | 6.1507 | 6.6105 |
| (0.25, −0.167, −0.333) | 0.9927 | 1.0234 | 1.0255 | 6.1484 | 6.1516 | 6.6098 |
| (0.5, 0.167, −0.167) | 0.9922 | 1.0199 | 1.0273 | 6.1484 | 6.1504 | 6.6080 |
| (0.5, 0.167, 0.167) | 0.9894 | 1.0226 | 1.0252 | 6.1485 | 6.1513 | 6.6101 |
| (0.25, 0.167, 0) | 0.9909 | 1.0239 | 1.0279 | 6.1489 | 6.1515 | 6.6102 |
| (0.25, 0.5, 0) | 0.9938 | 1.0228 | 1.0279 | 6.1486 | 6.1499 | 6.6092 |
| (0.5, 0, 0.167) | 0.9895 | 1.0209 | 1.0263 | 6.1486 | 6.1516 | 6.6094 |
| (0.5, 0.5, 0) | 0.9931 | 1.0223 | 1.0277 | 6.1486 | 6.1487 | 6.6071 |
| (0.25, −0.333, 0.167) | 0.9947 | 1.0227 | 1.0275 | 6.1487 | 6.1505 | 6.6085 |
| (0.5, 0.333, 0) | 0.9919 | 1.0213 | 1.0270 | 6.1487 | 6.1492 | 6.6078 |
| (0.25, 0, 0.167) | 0.9904 | 1.0242 | 1.0267 | 6.1488 | 6.1517 | 6.6113 |
| (0.25, −0.333, 0) | 0.9926 | 1.0220 | 1.0270 | 6.1489 | 6.1502 | 6.6095 |
| (0.25, 0, −0.167) | 0.9908 | 1.0233 | 1.0272 | 6.1490 | 6.1515 | 6.6105 |
| (0.25, −0.167, 0.167) | 0.9923 | 1.0221 | 1.0269 | 6.1490 | 6.1509 | 6.6094 |
| (0.25, −0.167, −0.167) | 0.9904 | 1.0242 | 1.0254 | 6.1490 | 6.1516 | 6.6109 |
| (0.5, 0.167, 0) | 0.9895 | 1.0216 | 1.0261 | 6.1490 | 6.1507 | 6.6093 |
| (0.5, 0, 0) | 0.9881 | 1.0225 | 1.0260 | 6.1492 | 6.1517 | 6.6103 |
| (0.25, 0, 0) | 0.9889 | 1.0250 | 1.0270 | 6.1493 | 6.1519 | 6.6114 |
| (0.25, −0.167, 0) | 0.9901 | 1.0231 | 1.0265 | 6.1493 | 6.1513 | 6.6107 |

BoltzTraP2 returned 1.0296 eV for the valence band's top and 6.1468 eV for the conduction band's bottom. Their difference is a gap of 5.117 eV, against 3.181 eV in the run that relaxed the cell, which had rVV10 and other settings, and no Hubbard term. The gap is left as it is, with no hybrid's correction.

A series can swing between its points, so 40 further k-points beside the edges were calculated and kept out of the fit:

| k | V1 calculated | V1 fitted | C1 calculated | C1 fitted |
| --- | --- | --- | --- | --- |
| (0.007, −0.012, −0.019) | 1.0296 | 1.0296 | 6.1488 | 6.1489 |
| (−0.039, −0.009, 0.01) | 1.0295 | 1.0295 | 6.1488 | 6.1489 |
| (−0.024, 0.032, −0.015) | 1.0295 | 1.0294 | 6.1488 | 6.1489 |
| (−0.102, 0.059, 0.097) | 1.0284 | 1.0285 | 6.1488 | 6.1489 |
| (0.007, −0.012, 0.148) | 1.0284 | 1.0284 | 6.1485 | 6.1485 |
| (−0.039, −0.009, 0.177) | 1.0282 | 1.0282 | 6.1484 | 6.1484 |
| (−0.024, 0.032, 0.151) | 1.0283 | 1.0284 | 6.1485 | 6.1485 |
| (−0.102, 0.059, 0.263) | 1.0271 | 1.0272 | 6.1483 | 6.1483 |
| (0.007, 0.155, −0.019) | 1.0293 | 1.0293 | 6.1487 | 6.1487 |
| (−0.039, 0.158, 0.01) | 1.0292 | 1.0291 | 6.1488 | 6.1488 |
| (−0.024, 0.199, −0.015) | 1.0291 | 1.0291 | 6.1488 | 6.1487 |
| (−0.102, 0.226, 0.097) | 1.0286 | 1.0282 | 6.1488 | 6.1488 |
| (0.007, 0.322, 0.148) | 1.0293 | 1.0293 | 6.1483 | 6.1483 |
| (−0.039, 0.325, 0.177) | 1.0289 | 1.0289 | 6.1482 | 6.1482 |
| (−0.024, 0.365, 0.151) | 1.0292 | 1.0292 | 6.1482 | 6.1482 |
| (−0.102, 0.392, 0.263) | 1.0281 | 1.0280 | 6.1479 | 6.1479 |
| (0.007, 0.488, 0.148) | 1.0293 | 1.0293 | 6.1482 | 6.1482 |
| (−0.039, 0.491, 0.177) | 1.0292 | 1.0292 | 6.1480 | 6.1480 |
| (−0.024, −0.468, 0.151) | 1.0291 | 1.0292 | 6.1482 | 6.1481 |
| (−0.102, −0.441, 0.263) | 1.0286 | 1.0286 | 6.1477 | 6.1476 |
| (0.257, 0.155, 0.481) | 1.0279 | 1.0279 | 6.1471 | 6.1470 |
| (0.211, 0.158, −0.49) | 1.0280 | 1.0280 | 6.1471 | 6.1470 |
| (0.226, 0.199, 0.485) | 1.0279 | 1.0279 | 6.1470 | 6.1469 |
| (0.148, 0.226, −0.403) | 1.0282 | 1.0282 | 6.1472 | 6.1471 |
| (0.257, 0.322, 0.481) | 1.0274 | 1.0274 | 6.1469 | 6.1469 |
| (0.211, 0.325, −0.49) | 1.0275 | 1.0275 | 6.1469 | 6.1469 |
| (0.226, 0.365, 0.485) | 1.0271 | 1.0271 | 6.1470 | 6.1470 |
| (0.148, 0.392, −0.403) | 1.0277 | 1.0277 | 6.1471 | 6.1472 |
| (0.257, 0.322, −0.352) | 1.0283 | 1.0283 | 6.1471 | 6.1470 |
| (0.211, 0.325, −0.323) | 1.0284 | 1.0284 | 6.1472 | 6.1472 |
| (0.226, 0.365, −0.349) | 1.0280 | 1.0280 | 6.1471 | 6.1471 |
| (0.148, 0.392, −0.237) | 1.0286 | 1.0286 | 6.1477 | 6.1476 |
| (0.257, 0.488, 0.481) | 1.0261 | 1.0261 | 6.1472 | 6.1472 |
| (0.211, 0.491, −0.49) | 1.0264 | 1.0264 | 6.1472 | 6.1472 |
| (0.226, −0.468, 0.485) | 1.0261 | 1.0260 | 6.1474 | 6.1474 |
| (0.148, −0.441, −0.403) | 1.0269 | 1.0268 | 6.1474 | 6.1475 |
| (−0.493, 0.322, 0.481) | 1.0269 | 1.0269 | 6.1471 | 6.1470 |
| (0.461, 0.325, −0.49) | 1.0273 | 1.0273 | 6.1469 | 6.1469 |
| (0.476, 0.365, 0.485) | 1.0269 | 1.0269 | 6.1469 | 6.1469 |
| (0.398, 0.392, −0.403) | 1.0275 | 1.0274 | 6.1469 | 6.1469 |

Over all the bands, weighted by how near each level is to its edge, the root mean square miss is 0.1 meV. The series doesn't overshoot the calculated edges.

### Valleys and band edges

A valley is a minimum of a band's distance from the gap. Minima with a barrier of under 15 meV between them count as one valley, which is placed at a point of symmetry if it holds one, and its depth is that of its lowest point. These lie within 0.3 eV of their edge. Copies are those that symmetry makes, less any that are joined in that way, and more copies or bands hold more carriers at the same energy. Each band here holds one electron to a cell, since the two spins are counted apart.

| Carriers | k | Depth (eV) | Copies | Bands |
| --- | --- | --- | --- | --- |
| holes | (0, 0, 0) | 0.000 | 1 | 2 |
| holes | (0, 0.5, 0.5) | 0.033 | 1 | 1 |
| holes | (0, 0, 0.5) | 0.039 | 1 | 1 |
| holes | (0, 0.5, 0) | 0.068 | 1 | 1 |
| holes | (0, 0, 0) | 0.071 | 1 | 1 |
| holes | (0.5, 0, 0) | 0.161 | 1 | 1 |
| holes | (0.5, 0, 0.5) | 0.173 | 1 | 1 |
| holes | (0, 0.5, 0.5) | 0.198 | 1 | 1 |
| holes | (0.5, 0, 0.5) | 0.207 | 1 | 1 |
| holes | (0, 0, 0) | 0.210 | 1 | 2 |
| electrons | (0.5, 0.5, 0.5) | 0.000 | 1 | 1 |
| electrons | (0.5, 0.5, 0) | 0.002 | 1 | 1 |

The highest valence band is 0.00 eV wide among the calculated points, and the lowest conduction band 0.00 eV.

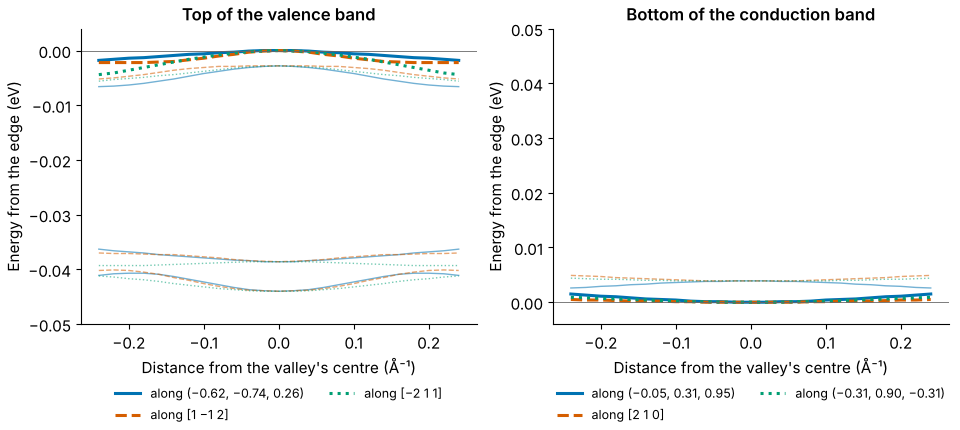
The interpolated bands of Cs3MgZnNiF9 (F2) near each edge, in r²SCAN+U, along the three principal axes of that side's conductivity. Thick lines are the band at the edge, and thin ones any of the next three that come into view. The two panels have their own scales.

The band at the holes' edge, in eV from that edge, through k = (0, 0, 0):

| Distance (Å⁻¹) | Along (−0.62, −0.74, 0.26) | Along [1 −1 2] | Along [−2 1 1] |
| --- | --- | --- | --- |
| −0.24 | −0.0018 | −0.0022 | −0.0044 |
| −0.22 | −0.0016 | −0.0022 | −0.0041 |
| −0.20 | −0.0014 | −0.0022 | −0.0036 |
| −0.18 | −0.0013 | −0.0022 | −0.0031 |
| −0.16 | −0.0011 | −0.0021 | −0.0026 |
| −0.14 | −0.0009 | −0.0020 | −0.0021 |
| −0.12 | −0.0007 | −0.0017 | −0.0016 |
| −0.10 | −0.0006 | −0.0014 | −0.0012 |
| −0.08 | −0.0004 | −0.0010 | −0.0008 |
| −0.06 | −0.0003 | −0.0007 | −0.0005 |
| −0.04 | −0.0001 | −0.0003 | −0.0002 |
| −0.02 | 0.0000 | −0.0001 | −0.0001 |
| 0.00 | 0.0000 | 0.0000 | 0.0000 |
| 0.02 | 0.0000 | −0.0001 | −0.0001 |
| 0.04 | −0.0001 | −0.0003 | −0.0002 |
| 0.06 | −0.0003 | −0.0007 | −0.0005 |
| 0.08 | −0.0004 | −0.0010 | −0.0008 |
| 0.10 | −0.0006 | −0.0014 | −0.0012 |
| 0.12 | −0.0007 | −0.0017 | −0.0016 |
| 0.14 | −0.0009 | −0.0020 | −0.0021 |
| 0.16 | −0.0011 | −0.0021 | −0.0026 |
| 0.18 | −0.0013 | −0.0022 | −0.0031 |
| 0.20 | −0.0014 | −0.0022 | −0.0036 |
| 0.22 | −0.0016 | −0.0022 | −0.0041 |
| 0.24 | −0.0018 | −0.0022 | −0.0044 |

Its rise is its mean move away from the gap at ±0.04 Å⁻¹, and a parabola has m/mₑ = 3.81 eV Å² × k² over that rise. These masses are the fitted series' at this one point, and the next section's average over all the warm carriers.

| Along | Rise (meV) | Mass (mₑ) |
| --- | --- | --- |
| (−0.62, −0.74, 0.26) | 0.10 | flat |
| [1 −1 2] | 0.30 | 20 |
| [−2 1 1] | 0.20 | flat |

The band at the electrons' edge, in eV from that edge, through k = (0.5, 0.5, 0.5):

| Distance (Å⁻¹) | Along (−0.05, 0.31, 0.95) | Along [2 1 0] | Along (−0.31, 0.90, −0.31) |
| --- | --- | --- | --- |
| −0.24 | 0.0015 | 0.0005 | 0.0009 |
| −0.22 | 0.0013 | 0.0004 | 0.0008 |
| −0.20 | 0.0011 | 0.0004 | 0.0007 |
| −0.18 | 0.0010 | 0.0003 | 0.0006 |
| −0.16 | 0.0008 | 0.0002 | 0.0005 |
| −0.14 | 0.0006 | 0.0002 | 0.0004 |
| −0.12 | 0.0005 | 0.0002 | 0.0003 |
| −0.10 | 0.0004 | 0.0001 | 0.0002 |
| −0.08 | 0.0002 | 0.0001 | 0.0001 |
| −0.06 | 0.0001 | 0.0000 | 0.0001 |
| −0.04 | 0.0001 | 0.0000 | 0.0000 |
| −0.02 | 0.0000 | 0.0000 | 0.0000 |
| 0.00 | 0.0000 | 0.0000 | 0.0000 |
| 0.02 | 0.0000 | 0.0000 | 0.0000 |
| 0.04 | 0.0001 | 0.0000 | 0.0000 |
| 0.06 | 0.0001 | 0.0000 | 0.0001 |
| 0.08 | 0.0002 | 0.0001 | 0.0001 |
| 0.10 | 0.0004 | 0.0001 | 0.0002 |
| 0.12 | 0.0005 | 0.0002 | 0.0003 |
| 0.14 | 0.0006 | 0.0002 | 0.0004 |
| 0.16 | 0.0008 | 0.0002 | 0.0005 |
| 0.18 | 0.0010 | 0.0003 | 0.0006 |
| 0.20 | 0.0011 | 0.0004 | 0.0007 |
| 0.22 | 0.0013 | 0.0004 | 0.0008 |
| 0.24 | 0.0015 | 0.0005 | 0.0009 |

Its rises and masses are found in the same way.

| Along | Rise (meV) | Mass (mₑ) |
| --- | --- | --- |
| (−0.05, 0.31, 0.95) | 0.10 | flat |
| [2 1 0] | 0.00 | flat |
| (−0.31, 0.90, −0.31) | 0.00 | flat |

### Effective masses

The mass that counts for conduction averages over every valley and band that the carriers occupy. With one time τ between collisions, σ = ne²τ/m, so the calculated σ/τ and n give the tensor 1/m without any knowledge of τ.

For holes at 300 K, BoltzTraP2 returned these densities and conductivities, with σ/τ in 10¹⁶ S/(m s):

| Fermi level into the band (eV) | Holes per cm³ | xx | xy | xz | yy | yz | zz |
| --- | --- | --- | --- | --- | --- | --- | --- |
| −0.320 | 1.03×10¹⁶ | 0.0000 | 0.0000 | 0.0000 | 0.0000 | 0.0000 | 0.0000 |
| −0.300 | 2.24×10¹⁶ | 0.0000 | 0.0000 | 0.0000 | 0.0000 | 0.0000 | 0.0000 |
| −0.280 | 4.85×10¹⁶ | 0.0001 | 0.0000 | 0.0000 | 0.0001 | 0.0000 | 0.0001 |
| −0.260 | 1.05×10¹⁷ | 0.0002 | 0.0000 | 0.0000 | 0.0002 | 0.0000 | 0.0002 |
| −0.240 | 2.28×10¹⁷ | 0.0003 | 0.0001 | 0.0000 | 0.0004 | 0.0000 | 0.0003 |
| −0.220 | 4.94×10¹⁷ | 0.0007 | 0.0002 | 0.0000 | 0.0008 | −0.0001 | 0.0007 |
| −0.200 | 1.07×10¹⁸ | 0.0016 | 0.0005 | 0.0000 | 0.0017 | −0.0002 | 0.0015 |
| −0.180 | 2.32×10¹⁸ | 0.0035 | 0.0010 | −0.0001 | 0.0037 | −0.0004 | 0.0033 |
| −0.160 | 5.02×10¹⁸ | 0.0076 | 0.0022 | −0.0002 | 0.0081 | −0.0009 | 0.0072 |
| −0.140 | 1.09×10¹⁹ | 0.0163 | 0.0048 | −0.0004 | 0.0174 | −0.0020 | 0.0157 |
| −0.120 | 2.35×10¹⁹ | 0.0351 | 0.0104 | −0.0008 | 0.0376 | −0.0042 | 0.0337 |
| −0.100 | 5.05×10¹⁹ | 0.0749 | 0.0224 | −0.0017 | 0.0806 | −0.0090 | 0.0723 |

Between those rows, the 1.0×10¹⁷ holes per cm³ of a net doping of 10¹⁷ have this σ/τ, in the same unit:

```
    0.000151     0.000044    -0.000003
    0.000044     0.000161    -0.000018
   -0.000003    -0.000018     0.000144
```

Dividing by ne²/mₑ = 0.2818, also in that unit, gives 1/m in 1/mₑ:

```
    0.00053     0.00016    -0.00001
    0.00016     0.00057    -0.00006
   -0.00001    -0.00006     0.00051
```

Its principal masses are over 30 along (0.62, 0.74, −0.26), over 30 along [1 −1 2] and over 30 along [2 −1 −1]. The conductivity mass of grains side by side is their harmonic mean, 1860 mₑ, which says only that the band is flat and its carriers are localised. The Fermi level lies 0.261 eV from the edge, inside the gap, where one parabolic band of free electrons would hold 1.02×10¹⁵ per cm³. The density-of-states mass is therefore (1.00×10¹⁷/1.02×10¹⁵)^(2/3) = 21.2 mₑ.

With four different tenths of the k-points left out of the fit, though never the two at the edges, the conductivity mass is 1949, 1917, 1877 and 1879. Its largest change, 93 mₑ, is taken as the error from the sampling.

For electrons at 300 K, BoltzTraP2 returned these densities and conductivities, with σ/τ in 10¹⁶ S/(m s):

| Fermi level into the band (eV) | Electrons per cm³ | xx | xy | xz | yy | yz | zz |
| --- | --- | --- | --- | --- | --- | --- | --- |
| −0.310 | 1.20×10¹⁶ | 0.0000 | 0.0000 | 0.0000 | 0.0000 | 0.0000 | 0.0000 |
| −0.290 | 2.61×10¹⁶ | 0.0000 | 0.0000 | 0.0000 | 0.0000 | 0.0000 | 0.0000 |
| −0.270 | 5.66×10¹⁶ | 0.0000 | 0.0000 | 0.0000 | 0.0000 | 0.0000 | 0.0000 |
| −0.250 | 1.23×10¹⁷ | 0.0000 | 0.0000 | 0.0000 | 0.0000 | 0.0000 | 0.0000 |
| −0.230 | 2.66×10¹⁷ | 0.0001 | 0.0000 | 0.0000 | 0.0001 | 0.0000 | 0.0001 |
| −0.210 | 5.76×10¹⁷ | 0.0002 | 0.0000 | 0.0000 | 0.0001 | 0.0000 | 0.0002 |
| −0.190 | 1.25×10¹⁸ | 0.0004 | 0.0000 | 0.0000 | 0.0003 | 0.0000 | 0.0004 |
| −0.170 | 2.71×10¹⁸ | 0.0008 | 0.0001 | 0.0000 | 0.0007 | 0.0001 | 0.0009 |
| −0.150 | 5.86×10¹⁸ | 0.0017 | 0.0001 | −0.0001 | 0.0015 | 0.0002 | 0.0020 |
| −0.130 | 1.27×10¹⁹ | 0.0037 | 0.0003 | −0.0001 | 0.0031 | 0.0005 | 0.0043 |
| −0.110 | 2.72×10¹⁹ | 0.0080 | 0.0005 | −0.0003 | 0.0067 | 0.0010 | 0.0093 |
| −0.090 | 5.82×10¹⁹ | 0.0169 | 0.0011 | −0.0006 | 0.0141 | 0.0021 | 0.0195 |

Between those rows, the 1.0×10¹⁷ electrons per cm³ of a net doping of 10¹⁷ have this σ/τ, in the same unit:

```
    0.000030     0.000002    -0.000001
    0.000002     0.000025     0.000004
   -0.000001     0.000004     0.000034
```

Dividing by ne²/mₑ = 0.2818, also in that unit, gives 1/m in 1/mₑ:

```
    0.00011     0.00001     0.00000
    0.00001     0.00009     0.00001
    0.00000     0.00001     0.00012
```

Its principal masses are over 30 along (−0.05, 0.31, 0.95), over 30 along [2 1 0] and over 30 along (−0.31, 0.90, −0.31). The conductivity mass of grains side by side is their harmonic mean, 9490 mₑ, which says only that the band is flat and its carriers are localised. The Fermi level lies 0.255 eV from the edge, inside the gap, where one parabolic band of free electrons would hold 1.29×10¹⁵ per cm³. The density-of-states mass is therefore (1.00×10¹⁷/1.29×10¹⁵)^(2/3) = 18.2 mₑ.

With four different tenths of the k-points left out of the fit, though never the two at the edges, the conductivity mass is 9624, 9567, 9601 and 9561. Its largest change, 130 mₑ, is taken as the error from the sampling. BoltzTraP2's four fits and sums, for both carriers, took 20 s on 4 CPUs (AMD EPYC).

Hotter carriers reach further from the edge, where a band is no longer a parabola and other valleys begin:

| Carriers | T (K) | Lightest | Middle | Heaviest | Conductivity mass | Density-of-states mass |
| --- | --- | --- | --- | --- | --- | --- |
| holes | 300 | over 30 | over 30 | over 30 | over 30 | 21.2 |
| holes | 600 | over 30 | over 30 | over 30 | over 30 | 14.0 |
| holes | 900 | over 30 | over 30 | over 30 | over 30 | 11.1 |
| electrons | 300 | over 30 | over 30 | over 30 | over 30 | 18.2 |
| electrons | 600 | over 30 | over 30 | over 30 | over 30 | 9.41 |
| electrons | 900 | over 30 | over 30 | over 30 | over 30 | 6.36 |

### The undoped crystal

A band holds carriers as N = 2(m kT/2πħ²)^(3/2) levels at its edge would, with m the density-of-states mass above. Heat then excites nᵢ = √(N_c N_v) exp(−E_g/2kT) of each kind. The gap is 5.117 eV, as these bands have it, and is kept at its value for atoms at rest.

| T (K) | N_c (per cm³) | N_v (per cm³) | E_g/2kT | nᵢ (per cm³) | Fermi level above the valence top (eV) |
| --- | --- | --- | --- | --- | --- |
| 300 | 1.94×10²¹ | 2.45×10²¹ | 98.97 | 2.27×10⁻²² | 2.562 |
| 600 | 2.05×10²¹ | 3.72×10²¹ | 49.49 | 0.890 | 2.574 |
| 900 | 2.09×10²¹ | 4.85×10²¹ | 32.99 | 1.50×10⁷ | 2.591 |

### Limits

A mass's error bar is its largest change when a tenth of the k-points is left out of the fit. That covers the sampling alone, and not the functional or the model. Any open shell's filling is the one in which the run settled, and wasn't compared with others. No Boltzmann mobility is given. Moments that heat has disordered would scatter the carriers and change their bands, which this calculation leaves out. Whether the crystal can be doped is a question for its defects.
